# Simulated properties of YScAl16Hg2O28, polymorph F2 (part 3 of 4)

The nominal charges in YScAl16Hg2O28 are Y +3, Sc +3, Al +3, Hg +1 and O -2. A structure search gave the polymorphs and their orderings their names. “The learned potential” is the interatomic potential of that search. PET-MAD and PET-OMat are open learned potentials, and are named wherever they're used. Our DFT code, like VASP, is a plane-wave DFT code. These logs supplement a report on the compound, whose other calculations supply the inputs that aren't derived here.

## Optical properties of YScAl16Hg2O28 in polymorph F2

Values are for ordering F2-1 (P1) alone. It stands for 99% of this polymorph's weight at 300 K, which includes any orderings that have no DFT of their own.

#### Set-up

The cell has 48 atoms, and these vectors in Å, which fix the axes x, y and z and all fractional coordinates: a₁ = (7.2049, 0.0022, -0.0114); a₂ = (-0.9495, 7.3514, 0.0041); a₃ = (-1.1097, -1.3065, 9.4514). The ground state is that of r²SCAN+rVV10 in VASP, at 600 eV on a 3×3×2 mesh, with 278 valence electrons.

```
       N       E                     dE             d eps       ncg     rms          rms(c)
DAV:   1    -0.550769382445E+03   -0.55077E+03   -0.10998E+01  5536   0.170E+01    0.602E+00
DAV:   2    -0.550666165168E+03    0.10322E+00   -0.66556E-01  6816   0.509E+00    0.531E+00
DAV:   3    -0.550651160485E+03    0.15005E-01   -0.13788E-01  6904   0.185E+00    0.256E+00
DAV:   4    -0.550650638209E+03    0.52228E-03   -0.34768E-02  6808   0.114E+00    0.806E-01
DAV:   5    -0.550649076992E+03    0.15612E-02   -0.74404E-03  6520   0.455E-01    0.211E-01
DAV:   6    -0.550649094263E+03   -0.17270E-04   -0.94935E-04  5392   0.174E-01    0.158E-01
DAV:   7    -0.550649059443E+03    0.34820E-04   -0.16048E-04  5600   0.949E-02    0.265E-02
DAV:   8    -0.550649052867E+03    0.65758E-05   -0.16205E-05  3184   0.367E-02
   1 F= -.55064905E+03 E0= -.55064905E+03  d E =-.602890E-45
```

Its density was then held while many empty bands were found on other meshes. ε₂ is the sum of the squared dipoles of all the vertical transitions at each energy, integrated by tetrahedra, and ε₁ follows from it by the Kramers–Kronig relation. This treats electrons and holes as independent, so it has no excitons, no local fields and no transitions that need a phonon. These are the optical run's main settings.

```
ENCUT = 600
NBANDS = 289
ISMEAR = -5
SIGMA = 0.03
METAGGA = R2SCAN
LUSE_VDW = True
BPARAM = 11.95
CPARAM = 0.0093
ICHARG = 11
LOPTICS = True
OMEGAMAX = 120
NEDOS = 12001
CSHIFT = 1e-06
```

#### Convergence

On the 3×3×2 mesh VASP's real part begins with the static tensor:

```
  frequency dependent      REAL DIELECTRIC FUNCTION (independent particle, no local field effects) density-density
     E(ev)        X           Y           Z          XY          YZ          ZX
    0.000000    3.241513    3.784736    3.279076    0.090798    0.007377    0.020323
```

On the 4×4×3 mesh VASP's real part begins with the static tensor:

```
  frequency dependent      REAL DIELECTRIC FUNCTION (independent particle, no local field effects) density-density
     E(ev)        X           Y           Z          XY          YZ          ZX
    0.000000    3.252175    3.800533    3.288951    0.090150    0.007041    0.020087
```

| Mesh | Distinct points | Bands | Complete to (eV) | Least direct gap (eV) | ε₁(0) along x | Along y | Along z | Mean |
| --- | --- | --- | --- | --- | --- | --- | --- | --- |
| 3×3×2 | 10 | 296 | 23.72 | 3.085 | 3.241 | 3.785 | 3.279 | 3.435 |
| 4×4×3 | 26 | 304 | 24.55 | 2.904 | 3.252 | 3.800 | 3.289 | 3.447 |

A run is complete up to its top band's lowest level, measured from the valence top. VASP rounds the number of bands up to suit its processors, so two meshes can have unlike numbers. The finer mesh is the one used from here on. As a check, the static limit was also summed directly from the dipoles at the mesh's points, as ε = 1 + (8π e²/V) Σ w r²/ΔE, where r² is the squared dipole as a mean over x, y and z, with e² = 14.400 eV Å, V = 500.55 Å³ and w each point's weight with its spins. That gives 3.450, against 3.447 from VASP. Up to 21 eV, where both runs are complete, this sum is 3.284 on the coarser mesh and 3.285 on the finer. The table shows how this sum and the oscillator strengths build up with the transitions' energy.

| Up to (eV) | ε₁(0) so far | Electrons' worth of strength |
| --- | --- | --- |
| 3 | 1.015 | 0.05 |
| 4 | 1.214 | 0.95 |
| 5 | 1.351 | 1.96 |
| 6 | 1.462 | 3.17 |
| 7 | 1.602 | 5.33 |
| 8 | 1.757 | 8.50 |
| 9 | 1.918 | 12.74 |
| 10 | 2.073 | 17.79 |
| 12 | 2.375 | 31.13 |
| 14 | 2.666 | 48.97 |
| 16 | 2.903 | 68.31 |
| 18 | 3.104 | 89.27 |
| 20 | 3.239 | 106.90 |
| 22 | 3.318 | 119.42 |
| 24 | 3.365 | 128.39 |
| 26 | 3.396 | 135.33 |
| 28 | 3.416 | 140.69 |
| 30 | 3.430 | 144.84 |
| all | 3.450 | 154.34 |

A complete set of bands would give about the cell's 278 electrons, so 124 are missing, all in transitions above 24.55 eV. One electron's strength at the energy ΔE adds (4π e² ħ²/mV)/ΔE² = 2.75 eV²/ΔE² to the static permittivity. So the permittivity here is too low, by at most 124 × 2.75/24.55² = 0.57, and by less as far as those transitions lie higher.

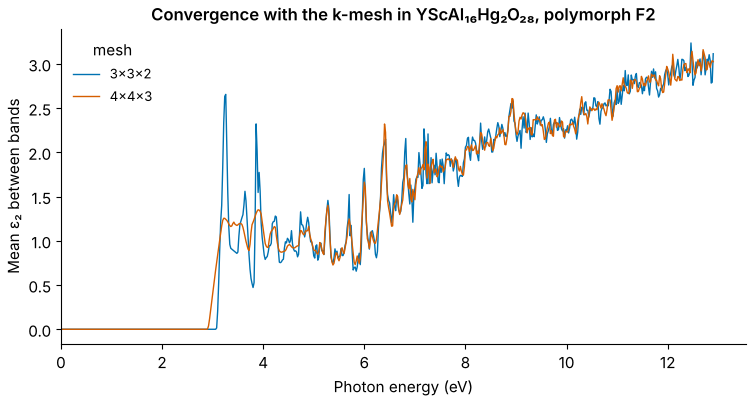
The mean ε₂ of transitions between bands on each k-mesh, as calculated, with no shift and no further smoothing.

#### The gap

The band edges were sought on the finer mesh and in a further run at the held density, at Γ and at the band edges' own points. These are VASP's levels in eV round the gap, where the edges and the least direct gap lie.

```
 k-point     1 :       0.0000    0.5000    0.3333
  band No.  band energies     occupation
    138       5.0933      2.00000
    139       5.5656      2.00000
    140       8.4696      0.00000
    141       9.8073      0.00000
 k-point     8 :       0.0000    0.5000    0.0000
  band No.  band energies     occupation
    138       5.1316      2.00000
    139       5.5270      2.00000
    140       8.4657      0.00000
    141       9.8086      0.00000
```

So r²SCAN+rVV10 has the valence top at (0, 0.5, 0.333) and the conduction bottom at (0, 0.5, 0), and its gap is 8.4657 − 5.5656 = 2.900 eV. The least direct gap is 2.904 eV, at (0, 0.5, 0.333).

A semilocal functional tends to make gaps too narrow, so the levels were calculated again in the hybrid HSE06. A gap needs fewer k-points than a spectrum does. It was run at 500 eV on a 2×2×2 mesh, with the band edges' own points added at no weight where the mesh lacks them. r²SCAN was run first with the same settings and no rVV10, to give the starting orbitals and a gap to compare with.

```
 k-point     7 :       0.0000    0.5000    0.5000
  band No.  band energies     occupation
    138       5.1052      2.00000
    139       5.5975      2.00000
    140       8.5066      0.00000
    141       9.8377      0.00000
 k-point     3 :       0.0000    0.5000    0.0000
  band No.  band energies     occupation
    138       5.1506      2.00000
    139       5.5477      2.00000
    140       8.5021      0.00000
    141       9.8398      0.00000
```

Its gap is 8.5021 − 5.5975 = 2.905 eV, and its least direct gap among these few points 2.909 eV. The hybrid then took these settings and cycles.

```
ENCUT = 500
NBANDS = 152
GGA = PE
LHFCALC = True
HFSCREEN = 0.20787
PRECFOCK = Fast
```

```
       N       E                     dE             d eps       ncg     rms          rms(c)
DAV:   1    -0.423003059462E+03   -0.42300E+03   -0.52445E+00  3928   0.104E+01    0.175E+01
DAV:   2    -0.423039423065E+03   -0.36364E-01   -0.41128E-01  4776   0.324E+00    0.199E+01
DAV:   3    -0.423022977447E+03    0.16446E-01   -0.67175E-02  4680   0.121E+00    0.165E+01
DAV:   4    -0.423018363127E+03    0.46143E-02   -0.16282E-02  4824   0.631E-01    0.126E+01
DAV:   5    -0.423016154270E+03    0.22089E-02   -0.17864E-03  2088   0.287E-01    0.946E+00
DAV:   6    -0.423014950538E+03    0.12037E-02   -0.26884E-03  2528   0.295E-01    0.709E+00
DAV:   7    -0.423014305818E+03    0.64472E-03   -0.77372E-04  1656   0.256E-01    0.530E+00
DAV:   8    -0.423013958368E+03    0.34745E-03   -0.96968E-04  1704   0.255E-01
   1 F= -.42301396E+03 E0= -.42301396E+03  d E =-.643631E-11
```

These are its levels at every point that was run.

```
 k-point     1 :       0.0000    0.0000    0.0000
  band No.  band energies     occupation
    138       4.4216      2.00000
    139       4.7482      2.00000
    140       9.6586      0.00000
    141      10.1169      0.00000
 k-point     2 :       0.5000    0.0000    0.0000
  band No.  band energies     occupation
    138       4.3703      2.00000
    139       4.8891      2.00000
    140       9.3550      0.00000
    141       9.6748      0.00000
 k-point     3 :       0.0000    0.5000    0.0000
  band No.  band energies     occupation
    138       4.3670      2.00000
    139       4.9732      2.00000
    140       8.7908      0.00000
    141      10.2273      0.00000
 k-point     4 :       0.5000    0.5000    0.0000
  band No.  band energies     occupation
    138       4.2986      2.00000
    139       4.9501      2.00000
    140       9.0783      0.00000
    141       9.6343      0.00000
 k-point     5 :       0.0000    0.0000    0.5000
  band No.  band energies     occupation
    138       4.4113      2.00000
    139       4.9224      2.00000
    140       9.6452      0.00000
    141      10.1007      0.00000
 k-point     6 :       0.5000    0.0000    0.5000
  band No.  band energies     occupation
    138       4.3228      2.00000
    139       4.9912      2.00000
    140       9.3960      0.00000
    141       9.6692      0.00000
 k-point     7 :       0.0000    0.5000    0.5000
  band No.  band energies     occupation
    138       4.3107      2.00000
    139       5.0203      2.00000
    140       8.7981      0.00000
    141      10.2286      0.00000
 k-point     8 :       0.5000    0.5000    0.5000
  band No.  band energies     occupation
    138       4.2413      2.00000
    139       4.9999      2.00000
    140       9.0717      0.00000
    141       9.6623      0.00000
 k-point     9 :       0.0000   -0.3333    0.3333
  band No.  band energies     occupation
    138       4.3173      2.00000
    139       4.9722      2.00000
    140       8.9755      0.00000
    141      10.1932      0.00000
```

The valence top lies at (0, 0.5, 0.5) and the conduction bottom at (0, 0.5, 0), so the gap is 8.7908 − 5.0203 = 3.771 eV. Among these points the least direct gap is 3.778 eV, at (0, 0.5, 0.5). At the same settings the hybrid thus changes the gap by +0.866 eV. Those settings, with no rVV10, a lower cutoff and fewer points, take the gap from r²SCAN+rVV10's 2.900 to 2.905 eV, which no error bar here covers. Against the gap of the spectrum's own bands, HSE06's lies 3.7705 − 2.9001 = 0.8704 eV higher. Moving all their empty levels up by that puts their least direct gap at 2.904 + 0.870 = 3.77 eV.

For an error bar both were run again on a 2×2×1 mesh. First r²SCAN, then HSE06:

```
 k-point     5 :       0.0000   -0.3333    0.3333
  band No.  band energies     occupation
    138       5.0973      2.00000
    139       5.5611      2.00000
    140       8.6700      0.00000
    141       9.8144      0.00000
 k-point     3 :       0.0000    0.5000    0.0000
  band No.  band energies     occupation
    138       5.1508      2.00000
    139       5.5465      2.00000
    140       8.5013      0.00000
    141       9.8383      0.00000
```

```
 k-point     5 :       0.0000   -0.3333    0.3333
  band No.  band energies     occupation
    138       4.3208      2.00000
    139       4.9762      2.00000
    140       8.9746      0.00000
    141      10.1934      0.00000
 k-point     3 :       0.0000    0.5000    0.0000
  band No.  band energies     occupation
    138       4.3647      2.00000
    139       4.9690      2.00000
    140       8.7913      0.00000
    141      10.2287      0.00000
```

Here the gaps are 8.5013 − 5.5611 = 2.940 eV and 8.7913 − 4.9762 = 3.815 eV, so the hybrid's change is +0.875 eV. HSE06's gaps on the two meshes differ by |3.7705 − 3.8151| = 0.0446 eV.

Heavy atoms' orbitals make up part of the band edges, so r²SCAN was also run with spinors and spin–orbit coupling, self-consistently on a 2×2×2 mesh with the band edges' own points added. Without the coupling it gave edges that are already printed above. These are the edges with it, where each level holds one electron.

```
 k-point     7 :       0.0000    0.5000    0.5000
  band No.  band energies     occupation
    275       5.1002      1.00000
    276       5.1002      1.00000
    277       5.5984      1.00000
    278       5.5984      1.00000
    279       8.4904      0.00000
    280       8.4904      0.00000
    281       9.8211      0.00000
    282       9.8211      0.00000
 k-point     3 :       0.0000    0.5000    0.0000
  band No.  band energies     occupation
    275       5.1445      1.00000
    276       5.1445      1.00000
    277       5.5483      1.00000
    278       5.5483      1.00000
    279       8.4860      0.00000
    280       8.4860      0.00000
    281       9.8232      0.00000
    282       9.8232      0.00000
```

The gap goes from 8.5021 − 5.5975 = 2.905 eV to 8.4860 − 5.5984 = 2.888 eV, a change of -0.017 eV. Added to HSE06's gap, that gives 3.75 eV. The spectrum below leaves the coupling out.

#### Which transitions are allowed

A transition's oscillator strength along an axis is f = ΔE |r|² / (ħ²/2m), with r the dipole between its two states, read from VASP's file WAVEDER. It is added up over degenerate levels, for one spin. ħ²/2m is 3.810 eV Å². Here and below, physical constants are CODATA's. V1 is the highest filled band and C1 the lowest empty one. Here a transition counts as allowed if f reaches 0.05 along some axis, as forbidden if it stays under 0.001, and as weak in between. These are the lowest at the points of the further run, among those from at most the 11 highest filled bands to at most the 7 lowest empty ones, with r²SCAN+rVV10's own energies.

At (0, 0.5, 0.333):

| ΔE (eV) | From | To | r² along x, y, z (Å²) | f along x | f along y | f along z | Kind |
| --- | --- | --- | --- | --- | --- | --- | --- |
| 2.904 | V1 (O p 72% and Hg s 13%) | C1 (Hg s 39%, O p 30% and Hg d 11%) | 0.0035, 1.3227, 0.0672 | 0.0027 | 1.0082 | 0.0512 | allowed |
| 3.376 | V2 (O p 86%) | C1 (Hg s 39%, O p 30% and Hg d 11%) | 0.1001, 0.3001, 0.0029 | 0.0887 | 0.2660 | 0.0026 | allowed |
| 3.633 | V3 (O p 88%) | C1 (Hg s 39%, O p 30% and Hg d 11%) | 0.0009, 0.3232, 0.1007 | 0.0008 | 0.3082 | 0.0961 | allowed |
| 3.794 | V4 (O p 92%) | C1 (Hg s 39%, O p 30% and Hg d 11%) | 0.0493, 0.1530, 0.0172 | 0.0491 | 0.1524 | 0.0171 | allowed |
| 3.892 | V5 (O p 94%) | C1 (Hg s 39%, O p 30% and Hg d 11%) | 0.0312, 0.1127, 0.0051 | 0.0319 | 0.1151 | 0.0053 | allowed |
| 3.982 | V6 (O p 94%) | C1 (Hg s 39%, O p 30% and Hg d 11%) | 0.0436, 0.0456, 0.0240 | 0.0456 | 0.0477 | 0.0251 | weak |
| 4.034 | V7 (O p 96%) | C1 (Hg s 39%, O p 30% and Hg d 11%) | 0.0132, 0.0710, 0.0019 | 0.0140 | 0.0752 | 0.0020 | allowed |
| 4.122 | V8 (O p 93%) | C1 (Hg s 39%, O p 30% and Hg d 11%) | 0.0075, 0.0729, 0.0332 | 0.0081 | 0.0789 | 0.0360 | allowed |
| 4.232 | V9 (O p 93%) | C1 (Hg s 39%, O p 30% and Hg d 11%) | 0.0223, 0.1671, 0.0053 | 0.0248 | 0.1856 | 0.0059 | allowed |
| 4.242 | V1 (O p 72% and Hg s 13%) | C2 (Sc d 67%, Hg p 13% and O p 11%) | 0.1452, 0.0004, 0.1112 | 0.1616 | 0.0005 | 0.1237 | allowed |
| 4.276 | V10 (O p 90%) | C1 (Hg s 39%, O p 30% and Hg d 11%) | 0.0277, 0.1099, 0.0276 | 0.0311 | 0.1234 | 0.0310 | allowed |
| 4.318 | V11 (O p 92%) | C1 (Hg s 39%, O p 30% and Hg d 11%) | 0.0292, 0.0412, 0.0023 | 0.0331 | 0.0467 | 0.0027 | weak |

At (0, -0.333, 0.333):

| ΔE (eV) | From | To | r² along x, y, z (Å²) | f along x | f along y | f along z | Kind |
| --- | --- | --- | --- | --- | --- | --- | --- |
| 3.093 | V1 (O p 74% and Hg s 12%) | C1 (Hg s 39%, O p 31% and Hg d 11%) | 0.0066, 0.9023, 0.0874 | 0.0053 | 0.7326 | 0.0709 | allowed |
| 3.559 | V2 (O p 85%) | C1 (Hg s 39%, O p 31% and Hg d 11%) | 0.0858, 0.2801, 0.0032 | 0.0802 | 0.2617 | 0.0030 | allowed |
| 3.795 | V3 (O p 86%) | C1 (Hg s 39%, O p 31% and Hg d 11%) | 0.0036, 0.4414, 0.0919 | 0.0036 | 0.4397 | 0.0915 | allowed |
| 3.933 | V4 (O p 95%) | C1 (Hg s 39%, O p 31% and Hg d 11%) | 0.0118, 0.0870, 0.0123 | 0.0121 | 0.0898 | 0.0127 | allowed |
| 4.044 | V5 (O p 93%) | C1 (Hg s 39%, O p 31% and Hg d 11%) | 0.0586, 0.0101, 0.0166 | 0.0622 | 0.0107 | 0.0176 | allowed |
| 4.100 | V6 (O p 96%) | C1 (Hg s 39%, O p 31% and Hg d 11%) | 0.0233, 0.0676, 0.0010 | 0.0251 | 0.0727 | 0.0011 | allowed |
| 4.216 | V7 (O p 95%) | C1 (Hg s 39%, O p 31% and Hg d 11%) | 0.0051, 0.0538, 0.0076 | 0.0056 | 0.0595 | 0.0085 | allowed |
| 4.241 | V1 (O p 74% and Hg s 12%) | C2 (Sc d 64%, Hg p 14% and O p 11%) | 0.1308, 0.0038, 0.1164 | 0.1456 | 0.0042 | 0.1296 | allowed |
| 4.305 | V8 (O p 94%) | C1 (Hg s 39%, O p 31% and Hg d 11%) | 0.0015, 0.0462, 0.0109 | 0.0016 | 0.0522 | 0.0123 | allowed |
| 4.364 | V9 (O p 92%) | C1 (Hg s 39%, O p 31% and Hg d 11%) | 0.0066, 0.1339, 0.0049 | 0.0076 | 0.1534 | 0.0056 | allowed |
| 4.435 | V10 (O p 90%) | C1 (Hg s 39%, O p 31% and Hg d 11%) | 0.0454, 0.0952, 0.0317 | 0.0528 | 0.1109 | 0.0369 | allowed |
| 4.474 | V11 (O p 94%) | C1 (Hg s 39%, O p 31% and Hg d 11%) | 0.0110, 0.0068, 0.0063 | 0.0129 | 0.0080 | 0.0074 | weak |

At Γ:

| ΔE (eV) | From | To | r² along x, y, z (Å²) | f along x | f along y | f along z | Kind |
| --- | --- | --- | --- | --- | --- | --- | --- |
| 3.888 | V1 (O p 82%) | C1 (Hg s 38%, O p 34% and Hg d 11%) | 0.0315, 0.1145, 0.0069 | 0.0321 | 0.1168 | 0.0070 | allowed |
| 4.107 | V2 (O p 77% and Hg s 11%) | C1 (Hg s 38%, O p 34% and Hg d 11%) | 0.0012, 0.4853, 0.0001 | 0.0013 | 0.5232 | 0.0001 | allowed |
| 4.368 | V1 (O p 82%) | C2 (Sc d 56%, Hg p 18% and O p 13%) | 0.0198, 0.0073, 0.0550 | 0.0227 | 0.0084 | 0.0631 | allowed |
| 4.392 | V3 (O p 89%) | C1 (Hg s 38%, O p 34% and Hg d 11%) | 0.0000, 0.0749, 0.0193 | 0.0001 | 0.0863 | 0.0223 | allowed |
| 4.574 | V4 (O p 94%) | C1 (Hg s 38%, O p 34% and Hg d 11%) | 0.0015, 0.0000, 0.0028 | 0.0018 | 0.0000 | 0.0033 | weak |
| 4.587 | V2 (O p 77% and Hg s 11%) | C2 (Sc d 56%, Hg p 18% and O p 13%) | 0.1113, 0.0267, 0.0389 | 0.1340 | 0.0321 | 0.0469 | allowed |
| 4.649 | V5 (O p 96%) | C1 (Hg s 38%, O p 34% and Hg d 11%) | 0.0009, 0.0001, 0.0102 | 0.0011 | 0.0002 | 0.0125 | weak |
| 4.701 | V6 (O p 93%) | C1 (Hg s 38%, O p 34% and Hg d 11%) | 0.0001, 0.0658, 0.0051 | 0.0002 | 0.0812 | 0.0063 | allowed |
| 4.793 | V7 (O p 94%) | C1 (Hg s 38%, O p 34% and Hg d 11%) | 0.0045, 0.0121, 0.0004 | 0.0056 | 0.0152 | 0.0005 | weak |
| 4.852 | V8 (O p 96%) | C1 (Hg s 38%, O p 34% and Hg d 11%) | 0.0016, 0.0042, 0.0012 | 0.0021 | 0.0054 | 0.0015 | weak |
| 4.872 | V3 (O p 89%) | C2 (Sc d 56%, Hg p 18% and O p 13%) | 0.0260, 0.0029, 0.0163 | 0.0333 | 0.0037 | 0.0209 | weak |
| 4.949 | V1 (O p 82%) | C3 (Sc d 79% and O p 10%) | 0.0010, 0.0002, 0.0007 | 0.0013 | 0.0002 | 0.0009 | weak |

The lowest transition, at (0, 0.5, 0.333), goes from O p 72% and Hg s 13% to Hg s 39%, O p 30% and Hg d 11%. It is allowed, with f = 1.008 along y.

#### The spectrum

These are rows of VASP's imaginary part, every 0.1 eV and then every 0.5, on the 4×4×3 mesh, from just under the gap, before any shift.

```
  frequency dependent IMAGINARY DIELECTRIC FUNCTION (independent particle, no local field effects) density-density
     E(ev)      X         Y         Z        XY        YZ        ZX
    2.700000    0.000000    0.000000    0.000000    0.000000    0.000000    0.000000
    2.800000    0.000000    0.000000    0.000000    0.000000    0.000000    0.000000
    2.900000    0.000000    0.000000    0.000000    0.000000    0.000000    0.000000
    3.000000    0.010380    1.134056    0.049696   -0.009749   -0.223607    0.000326
    3.100000    0.024067    2.392603    0.106876    0.014327   -0.473119   -0.005517
    3.200000    0.039645    3.496553    0.160587    0.077518   -0.695205   -0.017209
    3.300000    0.054852    3.433911    0.159706    0.152184   -0.673226   -0.030055
    3.400000    0.239820    3.189965    0.153754    0.472037   -0.492158   -0.021897
    3.500000    0.485124    2.911464    0.145249    0.833557   -0.187354    0.027551
    3.600000    0.537977    2.774166    0.146864    0.874178   -0.032229    0.056409
    3.700000    0.304831    2.241874    0.173745    0.537856    0.162498    0.048212
    3.800000    1.149897    1.999301    0.476078    0.071914    0.241450    0.514084
    3.900000    1.220877    2.254806    0.584047    0.070123    0.347371    0.545963
    4.000000    0.904525    1.912966    0.580313    0.108179    0.332698    0.400165
    4.100000    0.820696    1.355619    0.568326    0.091550    0.274890    0.345282
    4.200000    1.145441    1.653752    0.621329   -0.080925    0.213483    0.421673
    4.300000    0.782287    1.569533    0.397746   -0.023408    0.194203    0.109109
    4.400000    0.711606    1.501356    0.426575    0.066583    0.100380    0.056553
    4.500000    0.809955    1.546349    0.496517    0.120746    0.122829    0.145167
    4.600000    0.703318    1.550943    0.503911    0.194211    0.191782    0.118090
    4.700000    0.620887    1.639722    0.547018    0.292913    0.296698    0.045771
    4.800000    0.831960    1.742104    0.621884    0.302387    0.340856   -0.006677
    4.900000    1.077713    1.763042    0.790878    0.274160    0.341545   -0.159146
    5.000000    0.667412    1.538799    0.472063    0.247031    0.251932    0.031069
    5.100000    0.735401    1.345720    0.542696    0.230325    0.207003   -0.003488
    5.200000    0.838082    1.089855    0.600203    0.249488    0.143842   -0.081862
    5.300000    1.256133    1.060324    1.517177    0.301906    0.271415   -0.294630
    5.400000    0.877137    0.871930    0.481931    0.320174    0.018852    0.020194
    5.500000    0.956015    0.840311    0.521546    0.270582   -0.006471   -0.025728
    5.600000    1.054709    0.893532    0.597700    0.187246   -0.018702   -0.006376
    5.700000    1.242912    1.076918    1.472705    0.269904    0.032364    0.133057
    5.800000    0.897024    0.740222    0.607419    0.133587    0.000483    0.076544
    5.900000    0.853418    0.732399    0.628835    0.081030    0.033843    0.029421
    6.000000    1.494731    1.066299    2.552442    0.011491    0.489242   -0.476671
    6.100000    0.886442    0.773573    1.066639    0.092184   -0.054806    0.002340
    6.200000    0.800356    0.787722    1.325852    0.155239    0.042045   -0.069256
    6.300000    0.668265    1.050428    2.310551    0.187015    0.232281   -0.059321
    6.400000    1.005581    1.324676    4.671866    0.284193    0.713361   -0.309042
    6.500000    0.949621    1.042415    1.905532    0.164840    0.166374   -0.167036
    6.600000    1.117417    1.093016    1.820149    0.083077    0.191187   -0.177358
    6.700000    1.032211    1.056055    1.788084    0.046642    0.057000    0.026869
    6.800000    1.611532    1.267402    2.489954   -0.007881    0.088812    0.212536
    6.900000    1.589276    1.286647    2.425190    0.031130    0.016644    0.083739
    7.000000    1.412802    1.244961    1.658001    0.059971    0.024100   -0.029068
    7.100000    1.471573    1.465989    2.241051   -0.083375    0.037064   -0.032358
    7.200000    1.983334    1.917593    2.307957   -0.083922   -0.050546   -0.178114
    7.300000    1.803104    1.547203    1.532516   -0.263056    0.079840    0.018611
    7.400000    1.730196    1.951863    1.708441   -0.164261   -0.057272    0.079313
    7.500000    1.764870    2.011141    1.841988   -0.105247   -0.019633   -0.072264
    7.600000    1.876707    1.937688    1.702139   -0.203813   -0.052577   -0.092251
    7.700000    1.932220    2.059427    1.767250   -0.118132    0.012054   -0.040146
    7.800000    1.860104    1.937659    1.952336   -0.091176    0.024134    0.113063
    7.900000    1.664949    1.853027    2.048829   -0.012943   -0.091747   -0.078147
    8.000000    1.882953    1.996532    2.292761   -0.141331   -0.080005   -0.024436
    8.100000    1.930018    1.992455    2.246183   -0.049463   -0.117989    0.098893
    8.200000    1.903211    2.083862    2.274688   -0.073013   -0.015875    0.094104
    8.300000    2.069382    2.220638    2.350297   -0.018641   -0.091012    0.068090
    8.400000    1.785708    1.865794    2.653340   -0.069498   -0.069521    0.074629
    8.500000    2.032857    1.971672    2.523543   -0.049534   -0.065986    0.091301
    8.600000    1.836113    2.037784    2.713521    0.049608   -0.066048    0.138473
    8.700000    1.745533    2.262173    2.617077   -0.066433   -0.156939    0.093828
    8.800000    1.733697    2.094081    2.410931    0.053341   -0.129993   -0.035579
    8.900000    2.000773    2.289325    3.078289    0.105830    0.027996   -0.071983
    9.000000    1.856609    2.349288    2.493761   -0.146777    0.078018    0.113460
    9.100000    1.890455    2.479778    2.707450   -0.230844    0.187166   -0.088035
    9.200000    1.940625    2.327725    2.711204   -0.129785   -0.068743   -0.085775
    9.300000    1.957441    2.188799    2.438863   -0.061884   -0.062423    0.017626
    9.400000    2.033038    2.339264    2.618854   -0.039595   -0.008104   -0.068170
    9.500000    1.936893    2.260106    2.642187   -0.074729    0.091898   -0.002197
    9.600000    1.997435    2.151518    2.536337   -0.031942    0.055164   -0.087634
    9.700000    2.090162    2.101999    2.588217   -0.015536    0.077598   -0.192328
    9.800000    2.029028    1.986052    2.790575   -0.096349    0.083083   -0.145842
    9.900000    2.300454    2.136978    2.622889   -0.123435    0.090463   -0.077581
   10.000000    2.143956    1.948411    2.546218   -0.130182   -0.128910    0.016849
   10.100000    2.109026    2.130026    2.701310   -0.020752   -0.088721   -0.043353
   10.200000    2.179705    2.067440    2.588932    0.046235   -0.153882   -0.197165
   10.300000    2.369372    2.479495    3.146458   -0.023218   -0.052689   -0.190874
   10.400000    2.368270    2.228294    2.650267   -0.000652   -0.125828   -0.119380
   10.500000    2.499105    2.079220    2.784094   -0.006165   -0.112475   -0.136531
   10.600000    2.540197    2.198895    2.684955    0.076628   -0.023061   -0.101127
   10.700000    2.525912    2.422871    2.730566    0.041495   -0.010981   -0.186891
   10.800000    2.420624    2.455334    2.543921   -0.023009   -0.066645   -0.025662
   10.900000    2.364677    2.403010    2.276749   -0.038340    0.000815   -0.048285
   11.000000    2.775692    2.842934    2.644761    0.047636   -0.129386   -0.004520
   11.100000    2.922943    2.772478    2.572926    0.059049   -0.115677   -0.132328
   11.200000    2.866205    2.757939    2.395094    0.065099   -0.129315   -0.100015
   11.300000    2.829092    2.889729    2.417217   -0.014172   -0.059376    0.084287
   11.400000    2.669490    2.897621    2.424196    0.006901   -0.046771   -0.110343
   11.500000    2.881336    3.045307    2.540980   -0.031885    0.027457   -0.190380
   11.600000    2.970056    3.039919    2.447198   -0.074836    0.035258   -0.176134
   11.700000    3.084275    3.106982    2.406001   -0.108873   -0.043812    0.005182
   11.800000    2.875261    3.075569    2.364794    0.031025   -0.045452   -0.059176
   11.900000    2.738010    2.981289    2.289792   -0.113757    0.017798   -0.130860
   12.000000    3.150218    3.232889    2.421764    0.017860   -0.026787   -0.158647
   12.100000    3.536642    3.196247    2.666583    0.001798    0.038139    0.006610
   12.200000    2.959501    3.142886    2.503340    0.046115   -0.019413    0.000837
   12.300000    3.118971    3.323552    2.422537    0.101484   -0.057932   -0.047222
   12.400000    2.986859    3.304772    2.495262    0.150608    0.086741   -0.001706
   12.500000    3.193138    3.377213    2.480406    0.278580    0.033470    0.025049
   12.600000    3.220298    3.508195    2.410913    0.108503   -0.060992    0.033614
   12.700000    3.409834    3.475223    2.658367    0.060682   -0.041874    0.033075
   12.800000    3.189173    3.355850    2.525912   -0.125226   -0.075107    0.047985
   12.900000    3.190960    3.365597    2.582122   -0.001958   -0.102224   -0.035356
   13.000000    3.297527    3.533926    2.594039   -0.102153   -0.209336   -0.005635
   13.500000    3.222912    3.221643    2.634901    0.013903   -0.170725    0.070132
   14.000000    2.973491    2.892961    2.624939    0.009677   -0.055528    0.033940
   14.500000    2.827858    2.634061    2.630740    0.045268    0.009817   -0.070484
   15.000000    2.910540    2.542572    2.704916    0.062157    0.101655    0.105108
   15.500000    2.948363    2.726607    2.971278   -0.101856    0.099352   -0.042375
   16.000000    2.764421    2.738641    2.900637   -0.089235    0.042995    0.120029
   16.500000    2.742016    2.705746    2.983519    0.072726    0.067091    0.049494
   17.000000    2.762518    2.649755    2.812596   -0.084971    0.012030   -0.027840
   17.500000    2.650107    2.531074    2.636531   -0.015073    0.012081   -0.010949
   18.000000    2.516764    2.433698    2.471899    0.022549   -0.000926   -0.042073
   18.500000    2.158278    2.292999    2.191634   -0.090563    0.045442   -0.026618
   19.000000    1.992239    2.023515    2.010183   -0.005764   -0.016648    0.034570
   19.500000    1.797402    1.826697    1.906088   -0.013784   -0.034129    0.010047
   20.000000    1.713391    1.563413    1.658172   -0.078282   -0.023079   -0.000033
   20.500000    1.566478    1.462323    1.470483   -0.012303    0.023755   -0.048043
   21.000000    1.342071    1.302442    1.232276   -0.033521    0.021349   -0.022722
   21.500000    1.162248    1.073574    1.144643   -0.022211   -0.024450   -0.031459
   22.000000    1.006524    1.000428    0.934614   -0.028350    0.000280   -0.044725
   22.500000    0.947200    0.956898    0.948246   -0.050586   -0.029867    0.049389
   23.000000    0.823573    0.919993    0.792571   -0.020867    0.018181    0.003646
   23.500000    0.748469    0.727037    0.751731   -0.003244   -0.031775   -0.006837
   24.000000    0.756160    0.661243    0.724665    0.008587    0.004186   -0.001849
```

Every transition under 30 eV was moved up by the 0.870 eV that brings the gap to HSE06's, with its dipole kept, and ε₁ was found again. That takes the mean static permittivity from 3.45 to 3.23, with principal values from 3.06 to 3.53.

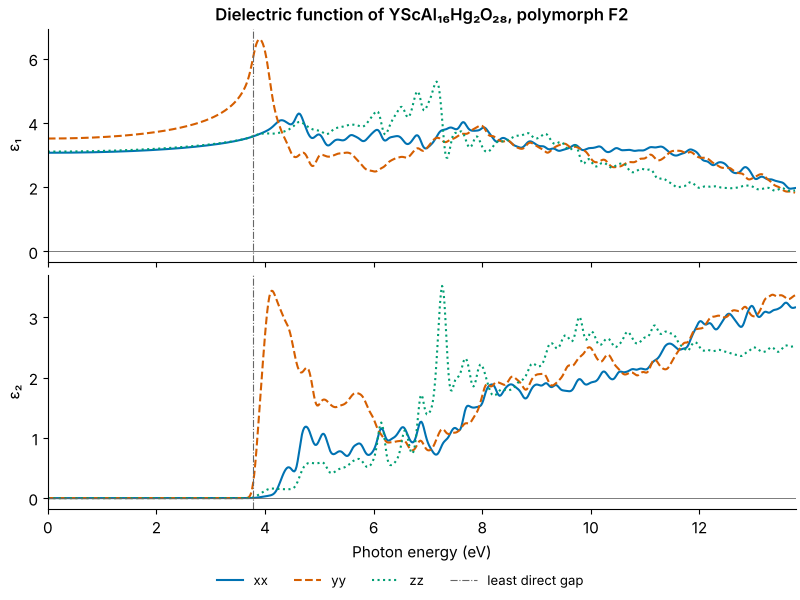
The real (top) and imaginary (bottom) diagonal parts of the dielectric tensor from independent transitions in r²SCAN+rVV10, moved up by 0.87 eV to HSE06's gap, smoothed by 0.05 eV.

The table gives the tensor that results, in the axes above, each value as a mean over 0.02 eV. The complex index is n + ik = √ε, the absorption coefficient is α = 4πk/λ, and the reflectance face on is |(√ε − 1)/(√ε + 1)|². In the table n, k and α are those of the mean of the tensor's diagonal, and R is the mean over its three principal polarisations.

| Energy (eV) | ε₁ xx | ε₁ yy | ε₁ zz | ε₁ xy | ε₁ xz | ε₁ yz | ε₂ xx | ε₂ yy | ε₂ zz | ε₂ xy | ε₂ xz | ε₂ yz | n | k | α (1/µm) | R (%) |
| --- | --- | --- | --- | --- | --- | --- | --- | --- | --- | --- | --- | --- | --- | --- | --- | --- |
| 0.0 | 3.07 | 3.51 | 3.11 | 0.07 | 0.01 | 0.01 | 0.00 | 0.00 | 0.00 | 0.00 | 0.00 | 0.00 | 1.797 | 0.000 | 0.00 | 8.1 |
| 0.5 | 3.08 | 3.52 | 3.11 | 0.07 | 0.02 | 0.01 | 0.00 | 0.00 | 0.00 | 0.00 | 0.00 | 0.00 | 1.799 | 0.000 | 0.00 | 8.1 |
| 1.0 | 3.09 | 3.56 | 3.13 | 0.08 | 0.02 | 0.01 | 0.00 | 0.00 | 0.00 | 0.00 | 0.00 | 0.00 | 1.805 | 0.000 | 0.00 | 8.2 |
| 1.5 | 3.12 | 3.62 | 3.16 | 0.08 | 0.02 | 0.01 | 0.00 | 0.00 | 0.00 | 0.00 | 0.00 | 0.00 | 1.816 | 0.000 | 0.00 | 8.4 |
| 2.0 | 3.16 | 3.72 | 3.20 | 0.09 | 0.02 | 0.00 | 0.00 | 0.00 | 0.00 | 0.00 | 0.00 | 0.00 | 1.833 | 0.000 | 0.00 | 8.6 |
| 2.5 | 3.22 | 3.87 | 3.25 | 0.10 | 0.03 | 0.00 | 0.00 | 0.00 | 0.00 | 0.00 | 0.00 | 0.00 | 1.857 | 0.000 | 0.00 | 9.0 |
| 2.8 | 3.27 | 4.01 | 3.30 | 0.11 | 0.03 | -0.01 | 0.00 | 0.00 | 0.00 | 0.00 | 0.00 | 0.00 | 1.878 | 0.000 | 0.00 | 9.3 |
| 2.9 | 3.29 | 4.07 | 3.31 | 0.12 | 0.03 | -0.01 | 0.00 | 0.00 | 0.00 | 0.00 | 0.00 | 0.00 | 1.887 | 0.000 | 0.00 | 9.4 |
| 3.0 | 3.31 | 4.14 | 3.33 | 0.13 | 0.03 | -0.02 | 0.00 | 0.00 | 0.00 | 0.00 | 0.00 | 0.00 | 1.896 | 0.000 | 0.00 | 9.5 |
| 3.1 | 3.34 | 4.22 | 3.35 | 0.13 | 0.03 | -0.02 | 0.00 | 0.00 | 0.00 | 0.00 | 0.00 | 0.00 | 1.907 | 0.000 | 0.00 | 9.7 |
| 3.2 | 3.36 | 4.31 | 3.38 | 0.14 | 0.04 | -0.03 | 0.00 | 0.00 | 0.00 | 0.00 | 0.00 | 0.00 | 1.919 | 0.000 | 0.00 | 9.9 |
| 3.3 | 3.39 | 4.42 | 3.40 | 0.15 | 0.04 | -0.04 | 0.00 | 0.00 | 0.00 | 0.00 | 0.00 | 0.00 | 1.933 | 0.000 | 0.00 | 10.1 |
| 3.4 | 3.42 | 4.56 | 3.43 | 0.16 | 0.04 | -0.05 | 0.00 | 0.00 | 0.00 | 0.00 | 0.00 | 0.00 | 1.950 | 0.000 | 0.00 | 10.3 |
| 3.5 | 3.45 | 4.74 | 3.46 | 0.17 | 0.05 | -0.07 | 0.00 | 0.00 | 0.00 | 0.00 | 0.00 | 0.00 | 1.970 | 0.000 | 0.00 | 10.6 |
| 3.6 | 3.49 | 4.99 | 3.49 | 0.19 | 0.05 | -0.10 | 0.00 | 0.00 | 0.00 | 0.00 | 0.00 | 0.00 | 1.997 | 0.000 | 0.00 | 10.9 |
| 3.7 | 3.53 | 5.37 | 3.53 | 0.21 | 0.06 | -0.15 | 0.00 | 0.00 | 0.00 | 0.00 | 0.00 | 0.00 | 2.036 | 0.000 | 0.00 | 11.5 |
| 3.8 | 3.59 | 6.28 | 3.60 | 0.23 | 0.06 | -0.30 | 0.00 | 0.22 | 0.01 | 0.00 | 0.00 | -0.04 | 2.119 | 0.018 | 0.70 | 12.5 |
| 3.9 | 3.65 | 6.70 | 3.66 | 0.29 | 0.06 | -0.35 | 0.01 | 1.52 | 0.07 | -0.01 | 0.00 | -0.30 | 2.164 | 0.123 | 4.87 | 13.3 |
| 4.0 | 3.73 | 6.33 | 3.68 | 0.37 | 0.07 | -0.23 | 0.03 | 2.74 | 0.12 | 0.03 | -0.01 | -0.54 | 2.151 | 0.224 | 9.08 | 13.7 |
| 4.1 | 3.82 | 5.14 | 3.66 | 0.44 | 0.09 | 0.08 | 0.04 | 3.56 | 0.16 | 0.10 | -0.02 | -0.70 | 2.073 | 0.303 | 12.57 | 13.7 |
| 4.2 | 3.98 | 4.19 | 3.67 | 0.58 | 0.13 | 0.39 | 0.09 | 3.30 | 0.15 | 0.22 | -0.03 | -0.63 | 2.009 | 0.294 | 12.51 | 13.2 |
| 4.3 | 4.11 | 3.70 | 3.70 | 0.59 | 0.19 | 0.63 | 0.33 | 3.12 | 0.15 | 0.60 | -0.01 | -0.40 | 1.983 | 0.303 | 13.19 | 12.8 |
| 4.4 | 4.02 | 3.42 | 3.76 | 0.21 | 0.22 | 0.62 | 0.52 | 2.91 | 0.15 | 0.88 | 0.04 | -0.14 | 1.957 | 0.305 | 13.60 | 12.6 |
| 4.5 | 3.89 | 2.94 | 3.85 | -0.27 | 0.25 | 0.61 | 0.48 | 2.61 | 0.15 | 0.79 | 0.06 | 0.01 | 1.908 | 0.282 | 12.87 | 12.1 |
| 4.6 | 4.42 | 2.93 | 4.05 | -0.51 | 0.48 | 0.52 | 0.42 | 2.13 | 0.23 | 0.41 | 0.12 | 0.21 | 1.964 | 0.235 | 10.96 | 12.0 |
| 4.7 | 4.06 | 3.15 | 3.99 | -0.29 | 0.25 | 0.43 | 1.19 | 2.06 | 0.52 | 0.05 | 0.54 | 0.27 | 1.958 | 0.321 | 15.30 | 11.9 |
| 4.8 | 3.63 | 2.85 | 3.86 | -0.15 | -0.02 | 0.28 | 1.20 | 2.23 | 0.60 | 0.07 | 0.52 | 0.34 | 1.890 | 0.355 | 17.26 | 11.5 |
| 4.9 | 3.51 | 2.53 | 3.78 | -0.12 | -0.13 | 0.17 | 0.84 | 1.63 | 0.57 | 0.10 | 0.36 | 0.32 | 1.831 | 0.277 | 13.74 | 10.0 |
| 5.0 | 3.72 | 3.10 | 3.77 | -0.17 | -0.12 | 0.09 | 0.97 | 1.58 | 0.58 | -0.01 | 0.38 | 0.23 | 1.899 | 0.275 | 13.94 | 10.8 |
| 5.1 | 3.36 | 2.98 | 3.64 | 0.00 | -0.34 | 0.09 | 1.18 | 1.66 | 0.64 | -0.09 | 0.42 | 0.21 | 1.851 | 0.313 | 16.16 | 10.4 |
| 5.2 | 3.32 | 2.95 | 3.71 | 0.13 | -0.32 | 0.05 | 0.72 | 1.54 | 0.38 | 0.01 | 0.07 | 0.17 | 1.839 | 0.239 | 12.61 | 9.7 |
| 5.3 | 3.49 | 3.02 | 3.84 | 0.15 | -0.17 | 0.11 | 0.73 | 1.48 | 0.45 | 0.09 | 0.08 | 0.09 | 1.873 | 0.236 | 12.70 | 10.1 |
| 5.4 | 3.45 | 3.04 | 3.86 | 0.16 | -0.20 | 0.18 | 0.80 | 1.55 | 0.50 | 0.13 | 0.16 | 0.14 | 1.875 | 0.254 | 13.90 | 10.2 |
| 5.5 | 3.48 | 3.09 | 3.92 | 0.18 | -0.27 | 0.21 | 0.67 | 1.57 | 0.52 | 0.22 | 0.10 | 0.23 | 1.886 | 0.245 | 13.65 | 10.3 |
| 5.6 | 3.71 | 3.05 | 3.97 | 0.11 | -0.27 | 0.14 | 0.91 | 1.72 | 0.62 | 0.35 | -0.05 | 0.32 | 1.913 | 0.284 | 16.09 | 11.0 |
| 5.7 | 3.59 | 2.84 | 3.94 | -0.02 | -0.22 | 0.04 | 0.89 | 1.75 | 0.65 | 0.26 | -0.03 | 0.37 | 1.882 | 0.291 | 16.81 | 10.7 |
| 5.8 | 3.36 | 2.65 | 3.82 | -0.02 | -0.11 | -0.07 | 0.85 | 1.71 | 0.60 | 0.25 | -0.04 | 0.30 | 1.832 | 0.287 | 16.86 | 10.1 |
| 5.9 | 3.56 | 2.50 | 4.04 | -0.04 | -0.17 | -0.10 | 0.69 | 1.48 | 0.50 | 0.23 | 0.03 | 0.22 | 1.851 | 0.240 | 14.38 | 10.1 |
| 6.0 | 3.72 | 2.47 | 4.26 | -0.01 | -0.23 | -0.09 | 0.80 | 1.42 | 0.69 | 0.20 | -0.04 | 0.29 | 1.884 | 0.258 | 15.68 | 10.5 |
| 6.1 | 3.91 | 2.57 | 4.61 | 0.02 | -0.28 | -0.07 | 1.14 | 1.06 | 1.27 | 0.29 | -0.30 | 0.17 | 1.946 | 0.298 | 18.41 | 11.1 |
| 6.2 | 3.30 | 2.60 | 3.31 | -0.06 | 0.16 | -0.27 | 1.00 | 0.96 | 0.88 | 0.30 | -0.11 | 0.14 | 1.773 | 0.267 | 16.78 | 8.7 |
| 6.3 | 3.61 | 2.86 | 3.99 | -0.09 | 0.01 | -0.14 | 1.00 | 0.96 | 0.54 | 0.39 | 0.07 | 0.03 | 1.880 | 0.221 | 14.14 | 10.0 |
| 6.4 | 3.61 | 2.96 | 4.28 | -0.21 | -0.03 | -0.09 | 1.01 | 0.94 | 0.61 | 0.25 | -0.01 | -0.01 | 1.915 | 0.222 | 14.43 | 10.5 |
| 6.5 | 3.60 | 2.96 | 4.60 | -0.18 | 0.05 | 0.02 | 1.18 | 0.93 | 0.73 | 0.23 | 0.05 | -0.02 | 1.945 | 0.244 | 16.08 | 10.9 |
| 6.6 | 3.29 | 2.86 | 4.05 | -0.27 | -0.17 | -0.01 | 1.12 | 0.95 | 1.32 | 0.21 | 0.12 | 0.11 | 1.869 | 0.302 | 20.18 | 10.2 |
| 6.7 | 3.42 | 3.07 | 4.43 | -0.22 | -0.23 | 0.02 | 0.90 | 0.74 | 0.61 | 0.12 | 0.05 | -0.01 | 1.919 | 0.196 | 13.28 | 10.3 |
| 6.8 | 3.77 | 3.32 | 5.32 | -0.22 | -0.43 | 0.18 | 1.04 | 0.86 | 0.98 | 0.07 | -0.10 | 0.05 | 2.047 | 0.234 | 16.13 | 12.2 |
| 6.9 | 3.15 | 3.02 | 3.96 | -0.12 | 0.11 | -0.17 | 1.39 | 0.99 | 1.89 | 0.10 | -0.36 | 0.17 | 1.876 | 0.379 | 26.54 | 10.8 |
| 7.0 | 3.26 | 3.27 | 4.74 | -0.09 | -0.05 | 0.04 | 0.91 | 0.78 | 1.47 | 0.10 | -0.02 | 0.04 | 1.957 | 0.269 | 19.08 | 11.1 |
| 7.1 | 3.38 | 3.49 | 5.09 | -0.12 | -0.09 | 0.13 | 0.74 | 0.81 | 1.42 | 0.15 | -0.09 | 0.08 | 2.012 | 0.247 | 17.78 | 11.7 |
| 7.2 | 3.72 | 3.56 | 5.47 | -0.15 | -0.13 | 0.21 | 0.71 | 1.05 | 2.91 | 0.16 | -0.07 | 0.32 | 2.095 | 0.371 | 27.10 | 13.6 |
| 7.3 | 3.74 | 3.29 | 2.53 | -0.25 | 0.00 | -0.37 | 1.00 | 1.18 | 3.83 | 0.22 | -0.26 | 0.52 | 1.863 | 0.538 | 39.79 | 13.7 |
| 7.4 | 3.90 | 3.47 | 3.05 | -0.32 | 0.04 | -0.28 | 1.03 | 1.06 | 1.53 | 0.14 | -0.19 | 0.05 | 1.890 | 0.318 | 23.88 | 10.7 |
| 7.5 | 3.83 | 3.50 | 3.78 | -0.31 | 0.15 | -0.18 | 1.21 | 1.02 | 2.21 | 0.07 | -0.24 | 0.26 | 1.961 | 0.378 | 28.70 | 12.2 |
| 7.6 | 3.91 | 3.67 | 3.85 | -0.29 | 0.26 | -0.16 | 1.00 | 1.15 | 1.98 | 0.04 | 0.15 | 0.12 | 1.983 | 0.348 | 26.77 | 12.1 |
| 7.7 | 3.88 | 3.64 | 3.40 | -0.21 | -0.11 | -0.24 | 1.73 | 1.33 | 2.51 | -0.06 | 0.09 | 0.10 | 1.966 | 0.472 | 36.82 | 13.0 |
| 7.8 | 3.76 | 3.84 | 3.06 | -0.25 | -0.11 | -0.20 | 1.48 | 1.18 | 1.72 | 0.09 | -0.01 | -0.01 | 1.923 | 0.379 | 29.96 | 11.6 |
| 7.9 | 3.81 | 3.86 | 3.79 | -0.32 | -0.03 | -0.18 | 1.53 | 1.38 | 2.11 | 0.03 | -0.04 | 0.00 | 1.998 | 0.419 | 33.57 | 12.8 |
| 8.0 | 3.87 | 4.00 | 3.16 | -0.30 | -0.04 | -0.20 | 1.43 | 1.72 | 2.31 | -0.11 | -0.03 | -0.02 | 1.972 | 0.462 | 37.44 | 13.0 |
| 8.1 | 3.66 | 3.49 | 2.99 | -0.30 | 0.10 | -0.11 | 1.90 | 2.07 | 1.81 | -0.17 | -0.05 | 0.01 | 1.906 | 0.504 | 41.41 | 12.3 |
| 8.2 | 3.56 | 3.74 | 3.31 | -0.18 | 0.04 | -0.22 | 2.01 | 1.90 | 1.67 | -0.32 | 0.04 | -0.02 | 1.941 | 0.479 | 39.79 | 12.5 |
| 8.3 | 3.39 | 3.43 | 3.44 | -0.03 | -0.09 | -0.11 | 1.62 | 1.91 | 1.78 | -0.06 | 0.04 | -0.09 | 1.906 | 0.464 | 39.07 | 12.0 |
| 8.4 | 3.54 | 3.36 | 3.40 | -0.17 | -0.08 | -0.12 | 1.85 | 1.86 | 1.81 | -0.13 | -0.10 | -0.06 | 1.914 | 0.480 | 40.85 | 12.2 |
| 8.5 | 3.42 | 3.48 | 3.51 | -0.06 | 0.05 | -0.09 | 1.91 | 2.02 | 1.82 | -0.18 | -0.08 | -0.08 | 1.929 | 0.497 | 42.83 | 12.6 |
| 8.6 | 3.22 | 3.22 | 3.62 | -0.04 | 0.08 | -0.08 | 1.87 | 2.01 | 1.83 | -0.15 | -0.01 | 0.01 | 1.898 | 0.501 | 43.69 | 12.3 |
| 8.7 | 3.17 | 3.19 | 3.56 | 0.01 | -0.02 | -0.18 | 1.85 | 1.94 | 1.95 | -0.06 | 0.09 | -0.03 | 1.889 | 0.507 | 44.67 | 12.2 |
| 8.8 | 3.30 | 3.23 | 3.63 | -0.10 | 0.05 | -0.12 | 1.62 | 1.69 | 2.00 | -0.04 | -0.05 | -0.08 | 1.898 | 0.466 | 41.56 | 11.9 |
| 8.9 | 3.42 | 3.40 | 3.62 | -0.04 | 0.06 | -0.10 | 1.84 | 1.99 | 2.31 | -0.15 | -0.05 | -0.12 | 1.939 | 0.528 | 47.59 | 13.0 |
| 9.0 | 3.29 | 3.29 | 3.46 | -0.05 | 0.03 | 0.03 | 1.92 | 2.08 | 2.16 | -0.03 | 0.05 | -0.01 | 1.907 | 0.539 | 49.12 | 12.7 |
| 9.1 | 3.26 | 3.19 | 3.56 | -0.01 | 0.05 | -0.11 | 1.80 | 2.01 | 2.17 | -0.05 | 0.17 | -0.12 | 1.901 | 0.525 | 48.46 | 12.5 |
| 9.2 | 3.10 | 2.94 | 3.67 | -0.07 | -0.03 | -0.05 | 1.97 | 1.94 | 2.61 | -0.10 | 0.01 | -0.05 | 1.889 | 0.576 | 53.67 | 12.9 |
| 9.3 | 3.25 | 3.22 | 3.31 | 0.01 | -0.03 | -0.02 | 1.82 | 1.88 | 2.64 | -0.04 | 0.08 | -0.10 | 1.890 | 0.559 | 52.65 | 12.8 |
| 9.4 | 3.04 | 3.29 | 3.35 | 0.00 | -0.04 | -0.02 | 1.84 | 1.94 | 2.39 | -0.01 | 0.09 | -0.01 | 1.877 | 0.548 | 52.23 | 12.5 |
| 9.5 | 3.17 | 3.37 | 3.36 | -0.10 | -0.11 | -0.07 | 1.80 | 2.01 | 2.73 | 0.00 | 0.11 | -0.07 | 1.904 | 0.572 | 55.11 | 13.1 |
| 9.6 | 3.22 | 3.22 | 3.15 | -0.02 | -0.20 | 0.04 | 1.79 | 2.28 | 2.66 | -0.06 | 0.04 | -0.12 | 1.885 | 0.595 | 57.93 | 13.2 |
| 9.7 | 3.39 | 3.33 | 3.41 | -0.02 | -0.13 | 0.10 | 1.83 | 2.19 | 2.57 | 0.10 | -0.02 | -0.12 | 1.924 | 0.571 | 56.13 | 13.3 |
| 9.8 | 3.20 | 3.19 | 2.90 | -0.23 | -0.03 | 0.13 | 2.05 | 2.35 | 3.42 | 0.03 | -0.08 | 0.09 | 1.889 | 0.689 | 68.48 | 14.5 |
| 9.9 | 3.18 | 3.18 | 2.83 | -0.15 | -0.16 | 0.03 | 1.82 | 2.41 | 2.43 | -0.16 | 0.08 | 0.06 | 1.851 | 0.599 | 60.11 | 12.8 |
| 10.0 | 3.23 | 2.90 | 2.87 | -0.01 | -0.17 | -0.10 | 1.92 | 2.53 | 2.85 | -0.23 | -0.08 | 0.14 | 1.852 | 0.657 | 66.60 | 13.6 |
| 10.1 | 3.24 | 2.80 | 2.60 | 0.04 | -0.04 | -0.03 | 1.90 | 2.29 | 2.55 | -0.09 | -0.10 | -0.01 | 1.807 | 0.621 | 63.59 | 12.7 |
| 10.2 | 3.33 | 2.89 | 2.84 | 0.01 | -0.14 | 0.05 | 2.13 | 2.19 | 2.52 | -0.08 | -0.08 | -0.01 | 1.844 | 0.618 | 63.92 | 13.0 |
| 10.3 | 3.05 | 2.82 | 2.70 | 0.01 | -0.01 | 0.05 | 2.04 | 2.46 | 2.66 | -0.06 | -0.01 | 0.07 | 1.813 | 0.658 | 68.70 | 13.2 |
| 10.4 | 3.14 | 2.59 | 2.49 | 0.04 | -0.10 | -0.08 | 1.95 | 2.32 | 2.56 | -0.05 | 0.06 | 0.05 | 1.775 | 0.641 | 67.61 | 12.7 |
| 10.5 | 3.28 | 2.65 | 2.75 | -0.02 | -0.16 | -0.06 | 2.15 | 2.19 | 2.57 | -0.05 | -0.10 | 0.04 | 1.816 | 0.634 | 67.49 | 12.9 |
| 10.6 | 3.17 | 2.68 | 2.82 | -0.04 | -0.08 | -0.02 | 2.01 | 2.00 | 2.54 | -0.04 | -0.16 | 0.18 | 1.805 | 0.606 | 65.08 | 12.4 |
| 10.7 | 3.17 | 2.81 | 2.49 | -0.02 | 0.04 | -0.15 | 2.09 | 2.10 | 2.79 | -0.08 | -0.10 | 0.05 | 1.800 | 0.647 | 70.13 | 13.0 |
| 10.8 | 3.02 | 2.71 | 2.42 | 0.03 | 0.00 | -0.24 | 2.14 | 2.08 | 2.57 | -0.13 | -0.02 | 0.01 | 1.768 | 0.640 | 70.07 | 12.5 |
| 10.9 | 3.14 | 2.95 | 2.57 | 0.09 | -0.11 | -0.12 | 2.17 | 2.03 | 2.54 | -0.09 | 0.01 | -0.08 | 1.809 | 0.621 | 68.57 | 12.7 |
| 11.0 | 3.14 | 2.83 | 2.51 | 0.09 | -0.16 | -0.10 | 2.14 | 2.09 | 2.72 | -0.01 | -0.10 | -0.09 | 1.801 | 0.643 | 71.71 | 12.9 |
| 11.1 | 3.26 | 3.10 | 2.63 | 0.03 | -0.04 | -0.04 | 2.22 | 2.21 | 2.71 | 0.02 | -0.15 | -0.15 | 1.847 | 0.644 | 72.47 | 13.4 |
| 11.2 | 3.20 | 2.77 | 2.20 | 0.07 | -0.01 | -0.04 | 2.24 | 2.32 | 2.88 | -0.02 | -0.20 | -0.02 | 1.790 | 0.692 | 78.54 | 13.6 |
| 11.3 | 3.32 | 2.87 | 2.35 | 0.04 | 0.00 | -0.10 | 2.34 | 2.12 | 2.65 | 0.02 | -0.15 | -0.15 | 1.810 | 0.655 | 75.04 | 13.2 |
| 11.4 | 3.16 | 3.00 | 2.16 | 0.03 | 0.02 | 0.01 | 2.56 | 2.11 | 2.81 | -0.04 | -0.18 | -0.07 | 1.804 | 0.691 | 79.82 | 13.7 |
| 11.5 | 3.01 | 3.14 | 2.14 | 0.01 | 0.05 | 0.00 | 2.59 | 2.31 | 2.75 | 0.09 | -0.08 | -0.03 | 1.807 | 0.706 | 82.33 | 14.0 |
| 11.6 | 2.95 | 3.13 | 1.92 | -0.02 | 0.15 | -0.08 | 2.47 | 2.47 | 2.57 | -0.01 | -0.07 | 0.00 | 1.778 | 0.704 | 82.72 | 13.7 |
| 11.7 | 3.06 | 3.17 | 2.02 | 0.00 | 0.02 | -0.04 | 2.56 | 2.63 | 2.59 | -0.04 | -0.04 | -0.04 | 1.807 | 0.717 | 85.05 | 14.1 |
| 11.8 | 3.23 | 3.13 | 2.20 | 0.07 | 0.03 | -0.15 | 2.51 | 2.51 | 2.38 | 0.00 | -0.04 | -0.08 | 1.819 | 0.678 | 81.03 | 13.6 |
| 11.9 | 3.12 | 3.02 | 2.09 | 0.04 | -0.05 | -0.03 | 2.74 | 2.79 | 2.60 | 0.05 | -0.04 | -0.12 | 1.817 | 0.746 | 90.02 | 14.5 |
| 12.0 | 2.99 | 2.91 | 1.90 | 0.00 | 0.07 | 0.01 | 3.02 | 2.83 | 2.55 | 0.06 | -0.09 | -0.09 | 1.792 | 0.782 | 95.07 | 14.8 |
| 12.1 | 2.81 | 2.97 | 2.09 | -0.04 | 0.06 | 0.08 | 2.77 | 2.82 | 2.43 | 0.03 | -0.06 | -0.07 | 1.785 | 0.749 | 91.89 | 14.2 |
| 12.2 | 2.76 | 2.87 | 2.01 | 0.02 | -0.07 | 0.07 | 2.98 | 3.04 | 2.42 | 0.09 | 0.03 | -0.06 | 1.780 | 0.790 | 97.65 | 14.8 |
| 12.3 | 2.74 | 2.74 | 2.04 | -0.03 | -0.08 | 0.08 | 2.72 | 3.00 | 2.40 | 0.02 | -0.15 | 0.00 | 1.759 | 0.769 | 95.84 | 14.2 |
| 12.4 | 2.79 | 2.56 | 1.95 | -0.04 | 0.06 | -0.02 | 2.92 | 2.99 | 2.40 | -0.04 | -0.22 | 0.09 | 1.749 | 0.791 | 99.42 | 14.5 |
| 12.5 | 2.70 | 2.54 | 1.95 | -0.05 | 0.15 | -0.02 | 3.09 | 2.99 | 2.41 | -0.10 | -0.10 | 0.02 | 1.747 | 0.810 | 102.65 | 14.8 |
| 12.6 | 2.46 | 2.55 | 1.96 | 0.09 | 0.03 | -0.02 | 3.02 | 3.18 | 2.40 | -0.07 | -0.01 | -0.01 | 1.734 | 0.827 | 105.66 | 15.0 |
| 12.7 | 2.48 | 2.48 | 2.02 | -0.04 | -0.03 | -0.04 | 2.90 | 3.13 | 2.39 | -0.05 | -0.09 | -0.09 | 1.727 | 0.812 | 104.57 | 14.6 |
| 12.8 | 2.62 | 2.52 | 2.10 | 0.09 | 0.05 | -0.03 | 2.72 | 3.17 | 2.28 | -0.10 | -0.11 | -0.03 | 1.740 | 0.783 | 101.62 | 14.3 |
| 12.9 | 2.51 | 2.13 | 2.01 | 0.07 | 0.18 | 0.03 | 3.11 | 3.09 | 2.42 | -0.05 | -0.13 | -0.02 | 1.709 | 0.840 | 109.84 | 15.0 |
| 13.0 | 2.12 | 2.21 | 1.95 | 0.16 | 0.11 | -0.07 | 3.22 | 2.97 | 2.55 | 0.09 | 0.00 | -0.01 | 1.685 | 0.864 | 113.80 | 15.2 |
| 13.1 | 2.31 | 2.34 | 1.91 | 0.06 | 0.06 | -0.05 | 2.97 | 3.07 | 2.46 | 0.05 | -0.04 | -0.07 | 1.698 | 0.834 | 110.73 | 14.8 |
| 13.2 | 2.32 | 2.36 | 1.97 | 0.10 | 0.11 | 0.04 | 3.18 | 3.38 | 2.43 | 0.12 | -0.03 | -0.02 | 1.723 | 0.870 | 116.35 | 15.6 |
| 13.3 | 2.28 | 2.23 | 1.99 | 0.10 | 0.12 | -0.09 | 3.00 | 3.27 | 2.49 | 0.24 | 0.03 | 0.00 | 1.704 | 0.858 | 115.61 | 15.2 |
| 13.4 | 2.15 | 1.96 | 1.85 | -0.15 | 0.07 | -0.04 | 3.06 | 3.27 | 2.39 | 0.15 | -0.03 | 0.07 | 1.659 | 0.876 | 118.98 | 15.3 |
| 13.5 | 2.11 | 1.90 | 1.99 | -0.14 | 0.09 | -0.06 | 3.15 | 3.41 | 2.43 | 0.10 | 0.05 | 0.00 | 1.674 | 0.895 | 122.52 | 15.8 |
| 13.6 | 1.97 | 1.79 | 1.85 | -0.20 | 0.06 | -0.06 | 3.36 | 3.33 | 2.59 | 0.01 | 0.04 | -0.01 | 1.656 | 0.934 | 128.77 | 16.4 |
| 13.7 | 1.94 | 1.87 | 1.87 | 0.00 | 0.00 | -0.10 | 3.10 | 3.32 | 2.52 | -0.08 | 0.04 | -0.07 | 1.647 | 0.905 | 125.72 | 15.8 |
| 14.0 | 1.84 | 1.67 | 1.91 | 0.04 | 0.00 | 0.03 | 3.19 | 3.45 | 2.45 | -0.06 | 0.09 | -0.14 | 1.634 | 0.928 | 131.67 | 16.2 |
| 14.5 | 1.39 | 1.33 | 1.70 | -0.05 | 0.06 | 0.13 | 3.07 | 3.03 | 2.67 | 0.04 | 0.01 | -0.01 | 1.541 | 0.948 | 139.38 | 16.3 |
| 15.0 | 1.15 | 0.83 | 1.50 | -0.02 | 0.03 | 0.14 | 2.94 | 3.02 | 2.59 | 0.08 | 0.04 | -0.01 | 1.455 | 0.979 | 148.79 | 16.8 |
| 15.5 | 1.24 | 0.92 | 1.52 | -0.09 | 0.03 | 0.08 | 2.81 | 2.47 | 2.60 | 0.13 | 0.06 | 0.03 | 1.436 | 0.914 | 143.59 | 15.2 |
| 16.0 | 1.07 | 1.12 | 1.40 | -0.20 | 0.07 | 0.03 | 2.88 | 2.63 | 3.08 | -0.02 | -0.01 | 0.01 | 1.467 | 0.975 | 158.18 | 16.7 |
| 16.5 | 0.90 | 0.88 | 1.07 | -0.08 | 0.13 | 0.00 | 2.73 | 2.73 | 2.96 | -0.06 | 0.05 | 0.04 | 1.399 | 1.003 | 167.73 | 17.3 |
| 17.0 | 0.62 | 0.59 | 0.78 | 0.05 | 0.05 | 0.01 | 2.75 | 2.77 | 2.99 | 0.01 | 0.11 | 0.00 | 1.337 | 1.061 | 182.81 | 18.8 |
| 17.5 | 0.64 | 0.51 | 0.51 | -0.01 | -0.06 | 0.00 | 2.69 | 2.55 | 2.96 | 0.01 | 0.06 | 0.04 | 1.293 | 1.058 | 187.59 | 18.9 |
| 18.0 | 0.42 | 0.28 | 0.33 | -0.06 | -0.01 | -0.02 | 2.57 | 2.50 | 2.76 | -0.04 | -0.01 | -0.10 | 1.220 | 1.069 | 195.09 | 19.6 |
| 18.5 | 0.10 | 0.12 | -0.11 | -0.03 | -0.03 | -0.06 | 2.50 | 2.46 | 2.65 | -0.09 | -0.07 | 0.06 | 1.134 | 1.119 | 209.76 | 21.9 |
| 19.0 | -0.12 | 0.00 | -0.22 | -0.04 | 0.03 | 0.00 | 2.45 | 2.39 | 2.31 | 0.01 | -0.02 | -0.02 | 1.066 | 1.119 | 215.43 | 22.8 |
| 19.5 | -0.15 | -0.26 | -0.18 | 0.01 | 0.00 | -0.03 | 2.09 | 2.20 | 2.07 | -0.06 | -0.01 | 0.05 | 0.983 | 1.078 | 213.10 | 22.8 |
| 20.0 | -0.27 | -0.38 | -0.28 | -0.04 | -0.02 | -0.03 | 1.95 | 2.00 | 1.84 | -0.06 | 0.00 | -0.02 | 0.907 | 1.064 | 215.62 | 23.9 |
| 20.5 | -0.25 | -0.38 | -0.38 | -0.03 | 0.01 | 0.01 | 1.82 | 1.76 | 1.83 | 0.01 | 0.02 | -0.04 | 0.865 | 1.043 | 216.63 | 24.2 |
| 21.0 | -0.34 | -0.48 | -0.47 | 0.02 | 0.03 | 0.05 | 1.67 | 1.61 | 1.57 | 0.03 | 0.01 | -0.02 | 0.789 | 1.026 | 218.37 | 25.8 |
| 21.5 | -0.42 | -0.41 | -0.38 | 0.00 | -0.05 | -0.01 | 1.43 | 1.44 | 1.38 | 0.01 | 0.04 | -0.03 | 0.730 | 0.968 | 211.01 | 25.7 |
| 22.0 | -0.41 | -0.44 | -0.39 | -0.01 | -0.02 | 0.00 | 1.21 | 1.20 | 1.16 | -0.03 | -0.03 | 0.00 | 0.650 | 0.915 | 204.11 | 27.0 |
| 22.5 | -0.37 | -0.35 | -0.38 | 0.02 | 0.04 | 0.03 | 1.16 | 1.09 | 1.09 | -0.02 | -0.05 | 0.02 | 0.635 | 0.876 | 199.80 | 26.2 |
| 23.0 | -0.28 | -0.26 | -0.24 | 0.03 | 0.04 | 0.00 | 1.01 | 1.00 | 0.93 | -0.03 | 0.01 | -0.01 | 0.614 | 0.798 | 186.02 | 24.2 |
| 23.5 | -0.30 | -0.26 | -0.23 | 0.01 | -0.02 | 0.00 | 0.94 | 0.86 | 0.85 | -0.04 | 0.02 | -0.01 | 0.574 | 0.767 | 182.79 | 25.1 |
| 24.0 | -0.18 | -0.24 | -0.15 | 0.04 | 0.01 | 0.01 | 0.83 | 0.80 | 0.76 | -0.01 | -0.02 | 0.00 | 0.560 | 0.711 | 172.84 | 23.7 |
| 24.5 | -0.17 | -0.16 | -0.08 | 0.01 | -0.01 | 0.01 | 0.85 | 0.74 | 0.78 | 0.03 | 0.02 | -0.02 | 0.577 | 0.685 | 170.07 | 22.0 |
| 25.0 | -0.14 | -0.12 | -0.07 | -0.01 | -0.01 | 0.03 | 0.72 | 0.69 | 0.73 | 0.01 | 0.01 | -0.02 | 0.553 | 0.645 | 163.55 | 21.8 |

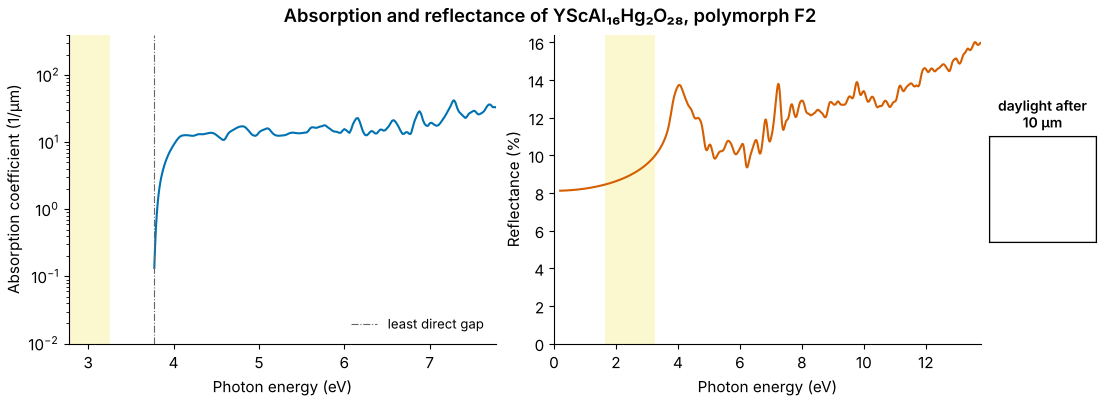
The absorption coefficient of the mean permittivity (left), and the reflectance face on as a mean over polarisations, smoothed by 0.05 eV (middle), moved up by 0.87 eV to HSE06's gap. Yellow marks the visible range. The square is the colour of daylight after 10 µm of the crystal, with no loss to reflection.

Daylight that has passed 10 µm of the crystal has the CIELAB coordinates L* 100, a* 0, b* 0, which is colourless. With no shift it has L* 100, a* -4, b* 6, which is pale yellow-green. Daylight and the eye are the CIE's standards, D65 and the observer of 1931. Excitons, which are left out, absorb below the gap, and so could colour it.

These are the most prominent peaks of the mean ε₂ between bands below 14 eV, after smoothing by 0.1 eV. The shares are those of the transitions within 0.25 eV of each, by the shells on which they start and end.

| Energy (eV) | ε₂ | Largest shares |
| --- | --- | --- |
| 4.76 | 1.22 | O p → Hg s 24%, O p → O p 22% and O p → Sc d 11% |

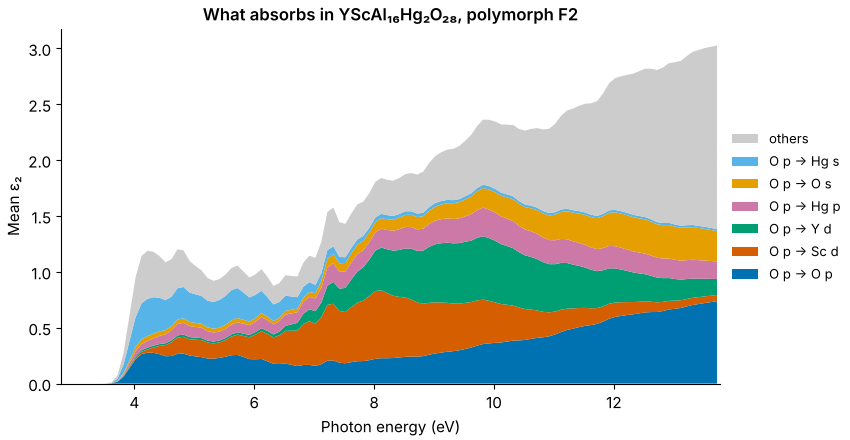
The mean ε₂, moved up by 0.87 eV to HSE06's gap, smoothed by 0.1 eV and split by the shells on which its transitions start and end. The shares are those at the coarser mesh's points, by the states' weights in the atoms' spheres.

#### Energy loss and films

A fast electron loses energy in proportion to −Im(1/ε), which peaks at a plasmon, where ε₁ passes through zero. A peak at which ε₁ stays far from zero comes from transitions between bands, and the main plasmon can lie above the range shown. Local fields, which are left out, move such peaks, and transitions above 30 eV count here only by their static part. The curve is highest near the end of its range, and isn't reliable there, since local fields can damp such a rise strongly and the calculated bands are running out.

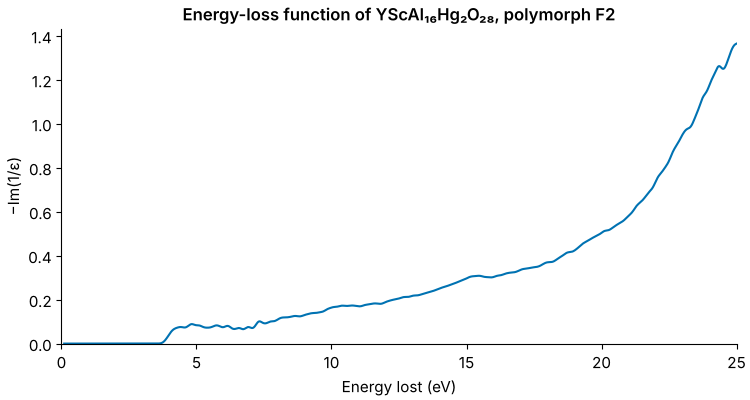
The loss function of the mean permittivity, as fast electrons would see it at small angles, moved up by 0.87 eV to HSE06's gap, smoothed by 0.1 eV.

A free-standing film of thickness d passes the share |(1 − r²) e^(iδ) / (1 − r² e^(2iδ))|² of the light, with r = (√ε − 1)/(√ε + 1) and δ = 2π √ε d/λ. The table gives it in %, for the mean permittivity.

| Wavelength (nm) | 50 nm | 200 nm | 1000 nm |
| --- | --- | --- | --- |
| 193 | 41.4 | 3.8 | 0.0 |
| 248 | 42.9 | 5.1 | 0.0 |
| 355 | 65.9 | 82.4 | 95.9 |
| 405 | 68.0 | 93.9 | 70.2 |
| 486 | 72.4 | 69.8 | 74.6 |
| 589 | 77.6 | 82.9 | 83.8 |
| 656 | 80.5 | 95.1 | 72.0 |
| 1064 | 90.7 | 78.1 | 73.7 |
| 1550 | 95.3 | 72.2 | 77.9 |
| 2500 | 98.1 | 80.7 | 72.8 |

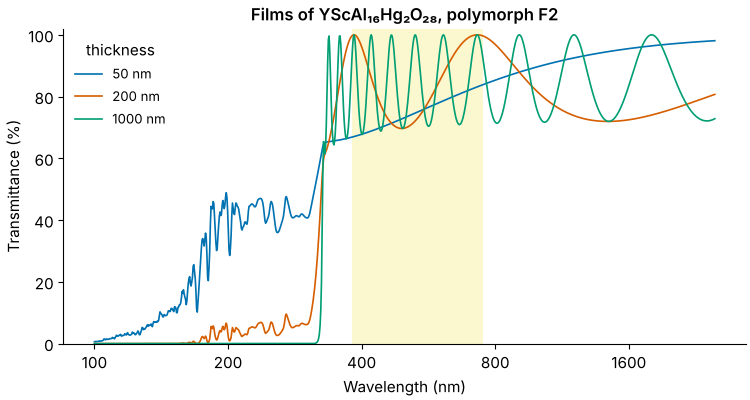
The transmittance of free-standing films of fine grains, with their interference fringes, moved up by 0.87 eV to HSE06's gap. Yellow marks the visible range.

#### Refractive index

Under the gap the principal indices are the roots of the tensor's eigenvalues, and the birefringence is the greatest less the least. The lattice's part, which lowers the index in the infrared, is left out.

| Wavelength (nm) | Least | Middle | Greatest | Mean | Birefringence |
| --- | --- | --- | --- | --- | --- |
| 355 | 1.839 | 1.869 | 2.180 | 1.963 | 0.341 |
| 405 | 1.813 | 1.835 | 2.051 | 1.900 | 0.239 |
| 486 | 1.790 | 1.809 | 1.977 | 1.859 | 0.187 |
| 589 | 1.775 | 1.793 | 1.939 | 1.836 | 0.163 |
| 656 | 1.770 | 1.787 | 1.925 | 1.827 | 0.155 |
| 1064 | 1.756 | 1.772 | 1.894 | 1.807 | 0.138 |
| 1550 | 1.752 | 1.768 | 1.885 | 1.802 | 0.133 |
| 2500 | 1.750 | 1.765 | 1.881 | 1.798 | 0.131 |
| 5000 | 1.749 | 1.764 | 1.878 | 1.797 | 0.130 |

The Abbe number is (n₅₈₉ − 1)/(n₄₈₆ − n₆₅₆) = 0.8356/0.03158 = 26. Infrared phonons and excitons, which are missing, would both lower it.

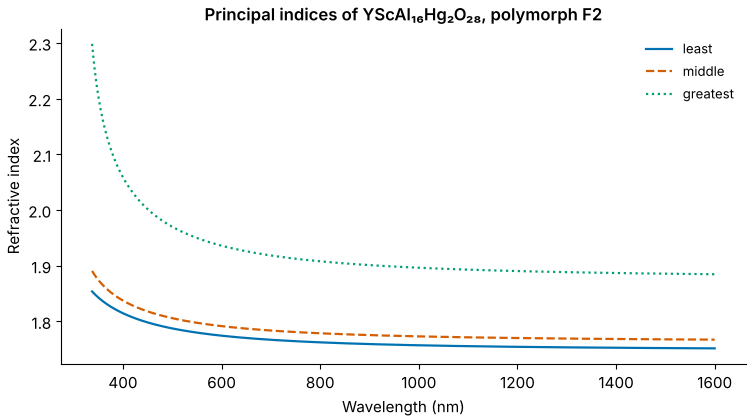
The three principal refractive indices where the crystal doesn't absorb by direct transitions, moved up by 0.87 eV to HSE06's gap. The lattice's part is left out.

Up to 2.83 eV the mean permittivity fits Sellmeier's form n² = 2.4464 + 0.7847 λ²/(λ² − 0.05378), with λ in µm, and misses by 3.1e-04 as a root mean square. From it come the group index, n − λ dn/dλ, and the dispersion of the group velocity, λ³/(2πc²) d²n/dλ². The lattice's part, which turns the dispersion negative in the infrared, is left out.

| Wavelength (nm) | Index | Group index | Dispersion (fs²/mm) |
| --- | --- | --- | --- |
| 486 | 1.861 | 2.022 | 567 |
| 589 | 1.837 | 1.930 | 356 |
| 656 | 1.828 | 1.898 | 288 |
| 1064 | 1.808 | 1.831 | 136 |
| 1550 | 1.803 | 1.813 | 86 |
| 2500 | 1.799 | 1.803 | 51 |

#### Excitons

The band structure's run gave the edges' curvatures along x, y and z, as inverse masses in units of the free electron's: 0.105, 0.199, 0.247 for holes and 0.572, 1.496, 0.058 for electrons. Their means are 0.184 and 0.709, so the reduced mass is μ = 1/(0.184 + 0.709) = 1.121. With the electronic permittivity ε = 3.23, the hydrogen model binds an exciton by 13.606 eV × μ/ε² = 1461 meV, at a radius of 0.529 Å × ε/μ = 1.5 Å. That radius is under 8 Å, the least at which the model is trusted here, so the number only says that the exciton is tightly bound.

#### As a solar absorber

A film of thickness d with a mirror behind it absorbs the share 1 − exp(−2αd) of each energy in the standard spectrum AM1.5G (ASTM G173, 1000 W/m²), which gives its short-circuit current J. Its dark current is taken as the emission of a perfect absorber with its gap of 3.7705 eV, without spin–orbit coupling, at 300 K: J₀ = 2πq (kT)³ (x² + 2x + 2) exp(−x)/(h³c²) = 2.69e-57 mA/cm², with q the electron's charge and x the gap over kT. So a weak edge lowers the current, and isn't allowed to raise the open-circuit voltage, V = kT ln(J/J₀ + 1)/q. The efficiency is the greatest power on the diode's curve, J × V × the fill factor, over the sunlight's. All the sunlight above the gap would give 0.1 mA/cm² and 0.3%, which is Shockley and Queisser's limit. Defects, reflection and transport are left out.

| Thickness (nm) | J (mA/cm²) | Share of the light above the gap (%) | V (V) | Fill factor | Efficiency (%) |
| --- | --- | --- | --- | --- | --- |
| 50 | 0.03 | 25 | 3.274 | 0.954 | 0.1 |
| 100 | 0.04 | 40 | 3.286 | 0.954 | 0.1 |
| 200 | 0.06 | 56 | 3.295 | 0.954 | 0.2 |
| 500 | 0.08 | 75 | 3.302 | 0.955 | 0.3 |
| 1000 | 0.09 | 84 | 3.306 | 0.955 | 0.3 |
| 2000 | 0.10 | 91 | 3.307 | 0.955 | 0.3 |
| 5000 | 0.10 | 95 | 3.309 | 0.955 | 0.3 |

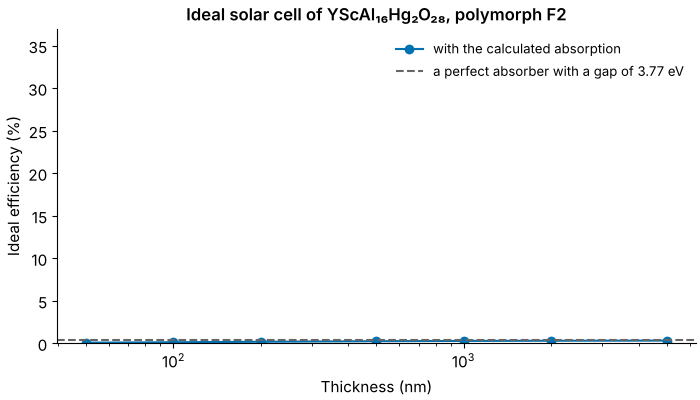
An ideal solar cell's efficiency against the film's thickness, with two passes of the light and a perfect absorber's dark current.

#### Error bars

Each value was found again from the coarser mesh's spectrum, and with the gap raised by its own error bar. Its error bar is the root of the sum of the two changes' squares. That covers the sampling of the Brillouin zone alone. The last column has each value with r²SCAN+rVV10's own gap, and so shows how much it hangs on the functional. Neither covers excitons, local fields or the lattice's motion.

|  | Finer mesh | Coarser mesh | Gap raised by its error bar | ± | With no shift |
| --- | --- | --- | --- | --- | --- |
| Mean electronic permittivity after the shift | 3.231 | 3.230 | 3.221 | 0.010 | 3.447 |
| Least principal permittivity | 3.056 | 3.056 | 3.048 | 0.008 | 3.232 |
| Greatest principal permittivity | 3.526 | 3.522 | 3.513 | 0.013 | 3.815 |
| Mean index at 589 nm | 1.8356 | 1.8351 | 1.8321 | 0.0036 | 1.9234 |
| Birefringence at 589 nm without local fields | 0.1633 | 0.1614 | 0.1610 | 0.0029 | 0.2341 |
| Abbe number | 26.5 | 26.8 | 27.1 | 0.8 | 13.0 |
| Energy at which absorption first reaches 1 per µm (eV) | 3.808 | 3.961 | 3.852 | 0.159 | 2.946 |
| Absorption 0.5 eV above the least direct gap (1/µm) | 12.99 | 10.04 | 13.14 | 2.96 | 10.23 |
| Absorption 1 eV above the least direct gap (1/µm) | 17.04 | 21.65 | 17.24 | 4.61 | 13.79 |
| Ideal solar efficiency of a 500 nm film (%) | 0.25 | 0.04 | 0.17 | 0.23 | 5.23 |
| Ideal solar efficiency of a 2 µm film (%) | 0.31 | 0.05 | 0.20 | 0.28 | 5.62 |
| Solar limit of a perfect absorber with the same gap (%) | 0.34 | 0.34 | 0.23 | 0.12 | 5.85 |
| Reflectance at 589 nm (%) | 8.69 | 8.68 | 8.64 | 0.05 | 9.98 |

The error bar of HSE06's gaps is the 0.0446 eV between its two meshes, and covers the mesh alone.

#### Limits

The shift rests on HSE06. Another hybrid can give another gap, which the error bars don't cover.

The exciton's radius is too small for the hydrogen model, so its binding is only a rough size.

Local fields differ between the axes, so they can change the birefringence by far more than its error bar here. A self-consistent response to a field includes them, and this spectrum doesn't.



Further known sources of error: the limited number of empty bands.

## The gap against temperature of YScAl16Hg2O28 in polymorph F2

Structure: F2-1 (P1), 48 atoms, which stands for 99% of the polymorph's weight at 300 K; these results are for that ordering alone

Atoms move even at 0 K, and that moves the band edges. The shift is found here by freezing the motion. In a supercell every phonon is given its root mean square amplitude at a temperature, with a random sign, and DFT gives the levels of that one arrangement. Each pattern of signs is calculated forward and reversed, which cancels every term that is odd in the displacements, and several patterns show how much is left of the cross terms between modes. The same signs serve at every temperature. Freezing the atoms is sound between levels that lie far more than a phonon's energy apart, and is rough for closer ones.

The levels are from VASP with r²SCAN+rVV10 at a cutoff of 500 eV. The density is summed at the one wave vector (¼, ¼, ¼) of the supercell, which can split degenerate levels a little, and the wave vectors of the band edges are added with no weight. The weighted point alone sets the Fermi level, so the occupations that VASP prints at the others mean nothing, and the edges are found by counting bands. Only differences from the same supercell at rest are used. A single edge's shift is measured from the cell's mean electrostatic potential, and only the gap's is free of that reference.

### The supercells and their phonons

A displaced supercell samples only the phonons whose waves fit it, so it should be wide in every direction. Among the multiples of the cell of its size, the roundest was taken, and a smaller one to show how much the size matters.

| Supercell | Atoms | Rows, in the cell's vectors | Lengths (Å) | Volume (Å³) |
| --- | --- | --- | --- | --- |
| Main | 144 | 1 −1 0; 1 1 1; −1 0 1 | 10.98, 12.34, 12.66 | 1502 |
| Small | 48 | 1 0 0; 0 1 0; 0 0 1 | 7.20, 7.41, 9.61 | 501 |

The phonons come from PET-MAD, a potential learned from r²SCAN, which is the one meant here unless another is named, by displacements of 0.02 Å at DFT's lattice. Its atoms were first relaxed, and moved by at most 0.121 Å. The modes are then laid on DFT's own positions. All of that took 126 s of wall time on 16 virtual x86-64 CPUs (AMD EPYC), loading included. The main supercell has 429 modes besides the translations, all real. Their frequencies in THz are:

```
0.85 0.85 1.05 1.48 1.48 1.61 1.64 1.64 1.78 1.78 1.86 1.99 2.07 2.07 2.53 2.88
3.04 3.04 3.41 3.41 3.45 3.66 3.66 3.85 4.10 4.10 4.13 4.20 4.20 4.41 4.41 4.57
4.76 4.76 4.98 4.98 5.04 5.09 5.20 5.20 5.29 5.33 5.33 5.47 5.53 5.53 5.73 5.73
5.80 5.80 5.94 5.97 5.97 5.99 6.06 6.06 6.27 6.27 6.41 6.43 6.43 6.54 6.58 6.58
6.67 6.67 6.75 6.88 6.88 6.95 7.05 7.15 7.15 7.21 7.23 7.23 7.32 7.38 7.38 7.47
7.51 7.51 7.61 7.67 7.67 7.78 7.78 7.80 7.91 7.91 7.94 8.12 8.17 8.18 8.18 8.26
8.29 8.29 8.37 8.44 8.44 8.44 8.53 8.59 8.59 8.70 8.72 8.72 8.86 8.89 8.89 8.98
8.98 8.99 9.10 9.10 9.23 9.26 9.26 9.40 9.41 9.41 9.44 9.52 9.58 9.58 9.68 9.68
9.71 9.79 9.79 9.79 9.88 9.88 9.93 10.07 10.07 10.10 10.14 10.19 10.22 10.22 10.27 10.27
10.39 10.39 10.45 10.49 10.49 10.56 10.63 10.66 10.66 10.81 10.81 10.83 10.94 10.94 10.99 11.12
11.12 11.14 11.15 11.15 11.32 11.32 11.34 11.40 11.43 11.45 11.45 11.52 11.52 11.65 11.67 11.67
11.78 11.78 11.79 11.91 11.91 11.94 12.08 12.10 12.10 12.15 12.23 12.23 12.33 12.42 12.42 12.42
12.54 12.55 12.55 12.61 12.61 12.74 12.84 12.84 12.84 12.86 12.93 12.93 13.08 13.08 13.21 13.27
13.30 13.30 13.40 13.45 13.45 13.46 13.53 13.58 13.58 13.63 13.63 13.67 13.71 13.71 13.83 13.93
13.93 13.94 13.97 14.08 14.08 14.16 14.16 14.16 14.37 14.37 14.39 14.41 14.41 14.48 14.53 14.53
14.58 14.58 14.62 14.73 14.81 14.81 14.85 14.93 15.03 15.03 15.10 15.21 15.21 15.28 15.28 15.39
15.39 15.40 15.62 15.63 15.63 15.64 15.73 15.73 15.80 15.92 15.97 15.97 16.00 16.04 16.14 16.14
16.21 16.21 16.29 16.31 16.31 16.34 16.34 16.38 16.49 16.57 16.57 16.74 16.74 16.86 16.86 16.89
16.92 17.03 17.10 17.10 17.20 17.29 17.30 17.30 17.38 17.38 17.49 17.49 17.56 17.68 17.71 17.71
17.77 17.77 17.83 18.05 18.05 18.06 18.17 18.21 18.25 18.25 18.40 18.40 18.46 18.46 18.47 18.80
18.80 18.85 18.97 19.00 19.00 19.08 19.08 19.19 19.19 19.28 19.40 19.47 19.47 19.64 19.64 19.65
19.77 19.82 19.92 19.92 19.93 19.95 19.95 20.12 20.12 20.15 20.15 20.18 20.37 20.37 20.52 20.59
20.59 20.71 20.83 20.83 20.89 20.99 21.00 21.00 21.16 21.16 21.25 21.31 21.45 21.45 21.57 21.64
21.64 21.72 21.75 21.75 21.87 21.91 21.92 21.92 22.10 22.10 22.19 22.26 22.26 22.33 22.48 22.48
22.48 22.76 22.76 22.79 22.88 22.88 22.95 23.09 23.11 23.11 23.33 23.33 23.36 23.57 23.57 23.65
23.83 23.84 23.84 23.95 23.95 24.06 24.31 24.31 24.58 24.58 24.60 24.81 24.85 24.85 25.08 25.40
25.42 25.42 25.63 25.65 25.65 26.07 26.25 26.25 26.59 26.59 27.52 27.73 27.73
```

A mode of angular frequency ω has the mean square amplitude σ² = (ħ/2ω) coth(ħω/2kT), in coordinates weighted by the square root of the mass. Summed over the modes, that gives each element's root mean square displacement along one axis, in pm:

| T (K) | O | Al | Sc | Y | Hg |
| --- | --- | --- | --- | --- | --- |
| 0 | 5.1 | 4.2 | 4.0 | 3.7 | 3.7 |
| 75 | 5.2 | 4.3 | 4.2 | 4.1 | 5.8 |
| 150 | 5.5 | 4.8 | 4.9 | 5.1 | 8.0 |
| 300 | 6.6 | 5.9 | 6.4 | 7.0 | 11.2 |
| 600 | 8.7 | 7.8 | 8.8 | 9.7 | 15.8 |

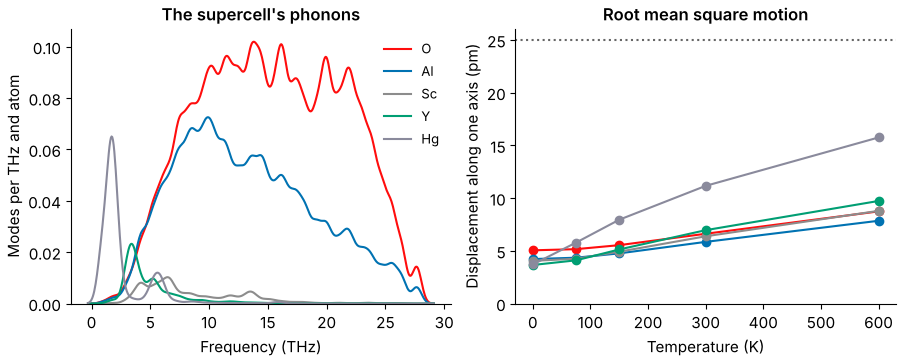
The phonons from which the supercell of 144 atoms is displaced, divided among the elements by their shares of each mode's kinetic energy (left), and each element's harmonic motion (right). Temperatures at which any element passes the dotted line aren't used.

Harmonic motion is taken as a guide only up to 25 pm, and the supercells are displaced as at 0, 300 and 600 K.

### The main supercell, of 144 atoms

At rest its 834 electrons fill 417 bands. VASP's settings, its cycles and its levels round the gap were:

```
ENCUT = 500
EDIFF = 4.32e-05
NBANDS = 547
ISMEAR = 0
SIGMA = 0.02
METAGGA = R2SCAN
LUSE_VDW = True
BPARAM = 11.95
CPARAM = 0.0093
ISYM = -1
```

```
       N       E                     dE             d eps       ncg     rms          rms(c)
DAV:   1    -0.165212151837E+04   -0.16521E+04   -0.31056E+01  3045   0.153E+01    0.967E+00
DAV:   2    -0.165197731338E+04    0.14420E+00   -0.22422E+00  4110   0.497E+00    0.889E+00
DAV:   3    -0.165192716462E+04    0.50149E-01   -0.46465E-01  4005   0.172E+00    0.461E+00
DAV:   4    -0.165192612530E+04    0.10393E-02   -0.12069E-01  4110   0.107E+00    0.153E+00
DAV:   5    -0.165192012591E+04    0.59994E-02   -0.28005E-02  3825   0.414E-01    0.428E-01
DAV:   6    -0.165192035557E+04   -0.22966E-03   -0.27649E-03  3570   0.173E-01    0.368E-01
DAV:   7    -0.165192028879E+04    0.66783E-04   -0.55463E-04  3435   0.706E-02    0.606E-02
DAV:   8    -0.165192026585E+04    0.22945E-04   -0.42150E-05  1725   0.375E-02    0.337E-02
DAV:   9    -0.165192026470E+04    0.11468E-05   -0.40551E-05  1815   0.305E-02    0.117E-02
DAV:  10    -0.165192026159E+04    0.31081E-05   -0.30226E-05  1620   0.351E-02    0.385E-03
DAV:  11    -0.165192025934E+04    0.22529E-05   -0.12916E-05  1545   0.202E-02    0.234E-03
DAV:  12    -0.165192025766E+04    0.16812E-05   -0.81459E-06  1560   0.167E-02
   1 F= -.16519203E+04 E0= -.16519203E+04  d E =-.473969-108
```

```
 k-point     2 :       0.3333    0.0000    0.3333
  band No.  band energies     occupation
    412       5.0779      2.00000
    413       5.0853      2.00000
    414       5.1773      2.00000
    415       5.4694      2.00000
    416       5.4827      2.00000
    417       5.5436      2.00000
    418       8.6362      0.00000
    419       8.8319      0.00000
    420       9.1300      0.00000
    421       9.3506      0.00000
    422       9.3553      0.00000
    423       9.7869      0.00000
 k-point     1 :       0.2500    0.2500    0.2500
  band No.  band energies     occupation
    412       5.1009      2.00000
    413       5.1057      2.00000
    414       5.1202      2.00000
    415       5.4974      2.00000
    416       5.4988      2.00000
    417       5.5128      2.00000
    418       8.5973      0.00000
    419       8.9937      0.00000
    420       9.0511      0.00000
    421       9.2463      0.00000
    422       9.5195      0.00000
    423       9.6820      0.00000
```

In the supercell's zone the valence edge lies at (0.333, 0, 0.333), and the conduction edge at (0.25, 0.25, 0.25). The gap at rest is 8.5973 − 5.5436 = 3.0537 eV, the energy is −1651.9203 eV, and the root mean square force 0.005 eV/Å.

Vibrations mix levels that are closer than a phonon's energy, which here reaches 115 meV. So each edge is followed as the mean of a group of levels, cut off at the widest spacing that starts within 100 meV of the edge and ends beyond 35 meV. That is the mean of 3 levels within 0.074 eV for the valence edge, at 5.4986 eV, and one level for the conduction edge, at 8.5973 eV. Their separation at rest is 3.0987 eV, and its change is taken as the gap's shift.

#### Main supercell at 0 K

Pattern 1, forward: 12 cycles, energy −1645.7454 eV, root mean square force 0.864 eV/Å.

```
 k-point     2 :       0.3333    0.0000    0.3333
  band No.  band energies     occupation
    412       5.1583      2.00000
    413       5.2312      2.00000
    414       5.3402      2.00000
    415       5.4426      2.00000
    416       5.5263      2.00000
    417       5.6330      2.00000
    418       8.5160      0.00000
    419       8.7545      0.00000
    420       9.0748      0.00000
    421       9.2298      0.00000
    422       9.4839      0.00000
    423       9.8898      0.00000
 k-point     1 :       0.2500    0.2500    0.2500
  band No.  band energies     occupation
    412       5.1812      2.00000
    413       5.2226      2.00000
    414       5.2941      2.00000
    415       5.4615      2.00000
    416       5.5376      2.00000
    417       5.6309      2.00000
    418       8.4847      0.00000
    419       8.8758      0.00000
    420       9.0290      0.00000
    421       9.1701      0.00000
    422       9.5761      0.00000
    423       9.8097      0.00000
```

Pattern 1, reversed: 12 cycles, energy −1645.4948 eV, root mean square force 0.937 eV/Å.

```
 k-point     2 :       0.3333    0.0000    0.3333
  band No.  band energies     occupation
    412       5.0254      2.00000
    413       5.0626      2.00000
    414       5.1292      2.00000
    415       5.4496      2.00000
    416       5.6925      2.00000
    417       5.7581      2.00000
    418       8.6702      0.00000
    419       8.8464      0.00000
    420       9.0886      0.00000
    421       9.3393      0.00000
    422       9.4356      0.00000
    423       9.7869      0.00000
 k-point     1 :       0.2500    0.2500    0.2500
  band No.  band energies     occupation
    412       5.0364      2.00000
    413       5.0832      2.00000
    414       5.1207      2.00000
    415       5.4500      2.00000
    416       5.6980      2.00000
    417       5.7574      2.00000
    418       8.6412      0.00000
    419       8.9101      0.00000
    420       9.1588      0.00000
    421       9.2575      0.00000
    422       9.4764      0.00000
    423       9.7244      0.00000
```

Pattern 2, forward: 12 cycles, energy −1645.7232 eV, root mean square force 0.848 eV/Å.

```
 k-point     2 :       0.3333    0.0000    0.3333
  band No.  band energies     occupation
    412       5.1089      2.00000
    413       5.2397      2.00000
    414       5.3397      2.00000
    415       5.5294      2.00000
    416       5.7014      2.00000
    417       5.7738      2.00000
    418       8.9026      0.00000
    419       9.1191      0.00000
    420       9.3263      0.00000
    421       9.4598      0.00000
    422       9.5381      0.00000
    423       9.8399      0.00000
 k-point     1 :       0.2500    0.2500    0.2500
  band No.  band energies     occupation
    412       5.1188      2.00000
    413       5.2498      2.00000
    414       5.3031      2.00000
    415       5.5421      2.00000
    416       5.7141      2.00000
    417       5.7638      2.00000
    418       8.8705      0.00000
    419       9.2511      0.00000
    420       9.3141      0.00000
    421       9.3984      0.00000
    422       9.5941      0.00000
    423       9.7584      0.00000
```

Pattern 2, reversed: 12 cycles, energy −1645.4702 eV, root mean square force 0.915 eV/Å.

```
 k-point     2 :       0.3333    0.0000    0.3333
  band No.  band energies     occupation
    412       5.0292      2.00000
    413       5.1003      2.00000
    414       5.1512      2.00000
    415       5.3312      2.00000
    416       5.3717      2.00000
    417       5.5081      2.00000
    418       8.3376      0.00000
    419       8.5550      0.00000
    420       8.8784      0.00000
    421       9.1970      0.00000
    422       9.2928      0.00000
    423       9.7455      0.00000
 k-point     1 :       0.2500    0.2500    0.2500
  band No.  band energies     occupation
    412       5.0429      2.00000
    413       5.0918      2.00000
    414       5.1348      2.00000
    415       5.3355      2.00000
    416       5.3847      2.00000
    417       5.5013      2.00000
    418       8.3043      0.00000
    419       8.6751      0.00000
    420       8.8187      0.00000
    421       9.1284      0.00000
    422       9.4509      0.00000
    423       9.6246      0.00000
```

Pattern 3, forward: 12 cycles, energy −1645.6500 eV, root mean square force 0.874 eV/Å.

```
 k-point     2 :       0.3333    0.0000    0.3333
  band No.  band energies     occupation
    412       5.0233      2.00000
    413       5.1127      2.00000
    414       5.1599      2.00000
    415       5.3889      2.00000
    416       5.4654      2.00000
    417       5.4777      2.00000
    418       8.6638      0.00000
    419       8.8659      0.00000
    420       9.1290      0.00000
    421       9.2316      0.00000
    422       9.3761      0.00000
    423       9.7045      0.00000
 k-point     1 :       0.2500    0.2500    0.2500
  band No.  band energies     occupation
    412       5.0073      2.00000
    413       5.1061      2.00000
    414       5.1658      2.00000
    415       5.4018      2.00000
    416       5.4563      2.00000
    417       5.4832      2.00000
    418       8.6342      0.00000
    419       9.0281      0.00000
    420       9.0726      0.00000
    421       9.1494      0.00000
    422       9.4800      0.00000
    423       9.6162      0.00000
```

Pattern 3, reversed: 12 cycles, energy −1645.6798 eV, root mean square force 0.862 eV/Å.

```
 k-point     2 :       0.3333    0.0000    0.3333
  band No.  band energies     occupation
    412       5.2024      2.00000
    413       5.2477      2.00000
    414       5.4063      2.00000
    415       5.5838      2.00000
    416       5.6445      2.00000
    417       5.7215      2.00000
    418       8.5902      0.00000
    419       8.7875      0.00000
    420       9.0919      0.00000
    421       9.3026      0.00000
    422       9.4701      0.00000
    423       9.8403      0.00000
 k-point     1 :       0.2500    0.2500    0.2500
  band No.  band energies     occupation
    412       5.2198      2.00000
    413       5.2576      2.00000
    414       5.3459      2.00000
    415       5.6243      2.00000
    416       5.6619      2.00000
    417       5.6924      2.00000
    418       8.5458      0.00000
    419       8.9415      0.00000
    420       9.0205      0.00000
    421       9.2589      0.00000
    422       9.5605      0.00000
    423       9.7530      0.00000
```

| Pattern | Separation, forward (eV) | Reversed (eV) | Their mean (eV) | Less that at rest (meV) | Valence edge's shift (meV) | Conduction edge's shift (meV) |
| --- | --- | --- | --- | --- | --- | --- |
| 1 | 2.9507 | 3.0078 | 2.9793 | −119.5 | +85.1 | −34.3 |
| 2 | 3.2023 | 2.9006 | 3.0515 | −47.3 | +37.4 | −9.9 |
| 3 | 3.1902 | 2.8959 | 3.0430 | −55.7 | +48.4 | −7.3 |

The mean shift of the gap is −74.1 meV, with a standard error of 22.8 meV over the 3 patterns.

#### Main supercell at 300 K

Pattern 1, forward: 12 cycles, energy −1643.7904 eV, root mean square force 0.947 eV/Å.

```
 k-point     2 :       0.3333    0.0000    0.3333
  band No.  band energies     occupation
    412       5.1173      2.00000
    413       5.2268      2.00000
    414       5.3944      2.00000
    415       5.4622      2.00000
    416       5.5157      2.00000
    417       5.7725      2.00000
    418       8.5169      0.00000
    419       8.6991      0.00000
    420       9.0382      0.00000
    421       9.2154      0.00000
    422       9.4993      0.00000
    423       9.9465      0.00000
 k-point     1 :       0.2500    0.2500    0.2500
  band No.  band energies     occupation
    412       5.1346      2.00000
    413       5.2095      2.00000
    414       5.3706      2.00000
    415       5.4784      2.00000
    416       5.5230      2.00000
    417       5.7735      2.00000
    418       8.4741      0.00000
    419       8.8198      0.00000
    420       9.0058      0.00000
    421       9.1617      0.00000
    422       9.5555      0.00000
    423       9.8983      0.00000
```

Pattern 1, reversed: 12 cycles, energy −1643.5940 eV, root mean square force 1.018 eV/Å.

```
 k-point     2 :       0.3333    0.0000    0.3333
  band No.  band energies     occupation
    412       5.0409      2.00000
    413       5.0561      2.00000
    414       5.1325      2.00000
    415       5.4042      2.00000
    416       5.8192      2.00000
    417       5.8672      2.00000
    418       8.6689      0.00000
    419       8.8062      0.00000
    420       9.0709      0.00000
    421       9.3819      0.00000
    422       9.5160      0.00000
    423       9.8279      0.00000
 k-point     1 :       0.2500    0.2500    0.2500
  band No.  band energies     occupation
    412       5.0550      2.00000
    413       5.0738      2.00000
    414       5.1442      2.00000
    415       5.4019      2.00000
    416       5.8210      2.00000
    417       5.8710      2.00000
    418       8.6478      0.00000
    419       8.8430      0.00000
    420       9.1295      0.00000
    421       9.3433      0.00000
    422       9.5445      0.00000
    423       9.7652      0.00000
```

Pattern 2, forward: 12 cycles, energy −1643.8303 eV, root mean square force 0.913 eV/Å.

```
 k-point     2 :       0.3333    0.0000    0.3333
  band No.  band energies     occupation
    412       5.1757      2.00000
    413       5.3086      2.00000
    414       5.3941      2.00000
    415       5.5350      2.00000
    416       5.7715      2.00000
    417       5.8892      2.00000
    418       8.9349      0.00000
    419       9.1471      0.00000
    420       9.3543      0.00000
    421       9.5365      0.00000
    422       9.5900      0.00000
    423       9.8801      0.00000
 k-point     1 :       0.2500    0.2500    0.2500
  band No.  band energies     occupation
    412       5.1840      2.00000
    413       5.3135      2.00000
    414       5.3691      2.00000
    415       5.5444      2.00000
    416       5.7811      2.00000
    417       5.8833      2.00000
    418       8.8972      0.00000
    419       9.3035      0.00000
    420       9.3367      0.00000
    421       9.4567      0.00000
    422       9.6393      0.00000
    423       9.8139      0.00000
```

Pattern 2, reversed: 12 cycles, energy −1643.5570 eV, root mean square force 0.986 eV/Å.

```
 k-point     2 :       0.3333    0.0000    0.3333
  band No.  band energies     occupation
    412       5.0595      2.00000
    413       5.1348      2.00000
    414       5.1645      2.00000
    415       5.3252      2.00000
    416       5.3736      2.00000
    417       5.5488      2.00000
    418       8.3171      0.00000
    419       8.5293      0.00000
    420       8.7817      0.00000
    421       9.2086      0.00000
    422       9.3101      0.00000
    423       9.7356      0.00000
 k-point     1 :       0.2500    0.2500    0.2500
  band No.  band energies     occupation
    412       5.0713      2.00000
    413       5.1185      2.00000
    414       5.1597      2.00000
    415       5.3342      2.00000
    416       5.3819      2.00000
    417       5.5438      2.00000
    418       8.2915      0.00000
    419       8.5988      0.00000
    420       8.7694      0.00000
    421       9.1538      0.00000
    422       9.4409      0.00000
    423       9.6204      0.00000
```

Pattern 3, forward: 12 cycles, energy −1643.8163 eV, root mean square force 0.935 eV/Å.

```
 k-point     2 :       0.3333    0.0000    0.3333
  band No.  band energies     occupation
    412       5.0321      2.00000
    413       5.1586      2.00000
    414       5.1872      2.00000
    415       5.3678      2.00000
    416       5.4580      2.00000
    417       5.4944      2.00000
    418       8.6801      0.00000
    419       8.8759      0.00000
    420       9.1197      0.00000
    421       9.2653      0.00000
    422       9.4045      0.00000
    423       9.6910      0.00000
 k-point     1 :       0.2500    0.2500    0.2500
  band No.  band energies     occupation
    412       5.0172      2.00000
    413       5.1516      2.00000
    414       5.1925      2.00000
    415       5.3739      2.00000
    416       5.4619      2.00000
    417       5.4919      2.00000
    418       8.6489      0.00000
    419       9.0290      0.00000
    420       9.1100      0.00000
    421       9.1542      0.00000
    422       9.4943      0.00000
    423       9.6127      0.00000
```

Pattern 3, reversed: 12 cycles, energy −1643.8277 eV, root mean square force 0.924 eV/Å.

```
 k-point     2 :       0.3333    0.0000    0.3333
  band No.  band energies     occupation
    412       5.2404      2.00000
    413       5.3075      2.00000
    414       5.4676      2.00000
    415       5.6417      2.00000
    416       5.7190      2.00000
    417       5.7868      2.00000
    418       8.5251      0.00000
    419       8.7695      0.00000
    420       9.0760      0.00000
    421       9.2674      0.00000
    422       9.5025      0.00000
    423       9.8437      0.00000
 k-point     1 :       0.2500    0.2500    0.2500
  band No.  band energies     occupation
    412       5.2669      2.00000
    413       5.3095      2.00000
    414       5.4053      2.00000
    415       5.6779      2.00000
    416       5.7376      2.00000
    417       5.7644      2.00000
    418       8.4972      0.00000
    419       8.8644      0.00000
    420       9.0420      0.00000
    421       9.2385      0.00000
    422       9.5859      0.00000
    423       9.7543      0.00000
```

| Pattern | Separation, forward (eV) | Reversed (eV) | Their mean (eV) | Less that at rest (meV) | Valence edge's shift (meV) | Conduction edge's shift (meV) |
| --- | --- | --- | --- | --- | --- | --- |
| 1 | 2.8906 | 2.9509 | 2.9208 | −178.0 | +141.6 | −36.4 |
| 2 | 3.1653 | 2.8756 | 3.0205 | −78.3 | +75.3 | −3.0 |
| 3 | 3.2088 | 2.7814 | 2.9951 | −103.6 | +79.4 | −24.3 |

The mean shift of the gap is −120.0 meV, with a standard error of 29.9 meV over the 3 patterns.

#### Main supercell at 600 K

Pattern 1, forward: 12 cycles, energy −1638.8973 eV, root mean square force 1.194 eV/Å.

```
 k-point     2 :       0.3333    0.0000    0.3333
  band No.  band energies     occupation
    412       5.1581      2.00000
    413       5.2644      2.00000
    414       5.4700      2.00000
    415       5.5328      2.00000
    416       5.5821      2.00000
    417       5.8986      2.00000
    418       8.4858      0.00000
    419       8.6628      0.00000
    420       8.9918      0.00000
    421       9.1915      0.00000
    422       9.5173      0.00000
    423       9.9674      0.00000
 k-point     1 :       0.2500    0.2500    0.2500
  band No.  band energies     occupation
    412       5.1672      2.00000
    413       5.2479      2.00000
    414       5.4644      2.00000
    415       5.5343      2.00000
    416       5.5917      2.00000
    417       5.9009      2.00000
    418       8.4447      0.00000
    419       8.7631      0.00000
    420       8.9802      0.00000
    421       9.1401      0.00000
    422       9.5524      0.00000
    423       9.9567      0.00000
```

Pattern 1, reversed: 12 cycles, energy −1638.7415 eV, root mean square force 1.269 eV/Å.

```
 k-point     2 :       0.3333    0.0000    0.3333
  band No.  band energies     occupation
    412       5.0800      2.00000
    413       5.1558      2.00000
    414       5.1957      2.00000
    415       5.4129      2.00000
    416       5.9652      2.00000
    417       5.9910      2.00000
    418       8.5381      0.00000
    419       8.8232      0.00000
    420       9.1035      0.00000
    421       9.4334      0.00000
    422       9.5912      0.00000
    423       9.8423      0.00000
 k-point     1 :       0.2500    0.2500    0.2500
  band No.  band energies     occupation
    412       5.0906      2.00000
    413       5.1624      2.00000
    414       5.2180      2.00000
    415       5.4091      2.00000
    416       5.9591      2.00000
    417       6.0040      2.00000
    418       8.5324      0.00000
    419       8.8451      0.00000
    420       9.1430      0.00000
    421       9.4250      0.00000
    422       9.6023      0.00000
    423       9.7923      0.00000
```

Pattern 2, forward: 12 cycles, energy −1639.1576 eV, root mean square force 1.118 eV/Å.

```
 k-point     2 :       0.3333    0.0000    0.3333
  band No.  band energies     occupation
    412       5.2794      2.00000
    413       5.4054      2.00000
    414       5.4877      2.00000
    415       5.5800      2.00000
    416       5.8978      2.00000
    417       6.0515      2.00000
    418       9.0155      0.00000
    419       9.2249      0.00000
    420       9.3755      0.00000
    421       9.5950      0.00000
    422       9.6833      0.00000
    423       9.9383      0.00000
 k-point     1 :       0.2500    0.2500    0.2500
  band No.  band energies     occupation
    412       5.2859      2.00000
    413       5.4051      2.00000
    414       5.4733      2.00000
    415       5.5890      2.00000
    416       5.9061      2.00000
    417       6.0470      2.00000
    418       8.9796      0.00000
    419       9.3215      0.00000
    420       9.4124      0.00000
    421       9.5748      0.00000
    422       9.6595      0.00000
    423       9.8961      0.00000
```

Pattern 2, reversed: 12 cycles, energy −1638.6960 eV, root mean square force 1.224 eV/Å.

```
 k-point     2 :       0.3333    0.0000    0.3333
  band No.  band energies     occupation
    412       5.0966      2.00000
    413       5.1607      2.00000
    414       5.2423      2.00000
    415       5.3147      2.00000
    416       5.3966      2.00000
    417       5.5889      2.00000
    418       8.2387      0.00000
    419       8.4566      0.00000
    420       8.6904      0.00000
    421       9.2030      0.00000
    422       9.3194      0.00000
    423       9.7252      0.00000
 k-point     1 :       0.2500    0.2500    0.2500
  band No.  band energies     occupation
    412       5.0993      2.00000
    413       5.1580      2.00000
    414       5.2398      2.00000
    415       5.3294      2.00000
    416       5.3985      2.00000
    417       5.5847      2.00000
    418       8.2183      0.00000
    419       8.4984      0.00000
    420       8.6978      0.00000
    421       9.1611      0.00000
    422       9.4341      0.00000
    423       9.6135      0.00000
```

Pattern 3, forward: 12 cycles, energy −1639.2213 eV, root mean square force 1.135 eV/Å.

```
 k-point     2 :       0.3333    0.0000    0.3333
  band No.  band energies     occupation
    412       5.0776      2.00000
    413       5.2014      2.00000
    414       5.2469      2.00000
    415       5.3594      2.00000
    416       5.4624      2.00000
    417       5.5817      2.00000
    418       8.7079      0.00000
    419       8.8960      0.00000
    420       9.0881      0.00000
    421       9.3040      0.00000
    422       9.4267      0.00000
    423       9.6838      0.00000
 k-point     1 :       0.2500    0.2500    0.2500
  band No.  band energies     occupation
    412       5.0641      2.00000
    413       5.1990      2.00000
    414       5.2478      2.00000
    415       5.3611      2.00000
    416       5.4723      2.00000
    417       5.5778      2.00000
    418       8.6808      0.00000
    419       9.0443      0.00000
    420       9.0768      0.00000
    421       9.1979      0.00000
    422       9.4979      0.00000
    423       9.6283      0.00000
```

Pattern 3, reversed: 12 cycles, energy −1639.1966 eV, root mean square force 1.124 eV/Å.

```
 k-point     2 :       0.3333    0.0000    0.3333
  band No.  band energies     occupation
    412       5.3100      2.00000
    413       5.3986      2.00000
    414       5.5673      2.00000
    415       5.7137      2.00000
    416       5.8088      2.00000
    417       5.8814      2.00000
    418       8.4431      0.00000
    419       8.7448      0.00000
    420       9.0647      0.00000
    421       9.2372      0.00000
    422       9.5317      0.00000
    423       9.8366      0.00000
 k-point     1 :       0.2500    0.2500    0.2500
  band No.  band energies     occupation
    412       5.3405      2.00000
    413       5.3915      2.00000
    414       5.5002      2.00000
    415       5.7511      2.00000
    416       5.8275      2.00000
    417       5.8651      2.00000
    418       8.4243      0.00000
    419       8.8141      0.00000
    420       9.0433      0.00000
    421       9.2189      0.00000
    422       9.6042      0.00000
    423       9.7558      0.00000
```

| Pattern | Separation, forward (eV) | Reversed (eV) | Their mean (eV) | Less that at rest (meV) | Valence edge's shift (meV) | Conduction edge's shift (meV) |
| --- | --- | --- | --- | --- | --- | --- |
| 1 | 2.7735 | 2.7427 | 2.7581 | −340.6 | +231.9 | −108.8 |
| 2 | 3.1365 | 2.7849 | 2.9607 | −138.0 | +139.7 | +1.6 |
| 3 | 3.2130 | 2.6230 | 2.9180 | −180.8 | +136.0 | −44.8 |

The mean shift of the gap is −219.8 meV, with a standard error of 61.7 meV over the 3 patterns.

### The small supercell, of 48 atoms

At rest its 278 electrons fill 139 bands. VASP's settings, its cycles and its levels round the gap were:

```
ENCUT = 500
EDIFF = 1.44e-05
NBANDS = 183
ISMEAR = 0
SIGMA = 0.02
METAGGA = R2SCAN
LUSE_VDW = True
BPARAM = 11.95
CPARAM = 0.0093
ISYM = -1
```

```
       N       E                     dE             d eps       ncg     rms          rms(c)
DAV:   1    -0.550656270917E+03   -0.55066E+03   -0.10082E+01  1125   0.146E+01    0.596E+00
DAV:   2    -0.550555854371E+03    0.10042E+00   -0.58167E-01  1260   0.430E+00    0.508E+00
DAV:   3    -0.550545222027E+03    0.10632E-01   -0.12248E-01  1335   0.150E+00    0.242E+00
DAV:   4    -0.550544324578E+03    0.89745E-03   -0.29679E-02  1380   0.972E-01    0.660E-01
DAV:   5    -0.550543319861E+03    0.10047E-02   -0.41562E-03  1320   0.314E-01    0.214E-01
DAV:   6    -0.550543349623E+03   -0.29762E-04   -0.62741E-04  1140   0.150E-01    0.161E-01
DAV:   7    -0.550543337339E+03    0.12284E-04   -0.12035E-04  1215   0.673E-02    0.491E-02
DAV:   8    -0.550543330146E+03    0.71933E-05   -0.12768E-05   600   0.284E-02    0.237E-02
DAV:   9    -0.550543329998E+03    0.14740E-06   -0.82517E-06   570   0.223E-02    0.503E-03
DAV:  10    -0.550543327942E+03    0.20564E-05   -0.63107E-06   570   0.193E-02    0.482E-03
DAV:  11    -0.550543327726E+03    0.21641E-06   -0.21796E-06   525   0.122E-02    0.221E-03
DAV:  12    -0.550543326991E+03    0.73437E-06   -0.13083E-06   480   0.918E-03
   1 F= -.55054333E+03 E0= -.55054333E+03  d E =-.735846-147
```

```
 k-point     2 :       0.0000   -0.3333    0.3333
  band No.  band energies     occupation
    134       4.5387      2.00000
    135       4.5953      2.00000
    136       4.7042      2.00000
    137       4.8439      2.00000
    138       5.0823      2.00000
    139       5.5448      2.00000
    140       8.6413      0.00000
    141       9.7902      0.00000
    142      10.2873      0.00000
    143      10.3614      0.00000
    144      10.7836      0.00000
    145      11.2538      0.00000
```

In the supercell's zone the valence edge lies at (0, −0.333, 0.333), and the conduction edge at (0, −0.333, 0.333). The gap at rest is 8.6413 − 5.5448 = 3.0965 eV, the energy is −550.5433 eV, and the root mean square force 0.013 eV/Å.

Vibrations mix levels that are closer than a phonon's energy, which here reaches 114 meV. So each edge is followed as the mean of a group of levels, cut off at the widest spacing that starts within 100 meV of the edge and ends beyond 35 meV. That is one level for the valence edge, at 5.5448 eV, and one level for the conduction edge, at 8.6413 eV. Their separation at rest is 3.0965 eV, and its change is taken as the gap's shift.

#### Small supercell at 300 K

Pattern 1, forward: 12 cycles, energy −547.7757 eV, root mean square force 0.961 eV/Å.

```
 k-point     2 :       0.0000   -0.3333    0.3333
  band No.  band energies     occupation
    134       4.5673      2.00000
    135       4.6570      2.00000
    136       4.9359      2.00000
    137       5.1149      2.00000
    138       5.4064      2.00000
    139       5.7795      2.00000
    140       8.9969      0.00000
    141      10.1836      0.00000
    142      10.5725      0.00000
    143      10.7153      0.00000
    144      11.1182      0.00000
    145      11.2692      0.00000
```

Pattern 1, reversed: 12 cycles, energy −547.8613 eV, root mean square force 0.943 eV/Å.

```
 k-point     2 :       0.0000   -0.3333    0.3333
  band No.  band energies     occupation
    134       4.6319      2.00000
    135       4.7385      2.00000
    136       4.8304      2.00000
    137       4.8961      2.00000
    138       5.1034      2.00000
    139       5.5047      2.00000
    140       8.3021      0.00000
    141       9.4810      0.00000
    142      10.0198      0.00000
    143      10.0782      0.00000
    144      10.4579      0.00000
    145      11.0664      0.00000
```

Pattern 2, forward: 12 cycles, energy −547.7955 eV, root mean square force 0.953 eV/Å.

```
 k-point     2 :       0.0000   -0.3333    0.3333
  band No.  band energies     occupation
    134       4.5414      2.00000
    135       4.6900      2.00000
    136       4.8629      2.00000
    137       4.9344      2.00000
    138       5.2435      2.00000
    139       5.5559      2.00000
    140       8.9754      0.00000
    141      10.0489      0.00000
    142      10.3356      0.00000
    143      10.5779      0.00000
    144      10.9536      0.00000
    145      11.3195      0.00000
```

Pattern 2, reversed: 12 cycles, energy −547.8782 eV, root mean square force 0.970 eV/Å.

```
 k-point     2 :       0.0000   -0.3333    0.3333
  band No.  band energies     occupation
    134       4.6785      2.00000
    135       4.7591      2.00000
    136       4.8287      2.00000
    137       4.8913      2.00000
    138       5.1509      2.00000
    139       5.6426      2.00000
    140       8.3143      0.00000
    141       9.5033      0.00000
    142       9.9349      0.00000
    143      10.1948      0.00000
    144      10.5920      0.00000
    145      10.9941      0.00000
```

| Pattern | Separation, forward (eV) | Reversed (eV) | Their mean (eV) | Less that at rest (meV) | Valence edge's shift (meV) | Conduction edge's shift (meV) |
| --- | --- | --- | --- | --- | --- | --- |
| 1 | 3.2174 | 2.7974 | 3.0074 | −89.1 | +97.3 | +8.2 |
| 2 | 3.4195 | 2.6717 | 3.0456 | −50.9 | +54.4 | +3.6 |

The mean shift of the gap is −70.0 meV, with a standard error of 19.1 meV over the 2 patterns.

### Wider groups of levels

Displacements also make the edge's levels repel those a little further out. That narrows the gap in the real crystal too, but a supercell holds only a few of those levels, and one that happens to lie close can push far too hard. In a flat band the outermost level is also just that of the site which the displacements favour most. The mean of a wider group, cut off at the widest spacing between 0.15 and 0.35 eV from the edge, has none of these effects among its own levels, real or not, though it keeps those with deeper ones, and may take in other bands that move differently. Its difference from the edge's own shift is counted as an error. In the main supercell the wide groups have 3 and 1 of the valence and conduction levels, whose means lie 3.0987 eV apart at rest. In the small supercell the wide groups have 1 and 1 of the valence and conduction levels, whose means lie 3.0965 eV apart at rest.

| Supercell | T (K) | Pattern | Separation, forward (eV) | Reversed (eV) | Their mean less that at rest (meV) |
| --- | --- | --- | --- | --- | --- |
| Main | 0 | 1 | 2.9507 | 3.0078 | −119.5 |
| Main | 0 | 2 | 3.2023 | 2.9006 | −47.3 |
| Main | 0 | 3 | 3.1902 | 2.8959 | −55.7 |
| Main | 300 | 1 | 2.8906 | 2.9509 | −178.0 |
| Main | 300 | 2 | 3.1653 | 2.8756 | −78.3 |
| Main | 300 | 3 | 3.2088 | 2.7814 | −103.6 |
| Main | 600 | 1 | 2.7735 | 2.7427 | −340.6 |
| Main | 600 | 2 | 3.1365 | 2.7849 | −138.0 |
| Main | 600 | 3 | 3.2130 | 2.6230 | −180.8 |
| Small | 300 | 1 | 3.2174 | 2.7974 | −89.1 |
| Small | 300 | 2 | 3.4195 | 2.6717 | −50.9 |

### The amplitudes against DFT's forces

The displaced supercells also test the amplitudes. DFT's forces F do the work W = −F·u against the displacements u, which for harmonic motion is twice the energy E above rest. So 2E − W/2 is the quadratic part of DFT's energy, which should equal the potential's harmonic energy, and W/2 − E is the quartic part.

| T (K) | Pattern | Potential's harmonic energy (eV) | E, mean of the pair (eV) | W, mean of the pair (eV) | Quadratic part (eV) | Quartic part (eV) |
| --- | --- | --- | --- | --- | --- | --- |
| 0 | 1 | 6.106 | 6.300 | 12.737 | 6.232 | 0.068 |
| 0 | 2 | 6.106 | 6.324 | 12.774 | 6.260 | 0.063 |
| 0 | 3 | 6.106 | 6.255 | 12.568 | 6.227 | 0.029 |
| 300 | 1 | 7.926 | 8.228 | 16.790 | 8.061 | 0.167 |
| 300 | 2 | 7.926 | 8.227 | 16.682 | 8.112 | 0.115 |
| 300 | 3 | 7.926 | 8.098 | 16.296 | 8.048 | 0.050 |
| 600 | 1 | 12.402 | 13.101 | 27.214 | 12.595 | 0.506 |
| 600 | 2 | 12.402 | 12.993 | 26.611 | 12.682 | 0.312 |
| 600 | 3 | 12.402 | 12.711 | 25.698 | 12.573 | 0.138 |

The mean work over twice the potential's mean harmonic energy is r = 1.039 at 0 K, r = 1.047 at 300 K and r = 1.069 at 600 K. A ratio above 1, from either part, means that DFT's own amplitudes would be smaller. Their squares, and with them the shift, go as 1/√r at 0 K and nearer to 1/r when warm.

### Polar waves longer than the supercell

A periodic supercell holds no wave longer than itself, and so misses the long-range field of those longitudinal optical phonons, which binds a free electron and a free hole. That part is added by Fröhlich's model, to lowest order, over a sphere of wave vectors with the volume of the supercell's zone. Its radius is q = (6π²/1502)^(1/3) = 0.3404 Å⁻¹. A phonon of energy ħω and strength s moves an edge of mass m into the gap by s (e²k/π) [(n + 1) arctan(q/k) + (n/2) ln|(q − k)/(q + k)|], where k = √(2mω/ħ), n is its Bose occupation and e² = 14.400 eV Å. The second term, for absorption, works against the first, so this part need not grow on warming. Its singularity at q = k is rounded off over a tenth of k.

The phonons and strengths are the poles of the inverse of the direction-averaged permittivity, from this structure's Born charges, modes at Γ and electronic permittivity, ε∞ = 3.469. Those three are taken from the calculation of the permittivity and Born charges, by perturbation theory and finite displacements. The strengths add up to 0.2056, which is 1/ε∞ less the inverse of the static permittivity. The bands' curvatures are second differences of VASP's r²SCAN levels in the relaxed structure, at each edge and 0.05 Å⁻¹ to either side of it:

| Inverse mass (1/mₑ) | Along x | Along y | Along z |
| --- | --- | --- | --- |
| Holes | 0.105 | 0.199 | 0.247 |
| Electrons | 0.572 | 1.496 | 0.058 |

The masses are the inverses of these, and are capped at 50 electron masses. An inverse mass under 0.1 means that the level moves by under 1 meV over that step, or the wrong way, so it shows little more than that the band is flat there. The formula is averaged over 400 directions d, along each of which the inverse mass is the sum of d²/m over x, y and z.

| Phonon (meV) | Strength s | Hole at 0 K (meV) | Electron at 0 K (meV) | Hole at 300 K (meV) | Electron at 300 K (meV) | Hole at 600 K (meV) | Electron at 600 K (meV) |
| --- | --- | --- | --- | --- | --- | --- | --- |
| 3.55 | 0.0047 | 2.1 | 1.3 | 14.1 | 9.2 | 26.9 | 17.6 |
| 6.14 | 0.0017 | 1.0 | 0.6 | 3.7 | 2.5 | 6.8 | 4.7 |
| 7.46 | 0.0007 | 0.4 | 0.3 | 1.4 | 1.0 | 2.5 | 1.7 |
| 7.88 | 0.0021 | 1.3 | 0.8 | 4.0 | 2.8 | 7.1 | 5.0 |
| 10.45 | 0.0025 | 1.7 | 1.1 | 4.1 | 2.9 | 7.0 | 5.1 |
| 12.28 | 0.0039 | 2.9 | 1.8 | 5.9 | 4.2 | 9.7 | 7.2 |
| 15.09 | 0.0020 | 1.6 | 1.0 | 2.8 | 2.0 | 4.4 | 3.4 |
| 18.86 | 0.0007 | 0.6 | 0.4 | 0.9 | 0.7 | 1.3 | 1.1 |
| 20.08 | 0.0004 | 0.3 | 0.2 | 0.5 | 0.4 | 0.7 | 0.5 |
| 21.22 | 0.0002 | 0.2 | 0.1 | 0.3 | 0.2 | 0.4 | 0.3 |
| 21.84 | 0.0010 | 0.9 | 0.6 | 1.2 | 0.9 | 1.7 | 1.4 |
| 22.59 | 0.0012 | 1.1 | 0.7 | 1.5 | 1.1 | 2.0 | 1.7 |
| 25.02 | 0.0014 | 1.3 | 0.9 | 1.6 | 1.2 | 2.1 | 1.7 |
| 26.40 | 0.0002 | 0.2 | 0.2 | 0.3 | 0.2 | 0.3 | 0.3 |
| 27.29 | 0.0005 | 0.5 | 0.4 | 0.6 | 0.5 | 0.8 | 0.7 |
| 28.21 | 0.0005 | 0.5 | 0.4 | 0.6 | 0.5 | 0.7 | 0.6 |
| 28.87 | 0.0003 | 0.3 | 0.2 | 0.4 | 0.3 | 0.4 | 0.4 |
| 29.55 | 0.0005 | 0.5 | 0.3 | 0.6 | 0.4 | 0.7 | 0.6 |
| 29.98 | 0.0010 | 1.0 | 0.7 | 1.1 | 0.9 | 1.4 | 1.2 |
| 31.26 | 0.0003 | 0.3 | 0.2 | 0.4 | 0.3 | 0.4 | 0.4 |
| 31.91 | 0.0012 | 1.2 | 0.8 | 1.3 | 1.0 | 1.5 | 1.4 |
| 32.71 | 0.0003 | 0.3 | 0.2 | 0.3 | 0.2 | 0.3 | 0.3 |
| 33.46 | 0.0006 | 0.6 | 0.4 | 0.7 | 0.5 | 0.8 | 0.7 |
| 33.93 | 0.0001 | 0.1 | 0.1 | 0.1 | 0.1 | 0.2 | 0.1 |
| 34.12 | 0.0006 | 0.6 | 0.4 | 0.6 | 0.5 | 0.7 | 0.7 |
| 34.55 | 0.0003 | 0.3 | 0.2 | 0.3 | 0.3 | 0.4 | 0.4 |
| 35.20 | 0.0003 | 0.3 | 0.2 | 0.3 | 0.3 | 0.4 | 0.4 |
| 36.13 | 0.0012 | 1.2 | 0.9 | 1.3 | 1.0 | 1.4 | 1.3 |
| 37.00 | 0.0001 | 0.2 | 0.1 | 0.2 | 0.1 | 0.2 | 0.2 |
| 37.44 | 0.0002 | 0.2 | 0.1 | 0.2 | 0.1 | 0.2 | 0.2 |
| 39.32 | 0.0001 | 0.1 | 0.1 | 0.1 | 0.1 | 0.1 | 0.1 |
| 39.50 | 0.0002 | 0.2 | 0.1 | 0.2 | 0.1 | 0.2 | 0.2 |
| 39.87 | 0.0003 | 0.3 | 0.2 | 0.3 | 0.2 | 0.3 | 0.3 |
| 40.57 | 0.0001 | 0.1 | 0.1 | 0.1 | 0.1 | 0.1 | 0.1 |
| 40.77 | 0.0002 | 0.2 | 0.1 | 0.2 | 0.1 | 0.2 | 0.2 |
| 41.14 | 0.0009 | 1.0 | 0.7 | 1.0 | 0.8 | 1.0 | 1.0 |
| 42.22 | 0.0003 | 0.3 | 0.2 | 0.3 | 0.2 | 0.3 | 0.3 |
| 42.38 | 0.0002 | 0.2 | 0.1 | 0.2 | 0.1 | 0.2 | 0.2 |
| 42.92 | 0.0014 | 1.5 | 1.1 | 1.5 | 1.2 | 1.5 | 1.5 |
| 43.69 | 0.0002 | 0.2 | 0.1 | 0.2 | 0.2 | 0.2 | 0.2 |
| 43.98 | 0.0007 | 0.8 | 0.6 | 0.8 | 0.6 | 0.7 | 0.7 |
| 44.49 | 0.0006 | 0.7 | 0.5 | 0.7 | 0.5 | 0.6 | 0.7 |
| 45.40 | 0.0001 | 0.1 | 0.1 | 0.1 | 0.1 | 0.1 | 0.1 |
| 45.93 | 0.0002 | 0.3 | 0.2 | 0.3 | 0.2 | 0.2 | 0.2 |
| 46.55 | 0.0010 | 1.0 | 0.7 | 1.0 | 0.8 | 0.9 | 1.0 |
| 47.77 | 0.0001 | 0.2 | 0.1 | 0.2 | 0.1 | 0.1 | 0.1 |
| 48.01 | 0.0011 | 1.2 | 0.8 | 1.1 | 0.9 | 1.0 | 1.1 |
| 48.76 | 0.0002 | 0.3 | 0.2 | 0.2 | 0.2 | 0.2 | 0.2 |
| 50.13 | 0.0004 | 0.5 | 0.3 | 0.5 | 0.4 | 0.4 | 0.4 |
| 51.19 | 0.0003 | 0.4 | 0.3 | 0.4 | 0.3 | 0.3 | 0.3 |
| 51.65 | 0.0003 | 0.3 | 0.2 | 0.3 | 0.3 | 0.3 | 0.3 |
| 52.14 | 0.0008 | 0.9 | 0.7 | 0.9 | 0.7 | 0.8 | 0.8 |
| 52.66 | 0.0015 | 1.7 | 1.2 | 1.6 | 1.3 | 1.4 | 1.5 |
| 53.30 | 0.0002 | 0.2 | 0.1 | 0.2 | 0.1 | 0.1 | 0.2 |
| 54.25 | 0.0019 | 2.2 | 1.6 | 2.1 | 1.7 | 1.8 | 1.9 |
| 55.15 | 0.0002 | 0.3 | 0.2 | 0.3 | 0.2 | 0.2 | 0.2 |
| 55.52 | 0.0001 | 0.2 | 0.1 | 0.1 | 0.1 | 0.1 | 0.1 |
| 56.50 | 0.0006 | 0.7 | 0.5 | 0.6 | 0.5 | 0.5 | 0.6 |
| 57.40 | 0.0013 | 1.5 | 1.1 | 1.5 | 1.2 | 1.2 | 1.3 |
| 57.76 | 0.0001 | 0.1 | 0.1 | 0.1 | 0.1 | 0.1 | 0.1 |
| 58.16 | 0.0009 | 1.1 | 0.8 | 1.0 | 0.8 | 0.9 | 0.9 |
| 58.58 | 0.0004 | 0.4 | 0.3 | 0.4 | 0.3 | 0.3 | 0.4 |
| 59.35 | 0.0016 | 1.9 | 1.4 | 1.8 | 1.4 | 1.5 | 1.6 |
| 60.12 | 0.0001 | 0.2 | 0.1 | 0.2 | 0.1 | 0.1 | 0.1 |
| 60.74 | 0.0008 | 0.9 | 0.7 | 0.9 | 0.7 | 0.7 | 0.8 |
| 61.24 | 0.0004 | 0.4 | 0.3 | 0.4 | 0.3 | 0.4 | 0.4 |
| 61.80 | 0.0004 | 0.4 | 0.3 | 0.4 | 0.3 | 0.3 | 0.3 |
| 62.14 | 0.0014 | 1.7 | 1.2 | 1.6 | 1.2 | 1.3 | 1.4 |
| 62.45 | 0.0011 | 1.3 | 0.9 | 1.2 | 1.0 | 1.0 | 1.1 |
| 63.26 | 0.0003 | 0.4 | 0.3 | 0.4 | 0.3 | 0.3 | 0.3 |
| 64.47 | 0.0001 | 0.1 | 0.1 | 0.1 | 0.1 | 0.1 | 0.1 |
| 65.03 | 0.0004 | 0.5 | 0.4 | 0.5 | 0.4 | 0.4 | 0.4 |
| 65.39 | 0.0008 | 0.9 | 0.7 | 0.9 | 0.7 | 0.7 | 0.7 |
| 65.77 | 0.0003 | 0.4 | 0.3 | 0.4 | 0.3 | 0.3 | 0.3 |
| 66.47 | 0.0002 | 0.2 | 0.2 | 0.2 | 0.2 | 0.2 | 0.2 |
| 67.59 | 0.0021 | 2.4 | 1.8 | 2.3 | 1.8 | 1.9 | 2.0 |
| 68.37 | 0.0008 | 0.9 | 0.7 | 0.9 | 0.7 | 0.7 | 0.8 |
| 68.88 | 0.0011 | 1.3 | 0.9 | 1.2 | 1.0 | 1.0 | 1.1 |
| 71.01 | 0.0004 | 0.5 | 0.3 | 0.4 | 0.3 | 0.4 | 0.4 |
| 71.16 | 0.0002 | 0.3 | 0.2 | 0.3 | 0.2 | 0.2 | 0.2 |
| 71.80 | 0.0004 | 0.5 | 0.4 | 0.5 | 0.4 | 0.4 | 0.4 |
| 72.54 | 0.0016 | 1.9 | 1.4 | 1.8 | 1.4 | 1.5 | 1.5 |
| 73.52 | 0.0006 | 0.7 | 0.5 | 0.7 | 0.5 | 0.6 | 0.6 |
| 73.68 | 0.0005 | 0.6 | 0.4 | 0.5 | 0.4 | 0.4 | 0.5 |
| 74.26 | 0.0001 | 0.1 | 0.1 | 0.1 | 0.1 | 0.1 | 0.1 |
| 76.70 | 0.0002 | 0.3 | 0.2 | 0.3 | 0.2 | 0.2 | 0.2 |
| 78.21 | 0.0014 | 1.7 | 1.3 | 1.6 | 1.3 | 1.4 | 1.4 |
| 79.63 | 0.0014 | 1.8 | 1.3 | 1.7 | 1.3 | 1.4 | 1.4 |
| 80.74 | 0.0008 | 1.0 | 0.8 | 1.0 | 0.8 | 0.8 | 0.8 |
| 81.45 | 0.0011 | 1.3 | 1.0 | 1.3 | 1.0 | 1.1 | 1.1 |
| 82.10 | 0.0006 | 0.7 | 0.5 | 0.7 | 0.5 | 0.6 | 0.5 |
| 82.50 | 0.0001 | 0.2 | 0.1 | 0.2 | 0.1 | 0.1 | 0.1 |
| 82.97 | 0.0014 | 1.8 | 1.3 | 1.7 | 1.3 | 1.4 | 1.4 |
| 83.44 | 0.0022 | 2.8 | 2.1 | 2.7 | 2.1 | 2.2 | 2.2 |
| 84.93 | 0.0021 | 2.6 | 2.0 | 2.6 | 2.0 | 2.2 | 2.1 |
| 85.82 | 0.0020 | 2.5 | 1.9 | 2.4 | 1.9 | 2.1 | 2.0 |
| 86.43 | 0.0011 | 1.4 | 1.1 | 1.4 | 1.1 | 1.1 | 1.1 |
| 87.10 | 0.0003 | 0.4 | 0.3 | 0.4 | 0.3 | 0.3 | 0.3 |
| 87.89 | 0.0034 | 4.3 | 3.2 | 4.2 | 3.3 | 3.6 | 3.4 |
| 88.47 | 0.0001 | 0.1 | 0.1 | 0.1 | 0.1 | 0.1 | 0.1 |
| 89.60 | 0.0018 | 2.3 | 1.8 | 2.3 | 1.8 | 1.9 | 1.8 |
| 90.11 | 0.0010 | 1.2 | 0.9 | 1.2 | 0.9 | 1.0 | 1.0 |
| 90.91 | 0.0010 | 1.2 | 0.9 | 1.2 | 0.9 | 1.0 | 1.0 |
| 91.83 | 0.0038 | 4.8 | 3.7 | 4.7 | 3.7 | 4.1 | 3.8 |
| 92.59 | 0.0005 | 0.6 | 0.5 | 0.6 | 0.5 | 0.5 | 0.5 |
| 93.16 | 0.0002 | 0.3 | 0.2 | 0.3 | 0.2 | 0.2 | 0.2 |
| 94.49 | 0.0012 | 1.5 | 1.1 | 1.4 | 1.1 | 1.2 | 1.1 |
| 95.30 | 0.0009 | 1.1 | 0.8 | 1.1 | 0.8 | 0.9 | 0.9 |
| 95.81 | 0.0004 | 0.5 | 0.4 | 0.5 | 0.4 | 0.4 | 0.4 |
| 96.57 | 0.0046 | 5.9 | 4.5 | 5.8 | 4.5 | 5.1 | 4.6 |
| 97.86 | 0.0029 | 3.7 | 2.8 | 3.6 | 2.8 | 3.2 | 2.9 |
| 98.45 | 0.0016 | 2.0 | 1.6 | 2.0 | 1.6 | 1.8 | 1.6 |
| 99.45 | 0.0009 | 1.1 | 0.9 | 1.1 | 0.9 | 1.0 | 0.9 |
| 101.79 | 0.0160 | 20.4 | 15.7 | 20.1 | 15.7 | 18.0 | 16.0 |
| 102.03 | 0.0010 | 1.3 | 1.0 | 1.3 | 1.0 | 1.1 | 1.0 |
| 103.50 | 0.0055 | 7.1 | 5.4 | 7.0 | 5.5 | 6.3 | 5.5 |
| 104.68 | 0.0041 | 5.2 | 4.0 | 5.2 | 4.1 | 4.7 | 4.1 |
| 105.64 | 0.0066 | 8.5 | 6.5 | 8.4 | 6.5 | 7.6 | 6.6 |
| 107.20 | 0.0082 | 10.6 | 8.2 | 10.5 | 8.2 | 9.5 | 8.3 |
| 110.07 | 0.0477 | 61.6 | 47.7 | 61.0 | 47.8 | 56.1 | 48.3 |
| 115.00 | 0.0133 | 17.2 | 13.4 | 17.1 | 13.4 | 15.9 | 13.5 |
| Sum | 0.2056 | 242.5 | 182.2 | 265.6 | 204.4 | 275.1 | 236.1 |

Both edges move into the gap, so its shift is minus their sum. A band isn't parabolic over the whole sphere, so the sum is repeated with every mass halved and doubled, and the larger change is its error bar.

| T (K) | Shift of the gap (meV) | With the masses halved | Doubled | Error bar |
| --- | --- | --- | --- | --- |
| 0 | −424.6 | −356.1 | −486.3 | 68.5 |
| 300 | −470.1 | −400.2 | −528.1 | 69.8 |
| 600 | −511.3 | −460.4 | −557.7 | 50.9 |

Fröhlich's coupling constant, the sum of s e²k/2ħω averaged over directions, is 7.62 for holes and 4.47 for electrons with these masses. The carriers' calculation uses its own bands' thermally averaged masses and one effective phonon, so its constants differ.

### Thermal expansion

The supercells keep the static lattice. In the calculation of compression and biaxial strain, VASP's relaxations under pressure changed this polymorph's gap by dE/d ln V = 2.95 eV. The calculation of thermal expansion and heat capacity works to first order in the phonons' Grüneisen tensors, in the structure search's learned potential, which isn't PET-MAD. It gave the volume's expansion coefficient, in 10⁻⁶/K, as 4.5 at 100 K, 11.0 at 200 K, 15.7 at 300 K, 18.5 at 400 K and 21.2 at 600 K. That is joined by straight lines from zero at 0 K and integrated. This leaves out the expansion by zero-point motion, and takes the cell to swell in the shape in which it shrinks under pressure.

| T (K) | ΔV/V | Shift of the gap (meV) |
| --- | --- | --- |
| 300 | 0.00233 | 2.95 eV × 0.00233 = +6.9 |
| 600 | 0.00801 | 2.95 eV × 0.00801 = +23.7 |

### Error bars and the sum

The sampling error is the standard error over the patterns. The error from the choice of levels is the difference from the wide groups' mean shifts, of −74.1 meV at 0 K, −120.0 meV at 300 K and −219.8 meV at 600 K. The error from the size is the difference between the two supercells' wide groups at 300 K, |−120.0 − (−70.0)| = 50.0 meV, or that difference's standard error of 35.5 meV if it is more. It includes the smaller supercell's sampling noise and its coarser sum over the electrons' wave vectors, and tests no direction in which the two are equally long. At another temperature it is multiplied by the ratio of the wide groups' shifts, capped at 2. The error from the amplitudes is the shift times |1/√r − 1| at 0 K, and times |1/r − 1| above.

| T (K) | Sampling (meV) | Choice of levels (meV) | Supercell's size, by the wider groups (meV) | Amplitudes (meV) | In quadrature (meV) | DFT's restoring work over the harmonic one |
| --- | --- | --- | --- | --- | --- | --- |
| 0 | 22.8 | 0.0 | 30.9 | 1.4 | 38.4 | 1.04 |
| 300 | 29.9 | 0.0 | 50.0 | 5.3 | 58.5 | 1.05 |
| 600 | 61.7 | 0.0 | 91.5 | 14.1 | 111.3 | 1.07 |

The parts add up as follows, and their bars in quadrature.

| T (K) | In the supercell (meV) | By longer polar waves (meV) | By expansion (meV) | In all (meV) |
| --- | --- | --- | --- | --- |
| 0 | −74 ± 38 | −425 ± 68 | 0 | −499 ± 79 |
| 300 | −120 ± 58 | −470 ± 70 | +7 | −583 ± 91 |
| 600 | −220 ± 111 | −511 ± 51 | +24 | −707 ± 122 |

Between 300 and 600 K the slope is (−707 − (−583))/300 = −0.413 meV/K. The patterns' own slopes in the supercell are −0.542, −0.199 and −0.257 meV/K, with a standard error of 0.106. The errors from the levels, the size and the amplitudes change between those temperatures by 0.000, 0.139 and 0.029 meV/K, and all four in quadrature give ±0.177 meV/K.

If one phonon of energy E did it all, the supercell's shift would be A coth(E/2kT). A least-squares fit to the three temperatures gives A = −73.5 meV and E = 36.1 meV, and misses by at most 1.9 meV. Fitted one at a time, the patterns give 37.2, 37.0 and 33.3 meV, a standard error of 1.3. Fitted in the same way, the wider groups of levels give 36.1. The supercell's mean phonon has 56.9 meV.

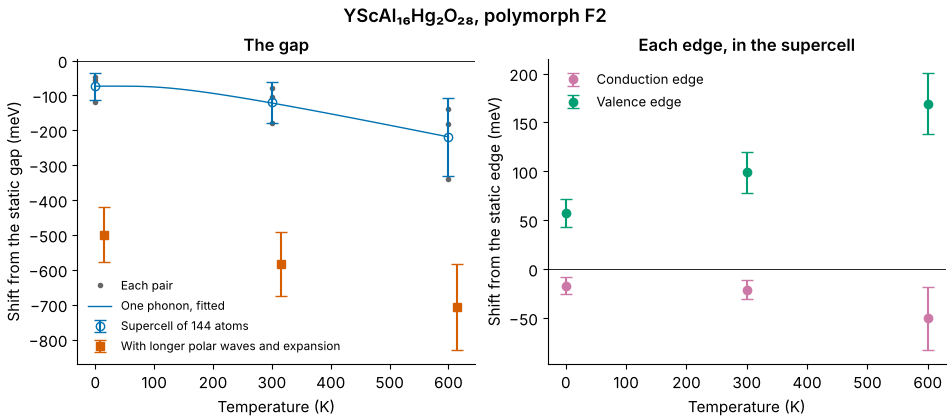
The gap's shift from its value with the atoms at rest, with its error bars (left), and each edge's shift in the main supercell, with its standard error (right). Points of one temperature are set a little apart.

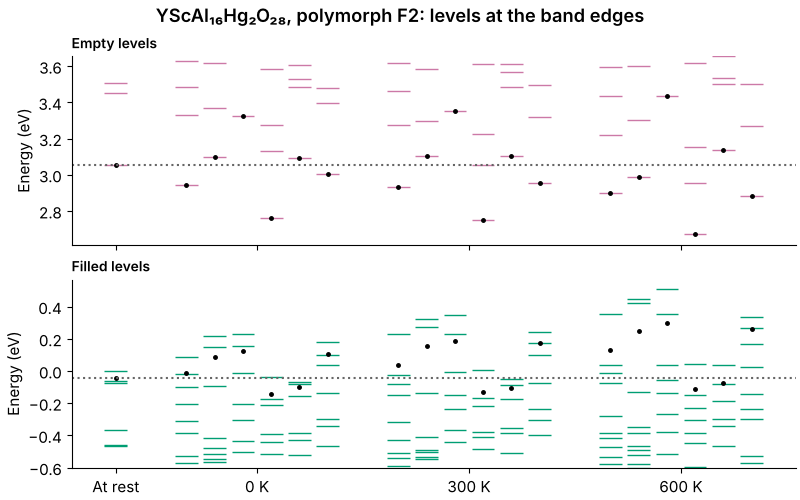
The levels at each band edge's wave vector in the main supercell, at rest and in each displaced arrangement that is used, measured from the highest filled level at rest. Black dots are the means that stand for the edges, and the dotted lines are those at rest.

### Limits

No bar covers the functional's error in the coupling, or the error of the expansion's part. Self-trapping and spin–orbit coupling are left out. Each edge is followed at one wave vector, and another may pass it.

The phonons are those of the potential's own structure, whose atoms lie up to 0.12 Å from DFT's.

Fröhlich's coupling constant is 7.6 for holes and 4.5 for electrons, from the masses at the very edges and summed over all polar phonons (thermally averaged masses and one effective phonon, as used for mobility, give other values). The longer polar waves are taken only to lowest order, which no bar covers.

The longer polar waves' part is for a free electron and a free hole, and would be smaller for a bound pair. Its bar is from halving and doubling the masses.

The expansion by zero-point motion is left out.

### Wall time and hardware

Phonons by finite displacements in PET-MAD, supercells of 144 and 48 atoms: 126 s of wall time on 16 virtual x86-64 CPUs (AMD EPYC), loading included
VASP, r²SCAN+rVV10, self-consistent supercell of 144 atoms: 9 min of wall time in one run, on 60 virtual x86-64 CPUs of shared hosts
VASP, r²SCAN+rVV10, self-consistent supercell of 144 atoms: a median of 27.5 min of wall time each (17 to 43 over 18 runs, to the nearest minute), on 16 virtual x86-64 CPUs of shared hosts
VASP, r²SCAN+rVV10, self-consistent supercell of 48 atoms: a median of 1 min of wall time each (1 to 5 over 5 runs, to the nearest minute), on 60 virtual x86-64 CPUs of shared hosts

Further known sources of error: the mesh of k-points or wave vectors.

## Molecular dynamics of YScAl16Hg2O28, polymorph F2

Classical molecular dynamics in a learned interatomic potential, by velocity Verlet with stochastic rescaling of the velocities and of the cell, which sample the constant-temperature, constant-pressure ensemble. It asks whether the structure survives heat, where it melts, and how its atoms move. The nuclei are classical, which overstates the heat capacity and the expansion of light or stiffly bound atoms near room temperature, and understates their motion. The potential has no explicit electrons. The runs last tens of picoseconds in small boxes, so surviving them shows that nothing happens quickly, and says nothing of slow decomposition.

Polymorph F2 has several orderings. Only F2-1 was run, and it stands for orderings that have 99% of the weight at 300 K. No run is long enough for the orderings to come to equilibrium, so each keeps the one that it began with unless atoms are seen to move.

### The box

Relaxed again in the learned potential, the cell has 48 atoms, with a = 7.191, b = 7.403 and c = 9.610 Å, α = 96.9°, β = 96.5° and γ = 97.4°. Its volume is 10.403 Å³ per atom, 0.2% less than in r²SCAN+rVV10. This is the smallest cell with its shortest edges, and all directions below refer to it.

| Atom | Element | x | y | z |
| --- | --- | --- | --- | --- |
| 1 | O | 0.4716 | 0.3076 | 0.8796 |
| 2 | O | 0.1271 | 0.9219 | 0.5892 |
| 3 | O | 0.2529 | 0.8013 | 0.0993 |
| 4 | O | 0.0556 | 0.8698 | 0.2977 |
| 5 | O | 0.3550 | 0.9381 | 0.8675 |
| 6 | O | 0.9398 | 0.5121 | 0.2902 |
| 7 | O | 0.8506 | 0.6749 | 0.0688 |
| 8 | O | 0.7163 | 0.0493 | 0.8661 |
| 9 | O | 0.5987 | 0.6785 | 0.8729 |
| 10 | O | 0.4825 | 0.5573 | 0.1109 |
| 11 | O | 0.4130 | 0.2486 | 0.5466 |
| 12 | O | 0.6033 | 0.9202 | 0.0860 |
| 13 | O | 0.2919 | 0.6259 | 0.3126 |
| 14 | O | 0.1142 | 0.4152 | 0.0863 |
| 15 | O | 0.9658 | 0.7995 | 0.8169 |
| 16 | O | 0.0507 | 0.5016 | 0.5895 |
| 17 | O | 0.7251 | 0.3233 | 0.0847 |
| 18 | O | 0.5594 | 0.3871 | 0.3314 |
| 19 | O | 0.8275 | 0.4279 | 0.8166 |
| 20 | O | 0.1673 | 0.2444 | 0.2973 |
| 21 | O | 0.3391 | 0.1878 | 0.0855 |
| 22 | O | 0.2265 | 0.5550 | 0.8662 |
| 23 | O | 0.7589 | 0.1344 | 0.5810 |
| 24 | O | 0.9610 | 0.0329 | 0.0938 |
| 25 | O | 0.8174 | 0.1474 | 0.3247 |
| 26 | O | 0.0794 | 0.1853 | 0.8009 |
| 27 | O | 0.6912 | 0.7593 | 0.3145 |
| 28 | O | 0.4288 | 0.0045 | 0.3219 |
| 29 | Al | 0.1455 | 0.9617 | 0.7721 |
| 30 | Al | 0.5349 | 0.1229 | 0.9820 |
| 31 | Al | 0.0743 | 0.6450 | 0.1648 |
| 32 | Al | 0.6990 | 0.5243 | 0.2316 |
| 33 | Al | 0.3996 | 0.7445 | 0.9535 |
| 34 | Al | 0.8005 | 0.8593 | 0.9465 |
| 35 | Al | 0.3364 | 0.3978 | 0.2238 |
| 36 | Al | 0.9407 | 0.2725 | 0.1868 |
| 37 | Al | 0.6702 | 0.4835 | 0.9476 |
| 38 | Al | 0.0134 | 0.5725 | 0.7655 |
| 39 | Al | 0.5924 | 0.1902 | 0.4218 |
| 40 | Al | 0.2129 | 0.0271 | 0.1936 |
| 41 | Al | 0.8266 | 0.1953 | 0.7653 |
| 42 | Al | 0.2493 | 0.3426 | 0.9393 |
| 43 | Al | 0.8230 | 0.9227 | 0.2262 |
| 44 | Al | 0.4598 | 0.7859 | 0.2360 |
| 45 | Sc | 0.1081 | 0.6910 | 0.4552 |
| 46 | Y | 0.0915 | 0.1890 | 0.5062 |
| 47 | Hg | 0.5814 | 0.8656 | 0.5983 |
| 48 | Hg | 0.4764 | 0.5275 | 0.6077 |

It was repeated 2×2×2 times, which gives 384 atoms and a box 14.1 Å wide at its narrowest. The time step was 2 fs, set by the lightest atom.

### Heating until it flows

Three independent runs began at 100 K and were heated at 20 K/ps at zero pressure, with the cell free to change size and shape. The first run's table has every element. Each row is a mean over 2 ps. An element's order is the projection of its 20 strongest Bragg amplitudes on those of the crystal at rest, Re Σ F(hkl) F₀(hkl)* / Σ |F₀(hkl)|². Vibration lowers it gently, and melting takes it to 0. Its move is the mean squared shift, in Å², of its atoms' mean positions since two rows before. The order counts as lost from where its mean over the atoms stays under 0.25, which sliding layers or turning groups can bring about too. The box flows from where every element's move stays over 1.5 Å².

| T (K) | Enthalpy (meV/atom) | V (Å³/atom) | O order | Al order | Sc order | Y order | Hg order | Mean order | O move | Al move | Sc move | Y move | Hg move |
| --- | --- | --- | --- | --- | --- | --- | --- | --- | --- | --- | --- | --- | --- |
| 120 | 0.0 | 10.437 | 0.99 | 0.99 | 1.00 | 1.00 | 0.99 | 0.99 | 0.00 | 0.00 | 0.00 | 0.00 | 0.00 |
| 160 | 11.6 | 10.441 | 0.99 | 0.99 | 1.00 | 1.00 | 0.98 | 0.99 | 0.00 | 0.00 | 0.00 | 0.00 | 0.00 |
| 200 | 22.7 | 10.449 | 0.99 | 0.99 | 1.00 | 1.00 | 0.98 | 0.99 | 0.00 | 0.00 | 0.00 | 0.00 | 0.00 |
| 240 | 33.6 | 10.478 | 0.99 | 0.99 | 1.00 | 1.00 | 0.98 | 0.99 | 0.00 | 0.00 | 0.00 | 0.00 | 0.00 |
| 280 | 43.2 | 10.472 | 0.98 | 0.98 | 1.00 | 1.00 | 0.98 | 0.98 | 0.00 | 0.00 | 0.00 | 0.00 | 0.00 |
| 320 | 53.6 | 10.491 | 0.98 | 0.98 | 1.00 | 1.00 | 0.98 | 0.98 | 0.00 | 0.00 | 0.00 | 0.00 | 0.00 |
| 360 | 65.3 | 10.497 | 0.98 | 0.98 | 1.00 | 1.00 | 0.97 | 0.98 | 0.00 | 0.00 | 0.00 | 0.00 | 0.00 |
| 400 | 74.3 | 10.498 | 0.98 | 0.98 | 1.00 | 0.99 | 0.96 | 0.98 | 0.00 | 0.00 | 0.00 | 0.00 | 0.01 |
| 440 | 81.8 | 10.520 | 0.97 | 0.97 | 0.99 | 0.99 | 0.94 | 0.97 | 0.00 | 0.00 | 0.00 | 0.00 | 0.01 |
| 480 | 97.1 | 10.530 | 0.97 | 0.97 | 0.99 | 0.99 | 0.95 | 0.97 | 0.00 | 0.00 | 0.00 | 0.00 | 0.00 |
| 520 | 104.4 | 10.523 | 0.97 | 0.97 | 0.99 | 0.99 | 0.94 | 0.97 | 0.00 | 0.00 | 0.00 | 0.00 | 0.02 |
| 560 | 115.8 | 10.541 | 0.96 | 0.96 | 0.99 | 0.99 | 0.95 | 0.96 | 0.00 | 0.00 | 0.00 | 0.00 | 0.01 |
| 600 | 126.5 | 10.561 | 0.96 | 0.97 | 0.99 | 0.99 | 0.94 | 0.96 | 0.00 | 0.00 | 0.00 | 0.00 | 0.01 |
| 640 | 141.0 | 10.576 | 0.95 | 0.96 | 0.99 | 0.99 | 0.95 | 0.96 | 0.00 | 0.00 | 0.00 | 0.00 | 0.01 |
| 680 | 151.2 | 10.581 | 0.96 | 0.96 | 0.99 | 0.99 | 0.94 | 0.96 | 0.00 | 0.00 | 0.00 | 0.00 | 0.01 |
| 720 | 160.3 | 10.595 | 0.95 | 0.95 | 0.99 | 0.99 | 0.92 | 0.95 | 0.00 | 0.00 | 0.00 | 0.00 | 0.01 |
| 760 | 175.6 | 10.621 | 0.95 | 0.95 | 0.99 | 0.99 | 0.92 | 0.95 | 0.00 | 0.00 | 0.00 | 0.00 | 0.01 |
| 800 | 183.6 | 10.616 | 0.95 | 0.95 | 0.99 | 0.99 | 0.90 | 0.95 | 0.00 | 0.00 | 0.00 | 0.00 | 0.01 |
| 840 | 197.3 | 10.638 | 0.94 | 0.95 | 0.99 | 0.98 | 0.92 | 0.95 | 0.00 | 0.00 | 0.00 | 0.00 | 0.01 |
| 880 | 203.1 | 10.647 | 0.94 | 0.95 | 0.99 | 0.99 | 0.90 | 0.95 | 0.00 | 0.00 | 0.00 | 0.00 | 0.02 |
| 920 | 210.8 | 10.672 | 0.94 | 0.94 | 0.99 | 0.98 | 0.89 | 0.94 | 0.00 | 0.00 | 0.00 | 0.00 | 0.01 |
| 960 | 232.0 | 10.661 | 0.93 | 0.94 | 0.99 | 0.98 | 0.92 | 0.93 | 0.00 | 0.00 | 0.00 | 0.00 | 0.01 |
| 1000 | 241.4 | 10.669 | 0.93 | 0.94 | 0.99 | 0.98 | 0.92 | 0.93 | 0.00 | 0.00 | 0.00 | 0.00 | 0.02 |
| 1040 | 249.2 | 10.723 | 0.93 | 0.94 | 0.99 | 0.98 | 0.91 | 0.94 | 0.00 | 0.00 | 0.00 | 0.00 | 0.01 |
| 1080 | 265.7 | 10.734 | 0.92 | 0.93 | 0.99 | 0.98 | 0.88 | 0.92 | 0.00 | 0.00 | 0.00 | 0.00 | 0.01 |
| 1120 | 265.4 | 10.713 | 0.93 | 0.93 | 0.99 | 0.98 | 0.87 | 0.93 | 0.00 | 0.00 | 0.00 | 0.00 | 0.01 |
| 1160 | 286.8 | 10.751 | 0.92 | 0.93 | 0.98 | 0.98 | 0.87 | 0.92 | 0.00 | 0.00 | 0.00 | 0.00 | 0.02 |
| 1200 | 295.5 | 10.735 | 0.91 | 0.92 | 0.98 | 0.97 | 0.85 | 0.91 | 0.00 | 0.01 | 0.00 | 0.01 | 0.10 |
| 1240 | 305.4 | 10.761 | 0.91 | 0.91 | 0.98 | 0.97 | 0.84 | 0.91 | 0.00 | 0.02 | 0.00 | 0.01 | 0.07 |
| 1280 | 319.1 | 10.777 | 0.91 | 0.90 | 0.98 | 0.97 | 0.84 | 0.90 | 0.00 | 0.01 | 0.00 | 0.01 | 0.10 |
| 1320 | 332.1 | 10.808 | 0.89 | 0.89 | 0.98 | 0.97 | 0.85 | 0.89 | 0.01 | 0.02 | 0.00 | 0.01 | 0.07 |
| 1360 | 337.9 | 10.872 | 0.72 | 0.78 | 0.97 | 0.96 | 0.78 | 0.76 | 0.12 | 0.12 | 0.04 | 0.06 | 0.19 |
| 1400 | 345.4 | 10.914 | 0.72 | 0.79 | 0.97 | 0.95 | 0.79 | 0.76 | 0.09 | 0.09 | 0.03 | 0.03 | 0.13 |
| 1440 | 352.1 | 10.952 | 0.68 | 0.77 | 0.95 | 0.95 | 0.77 | 0.72 | 0.00 | 0.01 | 0.01 | 0.01 | 0.05 |
| 1480 | 359.6 | 10.950 | 0.67 | 0.75 | 0.96 | 0.96 | 0.78 | 0.71 | 0.01 | 0.02 | 0.01 | 0.01 | 0.06 |
| 1520 | 381.5 | 10.995 | 0.71 | 0.79 | 0.97 | 0.96 | 0.79 | 0.75 | 0.01 | 0.02 | 0.01 | 0.01 | 0.08 |
| 1560 | 389.3 | 11.038 | 0.70 | 0.78 | 0.97 | 0.96 | 0.78 | 0.74 | 0.01 | 0.03 | 0.01 | 0.01 | 0.05 |
| 1600 | 396.2 | 10.957 | 0.69 | 0.77 | 0.96 | 0.96 | 0.77 | 0.73 | 0.01 | 0.01 | 0.01 | 0.01 | 0.06 |
| 1640 | 414.3 | 10.912 | 0.82 | 0.84 | 0.97 | 0.96 | 0.76 | 0.83 | 0.04 | 0.06 | 0.01 | 0.06 | 0.12 |
| 1680 | 438.4 | 10.953 | 0.84 | 0.83 | 0.96 | 0.95 | 0.75 | 0.84 | 0.11 | 0.16 | 0.04 | 0.08 | 0.26 |
| 1720 | 426.6 | 10.909 | 0.87 | 0.86 | 0.97 | 0.96 | 0.79 | 0.87 | 0.03 | 0.04 | 0.01 | 0.02 | 0.08 |
| 1760 | 448.8 | 10.957 | 0.85 | 0.86 | 0.97 | 0.97 | 0.82 | 0.86 | 0.01 | 0.02 | 0.02 | 0.03 | 0.07 |
| 1800 | 458.6 | 10.988 | 0.85 | 0.87 | 0.97 | 0.97 | 0.77 | 0.86 | 0.01 | 0.02 | 0.00 | 0.02 | 0.08 |
| 1840 | 458.1 | 10.892 | 0.86 | 0.86 | 0.97 | 0.96 | 0.82 | 0.86 | 0.01 | 0.03 | 0.01 | 0.02 | 0.07 |
| 1880 | 491.1 | 11.002 | 0.83 | 0.84 | 0.96 | 0.95 | 0.78 | 0.84 | 0.02 | 0.05 | 0.02 | 0.02 | 0.24 |
| 1920 | 512.0 | 11.058 | 0.84 | 0.85 | 0.96 | 0.95 | 0.75 | 0.84 | 0.02 | 0.03 | 0.01 | 0.03 | 0.10 |
| 1960 | 516.3 | 11.023 | 0.82 | 0.82 | 0.94 | 0.96 | 0.76 | 0.82 | 0.02 | 0.03 | 0.02 | 0.05 | 0.13 |
| 2000 | 518.1 | 11.056 | 0.84 | 0.84 | 0.97 | 0.95 | 0.72 | 0.84 | 0.02 | 0.03 | 0.01 | 0.03 | 0.10 |
| 2040 | 534.1 | 11.097 | 0.73 | 0.77 | 0.95 | 0.93 | 0.74 | 0.75 | 0.12 | 0.14 | 0.04 | 0.10 | 0.18 |
| 2080 | 558.6 | 11.207 | 0.63 | 0.72 | 0.94 | 0.92 | 0.70 | 0.68 | 0.16 | 0.16 | 0.06 | 0.13 | 0.34 |
| 2120 | 564.1 | 11.253 | 0.56 | 0.66 | 0.92 | 0.92 | 0.63 | 0.61 | 0.05 | 0.08 | 0.06 | 0.04 | 0.18 |
| 2160 | 577.7 | 11.269 | 0.55 | 0.64 | 0.94 | 0.92 | 0.66 | 0.60 | 0.04 | 0.09 | 0.05 | 0.10 | 0.36 |
| 2200 | 593.9 | 11.216 | 0.59 | 0.66 | 0.95 | 0.91 | 0.69 | 0.63 | 0.03 | 0.08 | 0.04 | 0.15 | 0.39 |
| 2240 | 605.7 | 11.221 | 0.55 | 0.64 | 0.93 | 0.91 | 0.67 | 0.60 | 0.02 | 0.07 | 0.03 | 0.07 | 0.58 |
| 2280 | 603.2 | 11.247 | 0.54 | 0.62 | 0.93 | 0.92 | 0.63 | 0.59 | 0.02 | 0.08 | 0.05 | 0.03 | 0.35 |
| 2320 | 642.3 | 11.353 | 0.55 | 0.64 | 0.92 | 0.92 | 0.70 | 0.60 | 0.01 | 0.02 | 0.01 | 0.03 | 0.12 |
| 2360 | 628.9 | 11.286 | 0.63 | 0.69 | 0.95 | 0.92 | 0.69 | 0.67 | 0.04 | 0.05 | 0.04 | 0.06 | 0.29 |
| 2400 | 647.1 | 11.317 | 0.64 | 0.68 | 0.94 | 0.91 | 0.73 | 0.67 | 0.03 | 0.06 | 0.03 | 0.05 | 0.08 |
| 2440 | 658.3 | 11.457 | 0.66 | 0.71 | 0.95 | 0.92 | 0.72 | 0.69 | 0.02 | 0.02 | 0.02 | 0.05 | 0.13 |
| 2480 | 673.6 | 11.384 | 0.67 | 0.72 | 0.87 | 0.87 | 0.60 | 0.69 | 0.19 | 0.27 | 0.17 | 0.30 | 0.59 |
| 2520 | 692.7 | 11.394 | 0.63 | 0.68 | 0.86 | 0.88 | 0.57 | 0.66 | 0.18 | 0.30 | 0.18 | 0.33 | 0.55 |
| 2560 | 696.3 | 11.483 | 0.63 | 0.69 | 0.86 | 0.88 | 0.58 | 0.66 | 0.03 | 0.11 | 0.06 | 0.07 | 0.79 |
| 2600 | 710.0 | 11.518 | 0.63 | 0.67 | 0.87 | 0.84 | 0.52 | 0.65 | 0.06 | 0.23 | 0.14 | 0.29 | 1.51 |
| 2640 | 738.2 | 11.502 | 0.57 | 0.62 | 0.80 | 0.80 | 0.48 | 0.59 | 0.09 | 0.26 | 0.26 | 0.25 | 1.27 |
| 2680 | 745.1 | 11.528 | 0.57 | 0.62 | 0.74 | 0.79 | 0.48 | 0.59 | 0.04 | 0.07 | 0.35 | 0.11 | 0.79 |
| 2720 | 768.0 | 11.605 | 0.56 | 0.58 | 0.82 | 0.81 | 0.45 | 0.57 | 0.06 | 0.25 | 0.15 | 0.13 | 0.47 |
| 2760 | 782.2 | 11.568 | 0.55 | 0.58 | 0.86 | 0.85 | 0.43 | 0.57 | 0.08 | 0.31 | 0.33 | 0.23 | 1.59 |
| 2800 | 805.5 | 11.706 | 0.55 | 0.57 | 0.81 | 0.80 | 0.44 | 0.56 | 0.21 | 0.25 | 0.35 | 0.24 | 2.05 |
| 2840 | 823.1 | 11.788 | 0.46 | 0.47 | 0.80 | 0.70 | 0.38 | 0.47 | 0.51 | 0.41 | 0.26 | 0.41 | 1.56 |
| 2880 | 886.2 | 12.137 | 0.29 | 0.31 | 0.67 | 0.65 | 0.33 | 0.32 | 1.23 | 1.21 | 1.31 | 1.14 | 3.16 |
| 2920 | 965.1 | 12.979 | 0.02 | 0.06 | 0.40 | 0.44 | 0.24 | 0.06 | 3.58 | 3.30 | 3.71 | 3.60 | 5.40 |
| 2960 | 999.6 | 13.037 | 0.00 | 0.01 | 0.19 | 0.30 | 0.09 | 0.02 | 7.18 | 5.55 | 4.11 | 7.03 | 7.67 |
| 3000 | 999.1 | 13.398 | 0.00 | 0.03 | 0.21 | 0.19 | 0.05 | 0.02 | 7.56 | 6.05 | 4.31 | 7.97 | 11.33 |
| 3040 | 1026.0 | 13.204 | 0.00 | 0.01 | 0.21 | 0.19 | 0.03 | 0.01 | 7.90 | 5.96 | 3.31 | 6.69 | 11.76 |
| 3080 | 1044.7 | 13.436 | 0.00 | -0.01 | 0.21 | 0.03 | 0.08 | 0.01 | 7.22 | 6.29 | 4.71 | 7.83 | 9.79 |
| 3120 | 1026.6 | 13.548 | 0.00 | 0.01 | 0.17 | 0.04 | 0.05 | 0.01 | 9.17 | 7.83 | 5.84 | 24.62 | 17.31 |
| 3160 | 1037.2 | 13.588 | 0.01 | 0.00 | 0.05 | 0.03 | 0.00 | 0.01 | 8.95 | 7.11 | 11.68 | 13.82 | 14.85 |

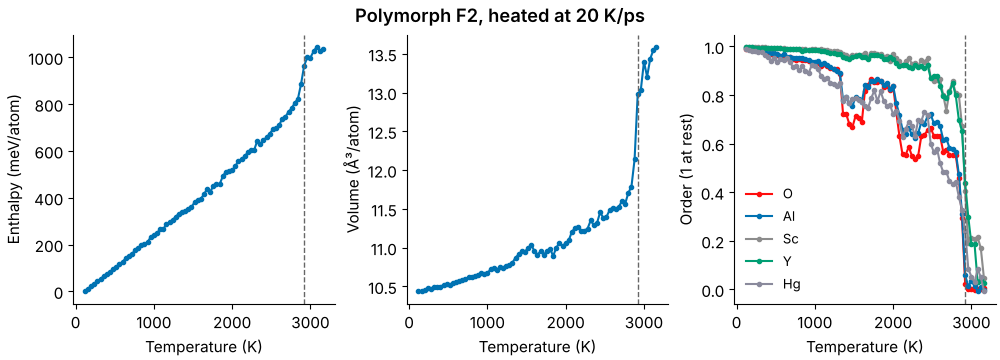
The enthalpy (from the first point), volume and each element's order as polymorph F2 is heated at 20 K/ps in the learned potential. The dashed line, at 2920 K, is where the order's mean over the atoms falls under 0.25 for good.

Heated at 20 K/ps, the crystal lost its order at about 2920 K and flowed from there. A perfect crystal with no surface superheats at this rate, so it would melt below where it flowed.

Another run, with the order's mean over the atoms, and the least move among the elements:

| T (K) | Enthalpy (meV/atom) | V (Å³/atom) | Mean order | Move |
| --- | --- | --- | --- | --- |
| 120 | 0.0 | 10.434 | 0.99 | 0.00 |
| 160 | 10.6 | 10.440 | 0.99 | 0.00 |
| 200 | 20.4 | 10.445 | 0.99 | 0.00 |
| 240 | 31.1 | 10.461 | 0.99 | 0.00 |
| 280 | 40.2 | 10.462 | 0.98 | 0.00 |
| 320 | 51.9 | 10.476 | 0.98 | 0.00 |
| 360 | 63.1 | 10.490 | 0.98 | 0.00 |
| 400 | 75.4 | 10.494 | 0.98 | 0.00 |
| 440 | 85.4 | 10.516 | 0.97 | 0.00 |
| 480 | 90.3 | 10.516 | 0.97 | 0.00 |
| 520 | 99.8 | 10.535 | 0.96 | 0.00 |
| 560 | 115.4 | 10.552 | 0.97 | 0.00 |
| 600 | 125.9 | 10.541 | 0.96 | 0.00 |
| 640 | 137.7 | 10.578 | 0.96 | 0.00 |
| 680 | 145.5 | 10.596 | 0.95 | 0.00 |
| 720 | 157.2 | 10.588 | 0.96 | 0.00 |
| 760 | 166.5 | 10.571 | 0.95 | 0.00 |
| 800 | 174.7 | 10.610 | 0.95 | 0.00 |
| 840 | 195.7 | 10.628 | 0.95 | 0.00 |
| 880 | 203.5 | 10.643 | 0.95 | 0.00 |
| 920 | 214.9 | 10.618 | 0.94 | 0.00 |
| 960 | 223.1 | 10.628 | 0.93 | 0.00 |
| 1000 | 238.0 | 10.669 | 0.93 | 0.00 |
| 1040 | 237.2 | 10.692 | 0.93 | 0.00 |
| 1080 | 249.1 | 10.695 | 0.93 | 0.00 |
| 1120 | 266.6 | 10.693 | 0.93 | 0.00 |
| 1160 | 277.6 | 10.747 | 0.93 | 0.00 |
| 1200 | 283.7 | 10.697 | 0.92 | 0.00 |
| 1240 | 298.7 | 10.790 | 0.86 | 0.01 |
| 1280 | 324.0 | 10.860 | 0.74 | 0.04 |
| 1320 | 321.3 | 10.891 | 0.75 | 0.01 |
| 1360 | 341.4 | 10.932 | 0.72 | 0.00 |
| 1400 | 349.0 | 10.900 | 0.76 | 0.00 |
| 1440 | 357.5 | 10.960 | 0.74 | 0.00 |
| 1480 | 366.9 | 10.915 | 0.75 | 0.00 |
| 1520 | 385.9 | 10.931 | 0.72 | 0.01 |
| 1560 | 396.4 | 10.950 | 0.71 | 0.00 |
| 1600 | 389.8 | 10.987 | 0.72 | 0.00 |
| 1640 | 428.6 | 11.039 | 0.69 | 0.00 |
| 1680 | 426.7 | 11.059 | 0.77 | 0.02 |
| 1720 | 442.6 | 10.992 | 0.76 | 0.07 |
| 1760 | 460.8 | 11.086 | 0.67 | 0.09 |
| 1800 | 459.9 | 11.029 | 0.68 | 0.01 |
| 1840 | 473.3 | 11.061 | 0.69 | 0.01 |
| 1880 | 490.6 | 11.136 | 0.76 | 0.01 |
| 1920 | 502.6 | 11.122 | 0.71 | 0.01 |
| 1960 | 489.8 | 11.123 | 0.74 | 0.01 |
| 2000 | 512.2 | 11.130 | 0.65 | 0.02 |
| 2040 | 518.8 | 11.062 | 0.60 | 0.04 |
| 2080 | 541.2 | 11.150 | 0.67 | 0.02 |
| 2120 | 580.6 | 11.295 | 0.58 | 0.02 |
| 2160 | 564.2 | 11.155 | 0.65 | 0.02 |
| 2200 | 592.3 | 11.223 | 0.62 | 0.03 |
| 2240 | 625.2 | 11.284 | 0.53 | 0.09 |
| 2280 | 608.9 | 11.142 | 0.60 | 0.05 |
| 2320 | 602.9 | 11.213 | 0.61 | 0.06 |
| 2360 | 633.3 | 11.351 | 0.56 | 0.04 |
| 2400 | 649.4 | 11.332 | 0.50 | 0.05 |
| 2440 | 670.6 | 11.359 | 0.43 | 0.07 |
| 2480 | 728.9 | 11.509 | 0.37 | 0.10 |
| 2520 | 750.6 | 11.774 | 0.40 | 0.36 |
| 2560 | 750.6 | 11.813 | 0.18 | 0.82 |
| 2600 | 790.5 | 12.044 | 0.14 | 0.96 |
| 2640 | 842.6 | 12.522 | 0.15 | 0.92 |
| 2680 | 857.6 | 12.670 | 0.11 | 1.95 |
| 2720 | 910.1 | 13.193 | 0.04 | 2.20 |
| 2760 | 917.2 | 13.195 | 0.01 | 2.12 |
| 2800 | 907.3 | 13.368 | 0.01 | 3.35 |
| 2840 | 969.9 | 13.532 | 0.00 | 3.75 |
| 2880 | 946.3 | 13.869 | 0.02 | 4.64 |
| 2920 | 992.2 | 13.712 | 0.01 | 4.02 |
| 2960 | 1012.1 | 13.681 | 0.01 | 4.66 |
| 3000 | 1003.3 | 13.670 | 0.02 | 4.92 |
| 3040 | 1025.0 | 13.454 | 0.02 | 4.68 |

Another run, with the order's mean over the atoms, and the least move among the elements:

| T (K) | Enthalpy (meV/atom) | V (Å³/atom) | Mean order | Move |
| --- | --- | --- | --- | --- |
| 120 | 0.0 | 10.428 | 0.99 | 0.00 |
| 160 | 10.7 | 10.435 | 0.99 | 0.00 |
| 200 | 21.9 | 10.452 | 0.99 | 0.00 |
| 240 | 31.7 | 10.455 | 0.98 | 0.00 |
| 280 | 42.9 | 10.477 | 0.98 | 0.00 |
| 320 | 50.7 | 10.476 | 0.98 | 0.00 |
| 360 | 63.7 | 10.481 | 0.97 | 0.00 |
| 400 | 74.8 | 10.486 | 0.97 | 0.00 |
| 440 | 81.7 | 10.501 | 0.97 | 0.00 |
| 480 | 94.2 | 10.521 | 0.97 | 0.00 |
| 520 | 104.5 | 10.540 | 0.97 | 0.00 |
| 560 | 110.6 | 10.541 | 0.97 | 0.00 |
| 600 | 124.5 | 10.564 | 0.96 | 0.00 |
| 640 | 135.7 | 10.563 | 0.96 | 0.00 |
| 680 | 146.2 | 10.580 | 0.96 | 0.00 |
| 720 | 158.7 | 10.575 | 0.95 | 0.00 |
| 760 | 171.0 | 10.617 | 0.95 | 0.00 |
| 800 | 184.2 | 10.635 | 0.95 | 0.00 |
| 840 | 196.0 | 10.653 | 0.94 | 0.00 |
| 880 | 203.2 | 10.658 | 0.95 | 0.00 |
| 920 | 215.3 | 10.697 | 0.94 | 0.00 |
| 960 | 215.2 | 10.665 | 0.94 | 0.00 |
| 1000 | 232.9 | 10.670 | 0.93 | 0.00 |
| 1040 | 249.8 | 10.676 | 0.93 | 0.00 |
| 1080 | 251.0 | 10.680 | 0.93 | 0.00 |
| 1120 | 268.7 | 10.722 | 0.91 | 0.00 |
| 1160 | 268.3 | 10.705 | 0.91 | 0.00 |
| 1200 | 288.4 | 10.753 | 0.92 | 0.00 |
| 1240 | 293.3 | 10.756 | 0.92 | 0.00 |
| 1280 | 296.5 | 10.751 | 0.91 | 0.00 |
| 1320 | 320.9 | 10.767 | 0.91 | 0.01 |
| 1360 | 329.6 | 10.745 | 0.88 | 0.01 |
| 1400 | 349.7 | 10.714 | 0.88 | 0.00 |
| 1440 | 369.8 | 10.807 | 0.87 | 0.00 |
| 1480 | 363.5 | 10.832 | 0.88 | 0.00 |
| 1520 | 368.7 | 10.791 | 0.88 | 0.00 |
| 1560 | 391.6 | 10.835 | 0.87 | 0.01 |
| 1600 | 394.5 | 10.810 | 0.87 | 0.01 |
| 1640 | 417.1 | 10.883 | 0.86 | 0.00 |
| 1680 | 436.7 | 10.873 | 0.86 | 0.00 |
| 1720 | 433.7 | 10.872 | 0.86 | 0.01 |
| 1760 | 457.5 | 10.923 | 0.85 | 0.00 |
| 1800 | 448.9 | 10.955 | 0.86 | 0.01 |
| 1840 | 469.8 | 10.957 | 0.84 | 0.02 |
| 1880 | 483.4 | 10.961 | 0.83 | 0.02 |
| 1920 | 496.8 | 10.986 | 0.80 | 0.03 |
| 1960 | 503.1 | 10.974 | 0.84 | 0.01 |
| 2000 | 526.8 | 11.036 | 0.83 | 0.03 |
| 2040 | 536.0 | 11.058 | 0.82 | 0.03 |
| 2080 | 557.4 | 11.168 | 0.81 | 0.02 |
| 2120 | 582.4 | 11.175 | 0.81 | 0.02 |
| 2160 | 577.9 | 11.147 | 0.77 | 0.03 |
| 2200 | 570.4 | 11.193 | 0.81 | 0.01 |
| 2240 | 601.9 | 11.242 | 0.78 | 0.02 |
| 2280 | 625.9 | 11.306 | 0.78 | 0.05 |
| 2320 | 637.0 | 11.262 | 0.77 | 0.04 |
| 2360 | 633.3 | 11.216 | 0.77 | 0.05 |
| 2400 | 648.2 | 11.226 | 0.76 | 0.06 |
| 2440 | 656.3 | 11.235 | 0.74 | 0.05 |
| 2480 | 661.1 | 11.306 | 0.74 | 0.04 |
| 2520 | 698.4 | 11.390 | 0.75 | 0.06 |
| 2560 | 712.8 | 11.369 | 0.74 | 0.06 |
| 2600 | 731.1 | 11.415 | 0.72 | 0.04 |
| 2640 | 758.9 | 11.564 | 0.73 | 0.08 |
| 2680 | 750.0 | 11.520 | 0.69 | 0.04 |
| 2720 | 748.6 | 11.475 | 0.73 | 0.07 |
| 2760 | 778.0 | 11.594 | 0.67 | 0.15 |
| 2800 | 799.3 | 11.689 | 0.66 | 0.09 |
| 2840 | 822.5 | 11.897 | 0.60 | 0.12 |
| 2880 | 890.8 | 12.205 | 0.38 | 0.95 |
| 2920 | 968.3 | 13.083 | 0.09 | 2.98 |
| 2960 | 991.1 | 13.417 | 0.03 | 4.27 |
| 3000 | 1017.2 | 13.567 | 0.03 | 4.43 |
| 3040 | 1019.8 | 13.635 | 0.03 | 4.89 |
| 3080 | 1013.5 | 13.843 | 0.02 | 6.63 |
| 3120 | 1050.2 | 13.893 | 0.01 | 4.88 |
| 3160 | 1072.6 | 13.488 | 0.02 | 5.95 |

Read in the same way, the runs give:

| Run | Order lost (K) | Flows (K) |
| --- | --- | --- |
| 1 | 2920 | 2920 |
| 2 | 2560 | 2680 |
| 3 | 2920 | 2920 |

Over 3 independent heating runs the order was lost at 2800 ± 120 K. That error is the runs' scatter, and leaves out the potential's own. It is the standard error of the mean, or half the step between rows if that is larger.

### The crystal beside its own melt

A second copy of the box was melted, and cooled to 2080 K. That melt and the crystal were each followed there for 8 ps at zero pressure. The enthalpy is from the crystal at rest. Errors are from five blocks, and are doubled, since blocks so short are correlated.

|  | Enthalpy (meV/atom) | V (Å³/atom) |
| --- | --- | --- |
| Crystal | 583.1 ± 2.8 | 11.117 ± 0.038 |
| Melt | 706.4 ± 8.5 | 13.300 ± 0.055 |

So the heat of melting at that temperature is 706.4 − 583.1 = 123 ± 9 meV per atom, and the volume changes by 13.300/11.117 − 1 = 20%. A melt that is thick at that temperature may not have had time to settle, which those errors leave out.

A surface takes away the barrier to melting, so such a melt was stacked on a slab of the crystal 29.2 Å thick, cut across the a axis where that leaves the least dipole. That gave 1152 atoms, 47.7 Å long, with two interfaces of 294 Å². Copies settled for 4 ps at each temperature and then ran for 40 ps at zero pressure. Melting takes up heat and freezing gives it out, so the enthalpy shows which side grows. The table has it in meV per atom, from the mean of each run's first three values.

| Time (ps) | 1680 K | 1890 K | 2100 K | 2310 K | 2520 K | 2730 K |
| --- | --- | --- | --- | --- | --- | --- |
| 1 | 0.5 | -2.2 | 12.8 | -1.0 | -25.4 | -10.9 |
| 3 | 1.7 | -0.5 | -2.2 | -0.7 | -0.2 | -2.1 |
| 5 | -2.1 | 2.6 | -10.6 | 1.7 | 25.6 | 13.0 |
| 7 | -18.2 | 5.3 | -3.7 | 0.7 | 32.1 | 12.0 |
| 9 | -2.1 | -7.1 | 14.6 | 4.3 | 20.6 | 10.2 |
| 11 | -7.9 | -5.2 | 4.8 | 20.4 | 27.6 | 12.6 |
| 13 | -3.9 | -9.9 | 1.0 | 19.6 | 25.9 | 17.6 |
| 15 | -7.2 | -8.0 | 8.7 | 11.7 | 10.8 | 12.1 |
| 17 | -0.3 | -9.7 | -2.2 | 27.6 | 29.0 | -5.8 |
| 19 | -10.6 | -12.4 | 0.2 | 46.0 | 26.7 | 18.7 |
| 21 | -17.8 | -7.5 | 4.2 | 33.8 | 19.7 | 2.5 |
| 23 | -4.5 | -9.4 | -6.6 | 53.8 | 19.8 | -3.3 |
| 25 | -6.7 | -0.7 | 14.4 | 57.6 | 41.0 | -6.5 |
| 27 | -7.2 | -7.2 | -3.5 | 52.0 | 33.3 | 10.0 |
| 29 | -7.4 | -10.0 | 5.6 | 55.1 | 40.2 | 4.6 |
| 31 | -15.6 | -8.9 | -4.2 | 54.8 | 30.2 | 20.1 |
| 33 | -22.9 | -7.9 | -1.1 | 52.3 | 24.9 | 26.9 |
| 35 | -20.8 | -11.0 | 4.0 | 48.6 | 21.4 | 20.5 |
| 37 | -15.3 | -10.7 | 7.8 | 60.2 | 21.5 | 13.9 |
| 39 | -16.1 | -0.2 | 3.1 | 59.5 | 22.8 | 20.9 |

The mean of the last three values, over the heat of melting of 123 meV per atom, is the run's rise, which is about the share of the box that melted between those times. It misses what melted sooner, so it can be small in a hot run whose slab has gone. Its error is from the scatter between successive values, taken 1.6 times since they are correlated. The table also gives the share of each element's atoms in the slab that ended within 1.5 Å of where they began, and the share of the melt's atoms within 0.7 Å of the crystal's lattice, carried on beyond its faces, at the start and at the end. A run melts if its rise is over 6% and over twice its error. If instead no element kept 30% of its places, its slab counts as gone, by melting while it settled, provided that a colder run melted. Otherwise it has only left its places, as sliding would do too. It grows if half the melt ends on the lattice, or if the enthalpy fell by 6% and the share on the lattice rose by 10 points, since a cold melt also gives out heat by relaxing.

| T (K) | Rise (%) | O kept (%) | Al kept (%) | Sc kept (%) | Y kept (%) | Hg kept (%) | Melt on the lattice (%) | Verdict |
| --- | --- | --- | --- | --- | --- | --- | --- | --- |
| 1680 | -14 ± 6 | 92 | 90 | 81 | 81 | 84 | 10 to 12 | steady |
| 1890 | -6 ± 4 | 92 | 89 | 94 | 94 | 81 | 8 to 11 | steady |
| 2100 | 4 ± 8 | 76 | 77 | 75 | 69 | 38 | 9 to 7 | steady |
| 2310 | 45 ± 7 | 12 | 16 | 19 | 0 | 12 | 7 to 7 | melts |
| 2520 | 18 ± 9 | 2 | 3 | 0 | 6 | 0 | 6 to 4 | slab gone |
| 2730 | 15 ± 8 | 0 | 0 | 0 | 0 | 0 | 8 to 5 | slab gone |

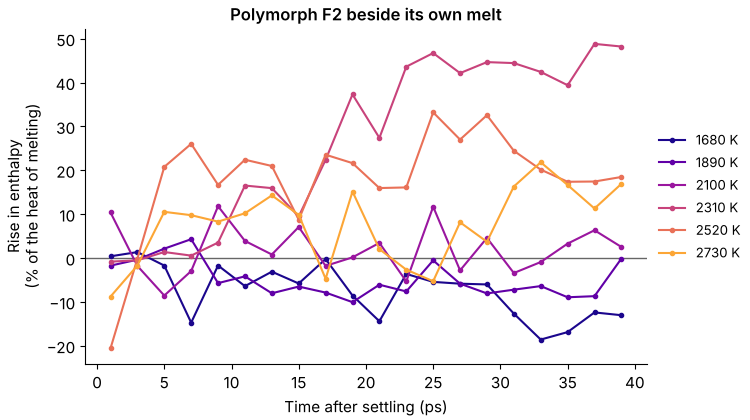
The enthalpy of a box of polymorph F2 and its melt against time, at 6 temperatures, from each run's start and as a share of the heat of melting. A rising line is melting, and a falling one is growth or a relaxing melt. A level line is a slab that neither melts nor grows, or one that has already gone. At 2520 and 2730 K the slab had gone, but any rise from the run's start to its end is too small or too uncertain to show by itself that it melted.

Beside its own melt it melted from 2310 K, and at 2100 K did not clearly melt in 40 ps. It was never seen to grow, so the melting point may be well below 2310 K, and below runs in which the slab stood. A complex crystal grows far more slowly than it melts, and a slab this thin can melt a little below the bulk. This is melting to a liquid of the same composition, and a real sample may first split into other compounds, which takes longer than any of these runs.

### Runs at fixed temperatures

Independent runs began from the crystal at rest. Each settled for 10 ps and was measured for 20 ps at zero pressure, and then ran for 20 ps in its mean cell with a weak thermostat, so that the vibrations are undisturbed. The temperatures were chosen from the runs above. The enthalpy is measured from the crystal at rest, and errors are from five blocks.

| T set (K) | T found (K) | Enthalpy (meV/atom) | V (Å³/atom) | a (Å) | b (Å) | c (Å) | α (°) | β (°) | γ (°) |
| --- | --- | --- | --- | --- | --- | --- | --- | --- | --- |
| 300 | 304 | 79.6 ± 0.8 | 10.478 ± 0.003 | 7.215 ± 0.002 | 7.417 ± 0.001 | 9.633 ± 0.002 | 96.95 ± 0.02 | 96.68 ± 0.06 | 97.39 ± 0.02 |
| 750 | 753 | 199.2 ± 0.6 | 10.599 ± 0.003 | 7.242 ± 0.001 | 7.449 ± 0.002 | 9.667 ± 0.003 | 96.83 ± 0.11 | 96.83 ± 0.15 | 97.35 ± 0.05 |
| 1200 | 1190 | 318.6 ± 2.6 | 10.829 ± 0.018 | 7.302 ± 0.008 | 7.474 ± 0.003 | 9.741 ± 0.006 | 98.10 ± 0.33 | 93.67 ± 0.72 | 97.44 ± 0.04 |
| 1675 | 1648 | 448.7 ± 4.8 | 10.870 ± 0.011 | 7.322 ± 0.006 | 7.501 ± 0.003 | 9.725 ± 0.013 | 96.60 ± 0.12 | 96.61 ± 0.21 | 97.19 ± 0.10 |
| 2125 | 2118 | 591.1 ± 7.6 | 11.116 ± 0.026 | 7.393 ± 0.020 | 7.546 ± 0.007 | 9.800 ± 0.016 | 96.29 ± 0.19 | 97.21 ± 0.43 | 97.20 ± 0.08 |

A run that is still changing shows a drift. These are successive tenths of each measured stretch, as the enthalpy in meV per atom and V in Å³ per atom.

| Tenth | 300 K | 750 K | 1200 K | 1675 K | 2125 K |
| --- | --- | --- | --- | --- | --- |
| 1 | 77.4, 10.461 | 203.4, 10.599 | 324.5, 10.747 | 447.6, 10.850 | 597.5, 11.069 |
| 2 | 81.3, 10.492 | 199.0, 10.601 | 322.4, 10.780 | 447.3, 10.829 | 591.2, 11.144 |
| 3 | 81.0, 10.494 | 195.8, 10.574 | 328.6, 10.863 | 471.5, 10.905 | 604.4, 11.108 |
| 4 | 82.8, 10.481 | 203.7, 10.627 | 319.8, 10.836 | 458.8, 10.886 | 594.4, 11.099 |
| 5 | 81.2, 10.488 | 200.2, 10.621 | 316.4, 10.855 | 446.2, 10.825 | 577.5, 11.083 |
| 6 | 80.0, 10.474 | 198.6, 10.598 | 310.3, 10.851 | 437.7, 10.873 | 556.4, 11.019 |
| 7 | 79.5, 10.472 | 195.1, 10.598 | 321.8, 10.850 | 455.2, 10.865 | 569.3, 11.127 |
| 8 | 77.0, 10.468 | 200.0, 10.586 | 319.1, 10.877 | 448.6, 10.901 | 596.7, 11.095 |
| 9 | 77.6, 10.471 | 199.7, 10.611 | 307.3, 10.816 | 438.1, 10.877 | 603.1, 11.162 |
| 10 | 77.7, 10.475 | 196.6, 10.574 | 316.1, 10.817 | 436.6, 10.888 | 620.8, 11.257 |

Straight lines were put through the runs at 300, 750 and 1200 K. They take the two coldest runs, and further ones for as long as the framework stands, no element diffuses and the relaxed frame stays within 3 meV per atom of the coldest's (below). A line's slope is Σ (T − T̄) y / Σ (T − T̄)², where T is the temperature found and Σ (T − T̄)² = 392522 K². With y = ln V, the volume's expansion is 14.603/392522 = 37 ± 7 × 10⁻⁶/K. The same for a, b and c gives 13 ± 3, 9 ± 1 and 12 ± 3 × 10⁻⁶/K. With y the enthalpy in meV, the heat capacity is 105912/392522 = 0.2698 meV/K per atom, or 3.13 ± 0.04 k. The errors are from the blocks' errors, or from the points' scatter about the line where that is larger. These are means over that range with classical nuclei, and a classical harmonic crystal has exactly 3 k.

### Whether it survives

The last frame of each run was relaxed at 0 K, cell and all. A crystal that only vibrated returns to its starting energy, one that gathered defects ends above it, and an end below it is a lower structure or distortion that this box can hold. The framework counts as standing if the order's mean over the atoms is over 0.2 and some element's is over 0.3.

| T (K) | O order | Al order | Sc order | Y order | Hg order | Mean order | Relaxed energy (meV/atom) | Relaxed V (Å³/atom) | Atoms off their sites |
| --- | --- | --- | --- | --- | --- | --- | --- | --- | --- |
| 300 | 0.98 | 0.98 | 1.00 | 1.00 | 0.96 | 0.98 | 0.0 | 10.403 | 0 |
| 750 | 0.95 | 0.96 | 0.99 | 0.99 | 0.92 | 0.95 | 0.0 | 10.403 | 0 |
| 1200 | 0.71 | 0.80 | 0.97 | 0.97 | 0.81 | 0.75 | 0.1 | 10.508 | 8 O, 1 Al, 2 Hg |
| 1675 | 0.87 | 0.87 | 0.97 | 0.97 | 0.81 | 0.87 | 3.1 | 10.391 | 1 O, 3 Al, 2 Hg |
| 2125 | 0.80 | 0.81 | 0.93 | 0.93 | 0.69 | 0.81 | 8.5 | 10.399 | 6 O, 5 Al, 1 Y, 7 Hg |

The framework stood for 50 ps at 300, 750, 1200, 1675 and 2125 K. Relaxed at 0 K, the last frame from 300 and 750 K returned to the starting structure. That from 2125 K ended 8.5 meV per atom above the starting structure, with 19 atoms more than 0.7 Å from any starting site of their element, and 1675 K gave a higher state too. That from 1200 K ended level with the starting structure, with 11 atoms more than 0.7 Å from any starting site of their element. Most Hg atoms were at some time over 1 Å from their first site at 2125 K, though no D was resolved. Wide swings, groups that turn or tilt, and a few hops can each do that. No element's own diffusion was resolved while the framework stood.

### Thermal motion

The atoms' paths were followed over the last 40 ps of each run.

The mean squared displacement of O, in Å²:

| Time (ps) | 300 K | 750 K | 1200 K | 1675 K | 2125 K |
| --- | --- | --- | --- | --- | --- |
| 0.05 | 0.024 | 0.065 | 0.105 | 0.151 | 0.211 |
| 0.10 | 0.024 | 0.066 | 0.111 | 0.161 | 0.239 |
| 0.15 | 0.023 | 0.063 | 0.111 | 0.159 | 0.244 |
| 0.25 | 0.023 | 0.064 | 0.114 | 0.162 | 0.249 |
| 0.45 | 0.024 | 0.066 | 0.120 | 0.169 | 0.259 |
| 0.75 | 0.023 | 0.061 | 0.108 | 0.158 | 0.257 |
| 1.35 | 0.022 | 0.063 | 0.118 | 0.164 | 0.273 |
| 2.30 | 0.023 | 0.062 | 0.119 | 0.164 | 0.287 |
| 4.00 | 0.022 | 0.064 | 0.131 | 0.167 | 0.302 |
| 6.00 | 0.022 | 0.064 | 0.130 | 0.167 | 0.311 |
| 8.00 | 0.022 | 0.064 | 0.133 | 0.163 | 0.328 |
| 10.00 | 0.022 | 0.063 | 0.134 | 0.171 | 0.324 |
| 12.00 | 0.022 | 0.061 | 0.141 | 0.160 | 0.357 |
| 14.00 | 0.023 | 0.063 | 0.132 | 0.175 | 0.373 |
| 16.00 | 0.023 | 0.064 | 0.137 | 0.165 | 0.379 |

The mean squared displacement of Al, in Å²:

| Time (ps) | 300 K | 750 K | 1200 K | 1675 K | 2125 K |
| --- | --- | --- | --- | --- | --- |
| 0.05 | 0.020 | 0.054 | 0.088 | 0.126 | 0.171 |
| 0.10 | 0.021 | 0.057 | 0.098 | 0.144 | 0.212 |
| 0.15 | 0.019 | 0.053 | 0.094 | 0.137 | 0.210 |
| 0.25 | 0.020 | 0.053 | 0.096 | 0.140 | 0.219 |
| 0.45 | 0.019 | 0.056 | 0.104 | 0.150 | 0.233 |
| 0.75 | 0.018 | 0.050 | 0.092 | 0.142 | 0.233 |
| 1.35 | 0.018 | 0.051 | 0.103 | 0.153 | 0.256 |
| 2.30 | 0.019 | 0.051 | 0.106 | 0.162 | 0.273 |
| 4.00 | 0.018 | 0.053 | 0.119 | 0.169 | 0.302 |
| 6.00 | 0.018 | 0.053 | 0.125 | 0.176 | 0.308 |
| 8.00 | 0.019 | 0.052 | 0.131 | 0.174 | 0.320 |
| 10.00 | 0.018 | 0.051 | 0.132 | 0.176 | 0.314 |
| 12.00 | 0.019 | 0.051 | 0.143 | 0.174 | 0.329 |
| 14.00 | 0.019 | 0.053 | 0.139 | 0.196 | 0.325 |
| 16.00 | 0.019 | 0.055 | 0.137 | 0.181 | 0.331 |

The mean squared displacement of Sc, in Å²:

| Time (ps) | 300 K | 750 K | 1200 K | 1675 K | 2125 K |
| --- | --- | --- | --- | --- | --- |
| 0.05 | 0.023 | 0.059 | 0.094 | 0.131 | 0.179 |
| 0.10 | 0.036 | 0.097 | 0.163 | 0.225 | 0.342 |
| 0.15 | 0.029 | 0.085 | 0.156 | 0.222 | 0.397 |
| 0.25 | 0.022 | 0.064 | 0.126 | 0.187 | 0.390 |
| 0.45 | 0.025 | 0.075 | 0.137 | 0.197 | 0.405 |
| 0.75 | 0.023 | 0.065 | 0.126 | 0.191 | 0.422 |
| 1.35 | 0.023 | 0.070 | 0.130 | 0.190 | 0.437 |
| 2.30 | 0.026 | 0.066 | 0.132 | 0.192 | 0.469 |
| 4.00 | 0.026 | 0.065 | 0.135 | 0.188 | 0.522 |
| 6.00 | 0.023 | 0.071 | 0.133 | 0.178 | 0.450 |
| 8.00 | 0.024 | 0.065 | 0.134 | 0.166 | 0.508 |
| 10.00 | 0.027 | 0.065 | 0.131 | 0.185 | 0.473 |
| 12.00 | 0.026 | 0.059 | 0.152 | 0.165 | 0.466 |
| 14.00 | 0.023 | 0.065 | 0.121 | 0.207 | 0.475 |
| 16.00 | 0.028 | 0.069 | 0.139 | 0.216 | 0.573 |

The mean squared displacement of Y, in Å²:

| Time (ps) | 300 K | 750 K | 1200 K | 1675 K | 2125 K |
| --- | --- | --- | --- | --- | --- |
| 0.05 | 0.017 | 0.045 | 0.070 | 0.092 | 0.124 |
| 0.10 | 0.041 | 0.111 | 0.177 | 0.234 | 0.320 |
| 0.15 | 0.047 | 0.134 | 0.225 | 0.301 | 0.434 |
| 0.25 | 0.028 | 0.088 | 0.181 | 0.253 | 0.438 |
| 0.45 | 0.036 | 0.108 | 0.170 | 0.248 | 0.412 |
| 0.75 | 0.028 | 0.082 | 0.146 | 0.220 | 0.429 |
| 1.35 | 0.031 | 0.093 | 0.171 | 0.247 | 0.448 |
| 2.30 | 0.030 | 0.086 | 0.172 | 0.246 | 0.480 |
| 4.00 | 0.031 | 0.094 | 0.167 | 0.266 | 0.511 |
| 6.00 | 0.029 | 0.096 | 0.181 | 0.247 | 0.498 |
| 8.00 | 0.029 | 0.104 | 0.169 | 0.267 | 0.551 |
| 10.00 | 0.026 | 0.092 | 0.197 | 0.265 | 0.521 |
| 12.00 | 0.031 | 0.088 | 0.178 | 0.270 | 0.546 |
| 14.00 | 0.028 | 0.089 | 0.184 | 0.261 | 0.554 |
| 16.00 | 0.032 | 0.102 | 0.167 | 0.245 | 0.568 |

The mean squared displacement of Hg, in Å²:

| Time (ps) | 300 K | 750 K | 1200 K | 1675 K | 2125 K |
| --- | --- | --- | --- | --- | --- |
| 0.05 | 0.008 | 0.022 | 0.037 | 0.050 | 0.067 |
| 0.10 | 0.029 | 0.077 | 0.126 | 0.173 | 0.234 |
| 0.15 | 0.054 | 0.146 | 0.242 | 0.331 | 0.450 |
| 0.25 | 0.104 | 0.288 | 0.482 | 0.659 | 0.913 |
| 0.45 | 0.119 | 0.360 | 0.608 | 0.895 | 1.397 |
| 0.75 | 0.131 | 0.333 | 0.467 | 0.739 | 1.364 |
| 1.35 | 0.076 | 0.261 | 0.370 | 0.679 | 1.367 |
| 2.30 | 0.109 | 0.287 | 0.431 | 0.717 | 1.533 |
| 4.00 | 0.099 | 0.277 | 0.489 | 0.767 | 1.673 |
| 6.00 | 0.103 | 0.306 | 0.494 | 0.804 | 1.908 |
| 8.00 | 0.091 | 0.292 | 0.501 | 0.763 | 2.069 |
| 10.00 | 0.101 | 0.285 | 0.533 | 0.774 | 2.042 |
| 12.00 | 0.100 | 0.307 | 0.489 | 0.868 | 2.373 |
| 14.00 | 0.099 | 0.305 | 0.583 | 0.848 | 2.275 |
| 16.00 | 0.094 | 0.291 | 0.531 | 0.748 | 2.310 |

U is the variance of an atom's position along one direction, for the atoms that kept to one site, with their mean position over each picosecond within 1 Å of it, and B = 8π²U is the thermal factor that diffraction would measure. Their errors are from the scatter among copies of one site, and from how far the run was off its temperature, and are doubled, since the copies don't move independently. The counts and the furthest move compare an atom's mean position in the last picosecond with that in the first, so they leave out vibration and fast turning. D is a sixth of the slope of the mean squared displacement, between a tenth and four tenths of the run. It is resolved if it's over three times its error, from resampling the atoms, and ten atoms went beyond 2 Å, or if it's over twice its error and five went beyond 6 Å. The element then diffuses if two went beyond 6 Å, and otherwise D is an upper limit. Short of that, it changes place if any atom went beyond 2 Å, and strays if over a quarter of its atoms didn't keep to one site. Otherwise it vibrates, off its site if half its atoms ended over 0.5 Å from any.

| T (K) | Element | Atoms | Kept one site | Median from a site (Å) | U (Å²) | B (Å²) | Over 2 Å | Over 6 Å | Furthest (Å) | D (cm²/s) | Verdict |
| --- | --- | --- | --- | --- | --- | --- | --- | --- | --- | --- | --- |
| 300 | O | 224 | 224 | 0.02 | 0.0038 ± 0.0001 | 0.30 ± 0.01 | 0 | 0 | 0.1 | not resolved | vibrates |
| 300 | Al | 128 | 128 | 0.01 | 0.0031 ± 0.0001 | 0.25 ± 0.01 | 0 | 0 | 0.1 | not resolved | vibrates |
| 300 | Sc | 8 | 8 | 0.01 | 0.0042 ± 0.0002 | 0.33 ± 0.01 | 0 | 0 | 0.0 | not resolved | vibrates |
| 300 | Y | 8 | 8 | 0.01 | 0.0051 ± 0.0003 | 0.40 ± 0.03 | 0 | 0 | 0.0 | not resolved | vibrates |
| 300 | Hg | 16 | 16 | 0.09 | 0.0169 ± 0.0015 | 1.33 ± 0.12 | 0 | 0 | 0.4 | not resolved | vibrates |
| 750 | O | 224 | 224 | 0.03 | 0.0105 ± 0.0001 | 0.83 ± 0.01 | 0 | 0 | 0.2 | not resolved | vibrates |
| 750 | Al | 128 | 128 | 0.03 | 0.0087 ± 0.0001 | 0.69 ± 0.01 | 0 | 0 | 0.2 | not resolved | vibrates |
| 750 | Sc | 8 | 8 | 0.02 | 0.0116 ± 0.0006 | 0.92 ± 0.04 | 0 | 0 | 0.1 | not resolved | vibrates |
| 750 | Y | 8 | 8 | 0.03 | 0.0152 ± 0.0007 | 1.20 ± 0.06 | 0 | 0 | 0.1 | not resolved | vibrates |
| 750 | Hg | 16 | 16 | 0.11 | 0.0487 ± 0.0047 | 3.84 ± 0.37 | 0 | 0 | 0.6 | not resolved | vibrates |
| 1200 | O | 224 | 224 | 0.28 | 0.0230 ± 0.0007 | 1.82 ± 0.06 | 0 | 0 | 0.9 | not resolved | vibrates |
| 1200 | Al | 128 | 125 | 0.30 | 0.0199 ± 0.0007 | 1.57 ± 0.05 | 0 | 0 | 1.6 | not resolved | vibrates |
| 1200 | Sc | 8 | 8 | 0.17 | 0.0230 ± 0.0025 | 1.81 ± 0.20 | 0 | 0 | 0.3 | not resolved | vibrates |
| 1200 | Y | 8 | 8 | 0.23 | 0.0302 ± 0.0021 | 2.39 ± 0.17 | 0 | 0 | 0.4 | not resolved | vibrates |
| 1200 | Hg | 16 | 16 | 0.35 | 0.0851 ± 0.0076 | 6.72 ± 0.60 | 0 | 0 | 0.9 | not resolved | vibrates |
| 1675 | O | 224 | 223 | 0.07 | 0.0278 ± 0.0010 | 2.19 ± 0.08 | 0 | 0 | 1.3 | not resolved | vibrates |
| 1675 | Al | 128 | 120 | 0.07 | 0.0232 ± 0.0008 | 1.83 ± 0.06 | 0 | 0 | 1.4 | not resolved | vibrates |
| 1675 | Sc | 8 | 8 | 0.05 | 0.0328 ± 0.0023 | 2.59 ± 0.18 | 0 | 0 | 0.3 | not resolved | vibrates |
| 1675 | Y | 8 | 8 | 0.10 | 0.0421 ± 0.0031 | 3.33 ± 0.24 | 0 | 0 | 0.4 | not resolved | vibrates |
| 1675 | Hg | 16 | 15 | 0.21 | 0.1255 ± 0.0054 | 9.91 ± 0.43 | 0 | 0 | 1.0 | not resolved | vibrates |
| 2125 | O | 224 | 212 | 0.13 | 0.0428 ± 0.0006 | 3.38 ± 0.05 | 3 | 0 | 5.6 | not resolved | changes place |
| 2125 | Al | 128 | 106 | 0.13 | 0.0392 ± 0.0007 | 3.09 ± 0.05 | 0 | 0 | 1.8 | not resolved | vibrates |
| 2125 | Sc | 8 | 7 | 0.15 | 0.0754 ± 0.0079 | 5.95 ± 0.63 | 0 | 0 | 0.6 | not resolved | vibrates |
| 2125 | Y | 8 | 7 | 0.27 | 0.0823 ± 0.0084 | 6.50 ± 0.66 | 0 | 0 | 0.4 | not resolved | vibrates |
| 2125 | Hg | 16 | 0 | 0.55 | none | none | 6 | 0 | 2.7 | not resolved | changes place |

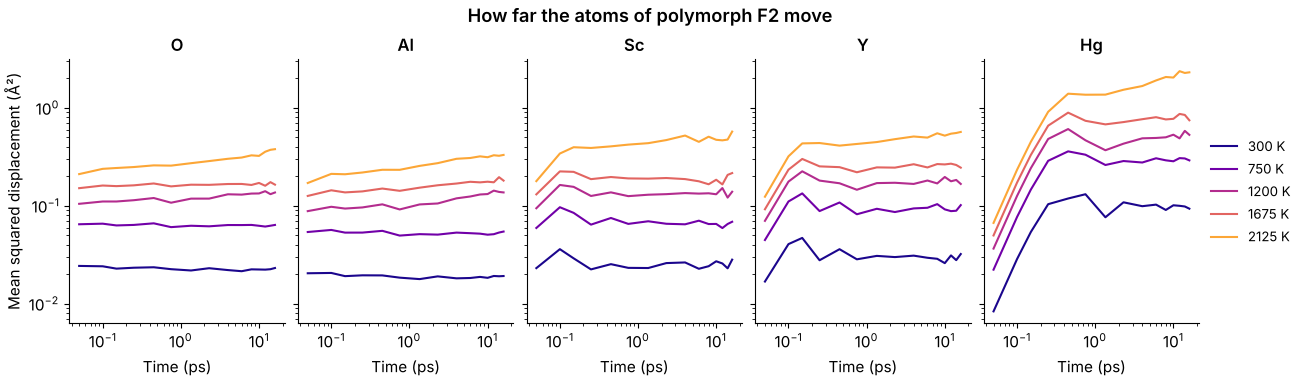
Each element's mean squared displacement against time in polymorph F2, with no defects put in. A level line is bounded motion, such as vibration or a group's turning, and one that keeps rising is hopping, diffusion or the sliding of layers or chains.

### Radial distributions

g(r) is the density of one element's atoms at a distance r from another's, over their mean density. It was gathered in the mean cell in steps of 0.05 Å, and is printed in steps of 0.1 Å from the first that isn't empty.

At 300 K:

| r (Å) | O–O | O–Al | O–Sc | O–Y | O–Hg | Al–Al | Al–Sc | Al–Y | Al–Hg | Sc–Sc | Sc–Y | Sc–Hg | Y–Y | Y–Hg | Hg–Hg |
| --- | --- | --- | --- | --- | --- | --- | --- | --- | --- | --- | --- | --- | --- | --- | --- |
| 1.65 | 0 | 0.36 | 0 | 0 | 0 | 0 | 0 | 0 | 0 | 0 | 0 | 0 | 0 | 0 | 0 |
| 1.75 | 0 | 5.48 | 0 | 0 | 0 | 0 | 0 | 0 | 0 | 0 | 0 | 0 | 0 | 0 | 0 |
| 1.85 | 0 | 8.21 | 0.05 | 0 | 0 | 0 | 0 | 0 | 0 | 0 | 0 | 0 | 0 | 0 | 0 |
| 1.95 | 0 | 5.17 | 2.72 | 0 | 0.11 | 0 | 0 | 0 | 0 | 0 | 0 | 0 | 0 | 0 | 0 |
| 2.05 | 0 | 1.69 | 7.93 | 0.02 | 1.20 | 0 | 0 | 0 | 0 | 0 | 0 | 0 | 0 | 0 | 0 |
| 2.15 | 0 | 0.55 | 4.85 | 1.96 | 0.51 | 0 | 0 | 0 | 0 | 0 | 0 | 0 | 0 | 0 | 0 |
| 2.25 | 0 | 0.36 | 0.92 | 4.73 | 0.57 | 0 | 0 | 0 | 0 | 0 | 0 | 0 | 0 | 0 | 0 |
| 2.35 | 0.03 | 0.23 | 0.10 | 3.28 | 0.46 | 0 | 0 | 0 | 0 | 0 | 0 | 0 | 0 | 0 | 0 |
| 2.45 | 0.87 | 0.14 | 0 | 2.74 | 0.26 | 0 | 0 | 0 | 0 | 0 | 0 | 0 | 0 | 0 | 3.85 |
| 2.55 | 2.65 | 0.05 | 0 | 1.80 | 0.41 | 0.19 | 0 | 0 | 0 | 0 | 0 | 0 | 0 | 0 | 21.31 |
| 2.65 | 3.46 | 0.01 | 0 | 0.98 | 0.69 | 1.90 | 0.32 | 0 | 0 | 0 | 0 | 0 | 0 | 0 | 5.50 |
| 2.75 | 4.33 | 0 | 0 | 0.91 | 0.78 | 3.43 | 2.18 | 0 | 0 | 0 | 0 | 0 | 0 | 0 | 0 |
| 2.85 | 4.09 | 0.01 | 0 | 1.20 | 0.83 | 3.94 | 0.75 | 0 | 0.13 | 0 | 0 | 0 | 0 | 0 | 0 |
| 2.95 | 2.01 | 0.05 | 0 | 0.91 | 1.13 | 2.83 | 0.02 | 0 | 0.75 | 0 | 0 | 0.17 | 0 | 0 | 0 |
| 3.05 | 0.66 | 0.18 | 0.03 | 0.35 | 1.54 | 1.86 | 0 | 0.03 | 1.26 | 0 | 0 | 0.53 | 0 | 0 | 0 |
| 3.15 | 0.43 | 0.63 | 0.24 | 0.04 | 1.92 | 1.64 | 0.04 | 0.80 | 1.15 | 0 | 0 | 2.30 | 0 | 0 | 0 |
| 3.25 | 0.29 | 1.31 | 0.53 | 0.04 | 1.77 | 2.04 | 0.73 | 3.93 | 0.76 | 0 | 0 | 6.28 | 0 | 0.42 | 0 |
| 3.35 | 0.23 | 1.83 | 0.54 | 0.22 | 1.30 | 1.90 | 2.84 | 4.69 | 0.66 | 0 | 0 | 7.57 | 0 | 3.50 | 0 |
| 3.45 | 0.27 | 1.95 | 0.60 | 0.71 | 0.79 | 1.39 | 3.34 | 1.94 | 1.19 | 0 | 0.58 | 7.14 | 0 | 6.52 | 0 |
| 3.55 | 0.42 | 1.56 | 1.00 | 0.87 | 0.50 | 1.15 | 3.24 | 1.22 | 1.36 | 0 | 3.47 | 4.97 | 0 | 4.70 | 0 |
| 3.65 | 0.67 | 1.18 | 0.76 | 0.41 | 0.46 | 0.64 | 2.08 | 1.88 | 1.21 | 0 | 16.10 | 3.36 | 0 | 1.37 | 0 |
| 3.75 | 0.97 | 0.74 | 0.91 | 0.08 | 0.65 | 0.53 | 2.00 | 2.46 | 1.30 | 0 | 21.40 | 1.35 | 0 | 0.11 | 0 |
| 3.85 | 0.90 | 0.54 | 1.45 | 0.18 | 0.86 | 0.70 | 1.29 | 1.33 | 1.38 | 0 | 11.85 | 0.44 | 0 | 0.07 | 0 |
| 3.95 | 0.68 | 0.43 | 1.10 | 0.97 | 1.00 | 0.78 | 0.29 | 0.31 | 1.81 | 0 | 3.48 | 0.16 | 0 | 0.13 | 0 |
| 4.05 | 0.58 | 0.58 | 0.41 | 1.95 | 0.93 | 0.63 | 0 | 0.26 | 2.02 | 0 | 0.25 | 0.24 | 0 | 0.21 | 0 |
| 4.15 | 0.48 | 1.15 | 0.95 | 1.98 | 0.87 | 0.25 | 0 | 0.63 | 1.79 | 0 | 0 | 0.38 | 0 | 0.87 | 0 |
| 4.25 | 0.41 | 2.00 | 1.95 | 0.77 | 0.98 | 0.08 | 0 | 0.43 | 1.19 | 0 | 0 | 0.91 | 0 | 2.88 | 0 |
| 4.35 | 0.39 | 2.77 | 1.94 | 0.35 | 1.05 | 0.08 | 0 | 0.10 | 0.86 | 0 | 0 | 1.79 | 0 | 4.07 | 0 |
| 4.45 | 0.49 | 2.58 | 1.68 | 1.02 | 1.11 | 0.24 | 0 | 0.02 | 0.63 | 0 | 0 | 1.77 | 0 | 3.84 | 0.05 |
| 4.55 | 0.95 | 1.44 | 1.88 | 1.43 | 1.11 | 0.43 | 0.02 | 0.03 | 0.57 | 0 | 0 | 1.72 | 0 | 3.46 | 0.22 |
| 4.65 | 1.54 | 0.68 | 1.94 | 0.94 | 1.09 | 0.64 | 0.10 | 0.24 | 0.64 | 0 | 0 | 1.13 | 0 | 2.08 | 0.39 |
| 4.75 | 2.18 | 0.41 | 1.04 | 1.00 | 1.34 | 1.04 | 0.60 | 0.70 | 0.70 | 0 | 0 | 1.35 | 0 | 1.29 | 0.60 |
| 4.85 | 2.31 | 0.30 | 0.36 | 1.53 | 1.39 | 1.29 | 1.20 | 1.16 | 0.64 | 0 | 0 | 1.79 | 0 | 0.85 | 0.93 |
| 4.95 | 1.68 | 0.36 | 0.34 | 1.15 | 1.32 | 1.16 | 1.01 | 1.15 | 0.75 | 0 | 0 | 2.71 | 0 | 0.14 | 1.47 |
| 5.05 | 1.17 | 0.61 | 0.38 | 0.85 | 1.16 | 1.16 | 0.87 | 0.76 | 1.10 | 0 | 0 | 2.14 | 0 | 0.16 | 1.33 |
| 5.15 | 0.84 | 0.82 | 0.45 | 0.77 | 1.14 | 1.52 | 0.87 | 0.21 | 1.29 | 0 | 0 | 1.47 | 0 | 0.13 | 1.42 |
| 5.25 | 0.61 | 0.82 | 0.69 | 0.83 | 1.21 | 1.89 | 1.19 | 0.40 | 1.32 | 0 | 0 | 0.35 | 0 | 0.40 | 0.75 |
| 5.35 | 0.78 | 0.73 | 0.85 | 0.81 | 1.16 | 2.07 | 1.67 | 0.99 | 0.95 | 0 | 0 | 0.03 | 0 | 1.20 | 0.59 |
| 5.45 | 1.20 | 0.69 | 0.72 | 0.62 | 1.05 | 1.56 | 3.00 | 1.31 | 0.75 | 0 | 0 | 0 | 0 | 1.95 | 0.17 |
| 5.55 | 1.24 | 0.74 | 0.81 | 0.70 | 1.05 | 1.24 | 2.96 | 1.82 | 0.57 | 0 | 0 | 0 | 0 | 3.28 | 0.02 |
| 5.65 | 1.00 | 0.92 | 1.09 | 1.21 | 0.99 | 1.08 | 1.32 | 1.95 | 0.55 | 0 | 0 | 0 | 0 | 3.42 | 0 |
| 5.75 | 0.73 | 1.16 | 1.50 | 1.11 | 0.76 | 0.98 | 0.77 | 1.32 | 0.66 | 0 | 0 | 0 | 0 | 2.15 | 0 |
| 5.85 | 0.61 | 1.33 | 1.41 | 0.55 | 0.66 | 0.98 | 1.02 | 1.64 | 0.79 | 0 | 0 | 0 | 0 | 0.76 | 0 |
| 5.95 | 0.74 | 1.21 | 1.10 | 0.41 | 0.77 | 1.18 | 1.09 | 1.45 | 1.01 | 0 | 0 | 0 | 0 | 1.31 | 0 |

At 750 K:

| r (Å) | O–O | O–Al | O–Sc | O–Y | O–Hg | Al–Al | Al–Sc | Al–Y | Al–Hg | Sc–Sc | Sc–Y | Sc–Hg | Y–Y | Y–Hg | Hg–Hg |
| --- | --- | --- | --- | --- | --- | --- | --- | --- | --- | --- | --- | --- | --- | --- | --- |
| 1.55 | 0 | 0.01 | 0 | 0 | 0 | 0 | 0 | 0 | 0 | 0 | 0 | 0 | 0 | 0 | 0 |
| 1.65 | 0 | 0.87 | 0 | 0 | 0 | 0 | 0 | 0 | 0 | 0 | 0 | 0 | 0 | 0 | 0 |
| 1.75 | 0 | 5.46 | 0 | 0 | 0 | 0 | 0 | 0 | 0 | 0 | 0 | 0 | 0 | 0 | 0 |
| 1.85 | 0 | 7.27 | 0.36 | 0 | 0.01 | 0 | 0 | 0 | 0 | 0 | 0 | 0 | 0 | 0 | 0 |
| 1.95 | 0 | 4.73 | 3.22 | 0 | 0.33 | 0 | 0 | 0 | 0 | 0 | 0 | 0 | 0 | 0 | 0 |
| 2.05 | 0 | 2.10 | 6.44 | 0.32 | 0.79 | 0 | 0 | 0 | 0 | 0 | 0 | 0 | 0 | 0 | 0 |
| 2.15 | 0 | 0.87 | 4.51 | 2.18 | 0.57 | 0 | 0 | 0 | 0 | 0 | 0 | 0 | 0 | 0 | 0 |
| 2.25 | 0.01 | 0.42 | 1.59 | 3.98 | 0.48 | 0 | 0 | 0 | 0 | 0 | 0 | 0 | 0 | 0 | 0 |
| 2.35 | 0.18 | 0.27 | 0.42 | 3.44 | 0.40 | 0 | 0 | 0 | 0 | 0 | 0 | 0 | 0 | 0 | 0.27 |
| 2.45 | 1.04 | 0.15 | 0.07 | 2.52 | 0.48 | 0.02 | 0 | 0 | 0 | 0 | 0 | 0 | 0 | 0 | 4.10 |
| 2.55 | 2.41 | 0.09 | 0.01 | 1.76 | 0.68 | 0.42 | 0.02 | 0 | 0 | 0 | 0 | 0 | 0 | 0 | 16.04 |
| 2.65 | 3.33 | 0.05 | 0 | 1.30 | 0.81 | 1.65 | 0.49 | 0 | 0 | 0 | 0 | 0 | 0 | 0 | 7.74 |
| 2.75 | 3.95 | 0.02 | 0 | 1.07 | 0.90 | 3.14 | 1.40 | 0 | 0.07 | 0 | 0 | 0 | 0 | 0 | 1.75 |
| 2.85 | 3.60 | 0.03 | 0.03 | 0.91 | 1.17 | 3.52 | 0.97 | 0 | 0.19 | 0 | 0 | 0.25 | 0 | 0 | 0.51 |
| 2.95 | 2.34 | 0.09 | 0.04 | 0.73 | 1.26 | 2.97 | 0.35 | 0.03 | 0.59 | 0 | 0 | 0.87 | 0 | 0 | 0.06 |
| 3.05 | 1.14 | 0.25 | 0.13 | 0.47 | 1.33 | 2.16 | 0.03 | 0.35 | 1.05 | 0 | 0 | 1.46 | 0 | 0 | 0 |
| 3.15 | 0.48 | 0.65 | 0.28 | 0.26 | 1.45 | 1.87 | 0.29 | 1.43 | 1.17 | 0 | 0 | 4.17 | 0 | 0.30 | 0 |
| 3.25 | 0.33 | 1.19 | 0.43 | 0.20 | 1.27 | 1.94 | 1.01 | 3.18 | 1.10 | 0 | 0 | 5.65 | 0 | 1.48 | 0 |
| 3.35 | 0.28 | 1.64 | 0.47 | 0.26 | 1.19 | 1.86 | 2.51 | 3.78 | 1.06 | 0 | 0.36 | 5.55 | 0 | 3.05 | 0 |
| 3.45 | 0.30 | 1.78 | 0.62 | 0.55 | 0.89 | 1.39 | 3.08 | 2.46 | 1.05 | 0 | 1.77 | 5.57 | 0 | 4.34 | 0 |
| 3.55 | 0.44 | 1.54 | 0.79 | 0.59 | 0.72 | 1.11 | 2.80 | 1.63 | 1.21 | 0 | 6.23 | 3.98 | 0 | 3.86 | 0 |
| 3.65 | 0.65 | 1.20 | 0.81 | 0.45 | 0.73 | 0.81 | 2.25 | 1.59 | 1.32 | 0 | 12.99 | 3.19 | 0 | 2.32 | 0 |
| 3.75 | 0.86 | 0.86 | 0.98 | 0.35 | 0.69 | 0.61 | 1.83 | 1.84 | 1.41 | 0 | 14.60 | 2.20 | 0 | 1.04 | 0 |
| 3.85 | 0.85 | 0.62 | 1.26 | 0.53 | 0.82 | 0.64 | 1.33 | 1.38 | 1.60 | 0 | 12.84 | 1.19 | 0 | 0.82 | 0 |
| 3.95 | 0.70 | 0.54 | 1.12 | 0.97 | 0.88 | 0.64 | 0.63 | 0.83 | 1.52 | 0 | 5.72 | 1.17 | 0 | 0.90 | 0 |
| 4.05 | 0.58 | 0.71 | 0.93 | 1.41 | 0.89 | 0.55 | 0.17 | 0.50 | 1.54 | 0 | 2.11 | 0.74 | 0 | 0.92 | 0.12 |
| 4.15 | 0.49 | 1.16 | 1.05 | 1.45 | 0.93 | 0.38 | 0.04 | 0.39 | 1.35 | 0 | 0.65 | 0.41 | 0 | 1.29 | 0.03 |
| 4.25 | 0.44 | 1.85 | 1.44 | 1.12 | 1.00 | 0.21 | 0 | 0.39 | 1.15 | 0 | 0.11 | 0.76 | 0 | 2.04 | 0.08 |
| 4.35 | 0.44 | 2.38 | 1.67 | 0.88 | 1.01 | 0.17 | 0 | 0.26 | 0.98 | 0 | 0 | 0.80 | 0 | 2.51 | 0.16 |
| 4.45 | 0.60 | 2.31 | 1.71 | 0.93 | 1.15 | 0.24 | 0.02 | 0.11 | 0.89 | 0 | 0 | 1.18 | 0 | 2.48 | 0.20 |
| 4.55 | 0.95 | 1.64 | 1.84 | 1.19 | 1.17 | 0.42 | 0.09 | 0.18 | 0.81 | 0 | 0 | 1.46 | 0 | 2.52 | 0.54 |
| 4.65 | 1.44 | 0.97 | 1.83 | 1.25 | 1.19 | 0.64 | 0.18 | 0.36 | 0.76 | 0 | 0 | 1.71 | 0 | 2.06 | 0.47 |
| 4.75 | 1.90 | 0.55 | 1.26 | 1.11 | 1.23 | 0.90 | 0.60 | 0.62 | 0.74 | 0 | 0 | 1.46 | 0 | 1.93 | 0.63 |
| 4.85 | 2.03 | 0.40 | 0.61 | 1.21 | 1.31 | 1.15 | 0.86 | 0.85 | 0.80 | 0 | 0 | 2.08 | 0 | 1.27 | 0.84 |
| 4.95 | 1.77 | 0.42 | 0.48 | 1.06 | 1.21 | 1.23 | 1.04 | 0.90 | 0.83 | 0 | 0 | 1.79 | 0 | 0.68 | 0.70 |
| 5.05 | 1.33 | 0.57 | 0.46 | 1.02 | 1.24 | 1.23 | 0.95 | 0.88 | 0.94 | 0 | 0 | 1.57 | 0 | 0.60 | 1.15 |
| 5.15 | 0.97 | 0.70 | 0.44 | 0.80 | 1.17 | 1.46 | 0.97 | 0.63 | 1.07 | 0 | 0 | 1.17 | 0 | 0.71 | 0.69 |
| 5.25 | 0.80 | 0.76 | 0.57 | 0.78 | 1.16 | 1.73 | 1.27 | 0.60 | 1.01 | 0 | 0 | 1.03 | 0 | 1.06 | 0.81 |
| 5.35 | 0.84 | 0.75 | 0.68 | 0.73 | 1.14 | 1.84 | 1.83 | 0.91 | 1.01 | 0 | 0 | 0.64 | 0 | 1.59 | 0.60 |
| 5.45 | 1.03 | 0.73 | 0.79 | 0.71 | 1.11 | 1.65 | 2.32 | 1.22 | 0.84 | 0 | 0 | 0.39 | 0 | 1.84 | 0.39 |
| 5.55 | 1.12 | 0.76 | 0.92 | 0.81 | 1.02 | 1.37 | 2.48 | 1.54 | 0.72 | 0 | 0 | 0.08 | 0 | 2.20 | 0.28 |
| 5.65 | 1.03 | 0.90 | 1.15 | 0.89 | 0.90 | 1.17 | 1.76 | 1.54 | 0.68 | 0 | 0 | 0.02 | 0 | 2.41 | 0.24 |
| 5.75 | 0.85 | 1.10 | 1.27 | 0.97 | 0.84 | 1.07 | 1.14 | 1.49 | 0.76 | 0 | 0 | 0.03 | 0 | 2.27 | 0.09 |
| 5.85 | 0.72 | 1.23 | 1.27 | 0.73 | 0.77 | 1.04 | 0.90 | 1.51 | 0.76 | 0 | 0 | 0.04 | 0 | 1.67 | 0.03 |
| 5.95 | 0.75 | 1.16 | 1.07 | 0.69 | 0.71 | 1.09 | 1.04 | 1.38 | 0.93 | 0 | 0 | 0.03 | 0 | 1.36 | 0.01 |

At 1200 K:

| r (Å) | O–O | O–Al | O–Sc | O–Y | O–Hg | Al–Al | Al–Sc | Al–Y | Al–Hg | Sc–Sc | Sc–Y | Sc–Hg | Y–Y | Y–Hg | Hg–Hg |
| --- | --- | --- | --- | --- | --- | --- | --- | --- | --- | --- | --- | --- | --- | --- | --- |
| 1.55 | 0 | 0.04 | 0 | 0 | 0 | 0 | 0 | 0 | 0 | 0 | 0 | 0 | 0 | 0 | 0 |
| 1.65 | 0 | 1.30 | 0 | 0 | 0 | 0 | 0 | 0 | 0 | 0 | 0 | 0 | 0 | 0 | 0 |
| 1.75 | 0 | 5.53 | 0.09 | 0 | 0 | 0 | 0 | 0 | 0 | 0 | 0 | 0 | 0 | 0 | 0 |
| 1.85 | 0 | 6.65 | 1.06 | 0 | 0.02 | 0 | 0 | 0 | 0 | 0 | 0 | 0 | 0 | 0 | 0 |
| 1.95 | 0 | 4.40 | 3.98 | 0.02 | 0.26 | 0 | 0 | 0 | 0 | 0 | 0 | 0 | 0 | 0 | 0 |
| 2.05 | 0 | 2.30 | 4.83 | 0.64 | 0.85 | 0 | 0 | 0 | 0 | 0 | 0 | 0 | 0 | 0 | 0 |
| 2.15 | 0 | 1.12 | 3.43 | 2.38 | 0.78 | 0 | 0 | 0 | 0 | 0 | 0 | 0 | 0 | 0 | 0 |
| 2.25 | 0.03 | 0.55 | 1.74 | 3.39 | 0.64 | 0 | 0 | 0 | 0 | 0 | 0 | 0 | 0 | 0 | 0.10 |
| 2.35 | 0.28 | 0.31 | 0.71 | 3.52 | 0.50 | 0 | 0 | 0 | 0 | 0 | 0 | 0 | 0 | 0 | 1.29 |
| 2.45 | 1.09 | 0.19 | 0.36 | 2.42 | 0.48 | 0.06 | 0 | 0 | 0 | 0 | 0 | 0 | 0 | 0 | 8.37 |
| 2.55 | 2.31 | 0.12 | 0.15 | 1.76 | 0.55 | 0.48 | 0.05 | 0 | 0 | 0 | 0 | 0 | 0 | 0 | 11.62 |
| 2.65 | 3.15 | 0.06 | 0.17 | 1.45 | 0.80 | 1.57 | 0.24 | 0 | 0.02 | 0 | 0 | 0.07 | 0 | 0 | 8.29 |
| 2.75 | 3.65 | 0.04 | 0.10 | 0.89 | 0.78 | 3.02 | 0.73 | 0 | 0.11 | 0 | 0 | 0 | 0 | 0 | 1.37 |
| 2.85 | 3.35 | 0.04 | 0.11 | 0.86 | 0.97 | 3.53 | 1.04 | 0.08 | 0.33 | 0 | 0 | 0.32 | 0 | 0 | 0.38 |
| 2.95 | 2.49 | 0.11 | 0.16 | 0.60 | 1.09 | 3.01 | 0.70 | 0.27 | 0.64 | 0 | 0 | 0.77 | 0 | 0.06 | 0.18 |
| 3.05 | 1.43 | 0.31 | 0.16 | 0.68 | 1.02 | 2.40 | 0.40 | 0.91 | 0.95 | 0 | 0 | 1.44 | 0 | 0.11 | 0 |
| 3.15 | 0.78 | 0.68 | 0.27 | 0.51 | 0.98 | 2.03 | 0.70 | 1.64 | 0.88 | 0 | 0 | 2.07 | 0 | 0.21 | 0 |
| 3.25 | 0.45 | 1.15 | 0.38 | 0.37 | 1.02 | 1.84 | 1.38 | 2.17 | 0.88 | 0 | 0.77 | 3.37 | 0 | 0.68 | 0 |
| 3.35 | 0.33 | 1.54 | 0.50 | 0.37 | 1.00 | 1.62 | 2.09 | 2.44 | 0.99 | 0 | 2.94 | 2.85 | 0 | 1.15 | 0 |
| 3.45 | 0.34 | 1.68 | 0.58 | 0.32 | 0.94 | 1.33 | 2.62 | 2.13 | 1.00 | 0 | 5.54 | 3.57 | 0 | 1.70 | 0 |
| 3.55 | 0.42 | 1.55 | 0.70 | 0.34 | 0.96 | 1.09 | 2.37 | 1.91 | 1.23 | 0 | 6.74 | 3.52 | 0 | 2.62 | 0 |
| 3.65 | 0.60 | 1.18 | 0.79 | 0.39 | 0.98 | 0.92 | 2.02 | 1.65 | 1.33 | 0 | 8.38 | 3.34 | 0 | 2.45 | 0 |
| 3.75 | 0.75 | 0.89 | 1.05 | 0.49 | 1.00 | 0.73 | 1.67 | 1.63 | 1.50 | 0 | 8.98 | 3.31 | 0 | 3.64 | 0 |
| 3.85 | 0.75 | 0.68 | 1.16 | 0.66 | 1.05 | 0.68 | 1.19 | 1.43 | 1.49 | 0 | 7.95 | 2.79 | 0 | 3.18 | 0 |
| 3.95 | 0.68 | 0.61 | 1.16 | 0.83 | 1.06 | 0.62 | 0.75 | 1.10 | 1.61 | 0 | 7.35 | 2.68 | 0 | 3.18 | 0.03 |
| 4.05 | 0.58 | 0.75 | 1.12 | 1.12 | 1.01 | 0.53 | 0.35 | 0.87 | 1.59 | 0 | 5.25 | 2.62 | 0 | 2.24 | 0.06 |
| 4.15 | 0.49 | 1.15 | 1.11 | 1.10 | 1.03 | 0.41 | 0.30 | 0.67 | 1.41 | 0 | 2.71 | 2.83 | 0 | 2.19 | 0.24 |
| 4.25 | 0.46 | 1.74 | 1.28 | 1.26 | 1.02 | 0.27 | 0.22 | 0.61 | 1.21 | 0 | 0.69 | 2.52 | 0 | 1.55 | 0.17 |
| 4.35 | 0.48 | 2.19 | 1.36 | 1.24 | 1.12 | 0.20 | 0.18 | 0.58 | 0.95 | 0 | 0.55 | 2.51 | 0 | 1.54 | 0.35 |
| 4.45 | 0.63 | 2.22 | 1.51 | 1.24 | 1.13 | 0.24 | 0.16 | 0.59 | 0.84 | 0 | 0.26 | 1.98 | 0 | 1.41 | 0.21 |
| 4.55 | 0.95 | 1.72 | 1.73 | 1.19 | 1.08 | 0.39 | 0.21 | 0.56 | 0.70 | 0 | 0.20 | 1.90 | 0 | 1.47 | 0.35 |
| 4.65 | 1.38 | 1.14 | 1.64 | 1.14 | 1.08 | 0.64 | 0.35 | 0.38 | 0.67 | 0 | 0 | 1.46 | 0 | 1.10 | 0.29 |
| 4.75 | 1.77 | 0.72 | 1.19 | 0.97 | 1.06 | 0.92 | 0.51 | 0.38 | 0.69 | 0 | 0 | 1.42 | 0 | 1.05 | 0.46 |
| 4.85 | 1.95 | 0.50 | 0.88 | 0.97 | 1.01 | 1.12 | 0.80 | 0.36 | 0.71 | 0 | 0 | 1.19 | 0 | 1.21 | 0.26 |
| 4.95 | 1.78 | 0.46 | 0.64 | 0.88 | 1.02 | 1.29 | 0.94 | 0.33 | 0.86 | 0 | 0 | 0.99 | 0 | 1.14 | 0.38 |
| 5.05 | 1.44 | 0.54 | 0.57 | 0.87 | 1.05 | 1.29 | 1.13 | 0.44 | 0.95 | 0 | 0 | 0.92 | 0 | 0.91 | 0.53 |
| 5.15 | 1.09 | 0.60 | 0.65 | 0.85 | 1.06 | 1.44 | 1.26 | 0.54 | 0.98 | 0 | 0 | 0.64 | 0 | 1.48 | 0.56 |
| 5.25 | 0.91 | 0.66 | 0.72 | 0.90 | 1.13 | 1.58 | 1.34 | 0.69 | 1.02 | 0 | 0 | 0.38 | 0 | 1.31 | 0.73 |
| 5.35 | 0.87 | 0.69 | 0.80 | 0.87 | 1.16 | 1.62 | 1.45 | 0.86 | 0.99 | 0 | 0 | 0.31 | 0 | 1.26 | 0.69 |
| 5.45 | 0.97 | 0.72 | 0.84 | 0.92 | 1.14 | 1.62 | 1.58 | 1.16 | 0.94 | 0 | 0 | 0.14 | 0 | 1.72 | 0.54 |
| 5.55 | 1.03 | 0.78 | 0.88 | 0.92 | 1.15 | 1.42 | 1.61 | 1.38 | 0.90 | 0 | 0 | 0.20 | 0 | 1.80 | 0.39 |
| 5.65 | 1.00 | 0.91 | 0.93 | 0.83 | 1.10 | 1.29 | 1.67 | 1.45 | 0.86 | 0 | 0 | 0.08 | 0 | 1.83 | 0.42 |
| 5.75 | 0.90 | 1.06 | 0.88 | 0.86 | 1.07 | 1.15 | 1.38 | 1.62 | 0.91 | 0 | 0 | 0.06 | 0 | 1.96 | 0.42 |
| 5.85 | 0.76 | 1.20 | 0.87 | 0.77 | 0.96 | 1.09 | 1.25 | 1.73 | 0.98 | 0 | 0 | 0.02 | 0 | 1.93 | 0.30 |
| 5.95 | 0.75 | 1.18 | 1.01 | 0.83 | 0.95 | 1.07 | 1.23 | 1.55 | 0.99 | 0 | 0 | 0.06 | 0 | 2.39 | 0.28 |

At 1675 K:

| r (Å) | O–O | O–Al | O–Sc | O–Y | O–Hg | Al–Al | Al–Sc | Al–Y | Al–Hg | Sc–Sc | Sc–Y | Sc–Hg | Y–Y | Y–Hg | Hg–Hg |
| --- | --- | --- | --- | --- | --- | --- | --- | --- | --- | --- | --- | --- | --- | --- | --- |
| 1.55 | 0 | 0.12 | 0 | 0 | 0 | 0 | 0 | 0 | 0 | 0 | 0 | 0 | 0 | 0 | 0 |
| 1.65 | 0 | 1.59 | 0 | 0 | 0 | 0 | 0 | 0 | 0 | 0 | 0 | 0 | 0 | 0 | 0 |
| 1.75 | 0 | 5.11 | 0.08 | 0 | 0 | 0 | 0 | 0 | 0 | 0 | 0 | 0 | 0 | 0 | 0 |
| 1.85 | 0 | 6.01 | 1.28 | 0 | 0.04 | 0 | 0 | 0 | 0 | 0 | 0 | 0 | 0 | 0 | 0 |
| 1.95 | 0 | 4.33 | 3.49 | 0.14 | 0.27 | 0 | 0 | 0 | 0 | 0 | 0 | 0 | 0 | 0 | 0 |
| 2.05 | 0 | 2.35 | 4.60 | 0.94 | 0.65 | 0 | 0 | 0 | 0 | 0 | 0 | 0 | 0 | 0 | 0 |
| 2.15 | 0.01 | 1.29 | 3.54 | 2.31 | 0.66 | 0 | 0 | 0 | 0 | 0 | 0 | 0 | 0 | 0 | 0 |
| 2.25 | 0.08 | 0.67 | 2.17 | 3.31 | 0.64 | 0 | 0 | 0 | 0 | 0 | 0 | 0 | 0 | 0 | 0 |
| 2.35 | 0.42 | 0.39 | 1.06 | 3.07 | 0.58 | 0.02 | 0 | 0 | 0 | 0 | 0 | 0 | 0 | 0 | 1.40 |
| 2.45 | 1.14 | 0.25 | 0.38 | 2.30 | 0.70 | 0.14 | 0.01 | 0 | 0 | 0 | 0 | 0 | 0 | 0 | 5.83 |
| 2.55 | 2.15 | 0.17 | 0.17 | 1.76 | 0.79 | 0.58 | 0.12 | 0 | 0 | 0 | 0 | 0 | 0 | 0 | 9.88 |
| 2.65 | 2.98 | 0.10 | 0.14 | 1.40 | 0.89 | 1.44 | 0.40 | 0 | 0.05 | 0 | 0 | 0.07 | 0 | 0 | 7.27 |
| 2.75 | 3.32 | 0.08 | 0.03 | 1.02 | 1.05 | 2.52 | 0.71 | 0.01 | 0.17 | 0 | 0 | 0.41 | 0 | 0 | 3.65 |
| 2.85 | 3.16 | 0.10 | 0.05 | 0.79 | 1.07 | 3.09 | 0.86 | 0.07 | 0.36 | 0 | 0 | 1.14 | 0 | 0 | 1.60 |
| 2.95 | 2.50 | 0.17 | 0.08 | 0.63 | 1.13 | 2.98 | 0.75 | 0.31 | 0.64 | 0 | 0 | 0.95 | 0 | 0.12 | 0.54 |
| 3.05 | 1.59 | 0.36 | 0.13 | 0.53 | 1.09 | 2.56 | 0.49 | 0.80 | 0.86 | 0 | 0 | 2.45 | 0 | 0.22 | 0.17 |
| 3.15 | 0.92 | 0.65 | 0.30 | 0.39 | 1.09 | 2.08 | 0.65 | 1.38 | 1.01 | 0 | 0.41 | 2.51 | 0 | 0.79 | 0.10 |
| 3.25 | 0.55 | 1.01 | 0.32 | 0.42 | 1.10 | 1.91 | 1.20 | 2.08 | 1.28 | 0 | 0.19 | 3.84 | 0 | 1.46 | 0.05 |
| 3.35 | 0.39 | 1.32 | 0.46 | 0.40 | 0.98 | 1.76 | 1.95 | 2.44 | 1.25 | 0 | 1.47 | 3.65 | 0 | 2.22 | 0.05 |
| 3.45 | 0.38 | 1.47 | 0.58 | 0.48 | 0.94 | 1.43 | 2.72 | 2.54 | 1.38 | 0 | 3.65 | 4.36 | 0 | 1.57 | 0 |
| 3.55 | 0.48 | 1.45 | 0.63 | 0.53 | 0.88 | 1.14 | 2.62 | 2.04 | 1.29 | 0 | 6.33 | 3.59 | 0 | 2.79 | 0.04 |
| 3.65 | 0.60 | 1.23 | 0.86 | 0.46 | 0.95 | 0.90 | 1.93 | 1.85 | 1.51 | 0 | 7.95 | 2.65 | 0 | 2.54 | 0 |
| 3.75 | 0.72 | 0.98 | 0.97 | 0.60 | 0.88 | 0.70 | 1.73 | 1.69 | 1.35 | 0 | 11.21 | 3.10 | 0 | 2.96 | 0.11 |
| 3.85 | 0.73 | 0.79 | 1.18 | 0.69 | 0.82 | 0.66 | 1.32 | 1.37 | 1.38 | 0 | 9.18 | 2.32 | 0 | 2.35 | 0.11 |
| 3.95 | 0.66 | 0.73 | 1.18 | 0.92 | 0.91 | 0.57 | 0.93 | 1.11 | 1.34 | 0 | 7.34 | 2.17 | 0 | 1.96 | 0.23 |
| 4.05 | 0.60 | 0.87 | 1.07 | 1.09 | 0.94 | 0.50 | 0.54 | 0.78 | 1.33 | 0 | 5.26 | 1.87 | 0 | 1.74 | 0.09 |
| 4.15 | 0.53 | 1.18 | 1.14 | 1.12 | 1.00 | 0.45 | 0.26 | 0.64 | 1.15 | 0 | 2.47 | 1.69 | 0 | 1.54 | 0.24 |
| 4.25 | 0.50 | 1.64 | 1.21 | 1.19 | 0.96 | 0.36 | 0.09 | 0.54 | 1.12 | 0 | 1.50 | 1.29 | 0 | 1.86 | 0.32 |
| 4.35 | 0.54 | 1.94 | 1.39 | 1.22 | 1.00 | 0.32 | 0.08 | 0.39 | 0.94 | 0 | 0.33 | 1.32 | 0 | 1.20 | 0.41 |
| 4.45 | 0.67 | 1.94 | 1.60 | 1.13 | 1.11 | 0.33 | 0.10 | 0.37 | 0.91 | 0 | 0.32 | 1.16 | 0 | 1.65 | 0.34 |
| 4.55 | 0.91 | 1.69 | 1.69 | 1.16 | 1.17 | 0.45 | 0.14 | 0.28 | 0.81 | 0 | 0.05 | 1.43 | 0 | 1.33 | 0.38 |
| 4.65 | 1.27 | 1.28 | 1.53 | 1.08 | 1.20 | 0.60 | 0.31 | 0.40 | 0.82 | 0 | 0.05 | 1.35 | 0 | 1.51 | 0.43 |
| 4.75 | 1.57 | 0.87 | 1.39 | 1.11 | 1.23 | 0.84 | 0.50 | 0.58 | 0.80 | 0 | 0 | 1.27 | 0 | 1.50 | 0.41 |
| 4.85 | 1.74 | 0.62 | 1.05 | 1.00 | 1.15 | 1.00 | 0.72 | 0.54 | 0.74 | 0 | 0 | 1.12 | 0 | 1.30 | 0.40 |
| 4.95 | 1.67 | 0.53 | 0.75 | 1.01 | 1.09 | 1.15 | 0.77 | 0.65 | 0.90 | 0 | 0 | 1.08 | 0 | 1.17 | 0.44 |
| 5.05 | 1.47 | 0.55 | 0.56 | 0.86 | 1.20 | 1.24 | 0.93 | 0.82 | 0.91 | 0 | 0 | 1.34 | 0 | 1.41 | 0.41 |
| 5.15 | 1.23 | 0.60 | 0.55 | 0.95 | 1.13 | 1.33 | 1.23 | 0.82 | 0.94 | 0 | 0 | 1.10 | 0 | 1.41 | 0.41 |
| 5.25 | 1.03 | 0.68 | 0.57 | 0.92 | 1.15 | 1.49 | 1.31 | 0.89 | 0.88 | 0 | 0 | 0.87 | 0 | 1.52 | 0.45 |
| 5.35 | 0.96 | 0.70 | 0.70 | 0.83 | 1.11 | 1.60 | 1.59 | 1.03 | 0.90 | 0 | 0 | 0.73 | 0 | 1.32 | 0.44 |
| 5.45 | 0.97 | 0.72 | 0.74 | 0.90 | 1.06 | 1.59 | 1.78 | 1.13 | 0.86 | 0 | 0 | 0.82 | 0 | 1.63 | 0.31 |
| 5.55 | 1.01 | 0.77 | 0.92 | 0.82 | 1.04 | 1.52 | 1.97 | 1.08 | 0.94 | 0 | 0 | 0.44 | 0 | 2.34 | 0.49 |
| 5.65 | 1.00 | 0.86 | 0.97 | 0.85 | 0.99 | 1.36 | 1.76 | 1.31 | 0.87 | 0 | 0 | 0.31 | 0 | 2.10 | 0.47 |
| 5.75 | 0.95 | 1.01 | 1.05 | 0.82 | 0.93 | 1.23 | 1.54 | 1.45 | 0.88 | 0 | 0 | 0.17 | 0 | 1.89 | 0.50 |
| 5.85 | 0.86 | 1.11 | 1.15 | 0.79 | 0.90 | 1.14 | 1.26 | 1.43 | 0.88 | 0 | 0 | 0.20 | 0 | 2.22 | 0.40 |
| 5.95 | 0.83 | 1.12 | 1.08 | 0.83 | 0.86 | 1.08 | 1.14 | 1.33 | 0.97 | 0 | 0 | 0.21 | 0 | 2.10 | 0.31 |

At 2125 K:

| r (Å) | O–O | O–Al | O–Sc | O–Y | O–Hg | Al–Al | Al–Sc | Al–Y | Al–Hg | Sc–Sc | Sc–Y | Sc–Hg | Y–Y | Y–Hg | Hg–Hg |
| --- | --- | --- | --- | --- | --- | --- | --- | --- | --- | --- | --- | --- | --- | --- | --- |
| 1.55 | 0 | 0.22 | 0 | 0 | 0 | 0 | 0 | 0 | 0 | 0 | 0 | 0 | 0 | 0 | 0 |
| 1.65 | 0 | 2.08 | 0.04 | 0 | 0 | 0 | 0 | 0 | 0 | 0 | 0 | 0 | 0 | 0 | 0 |
| 1.75 | 0 | 5.09 | 0.30 | 0 | 0 | 0 | 0 | 0 | 0 | 0 | 0 | 0 | 0 | 0 | 0 |
| 1.85 | 0 | 5.50 | 1.63 | 0.04 | 0.09 | 0 | 0 | 0 | 0 | 0 | 0 | 0 | 0 | 0 | 0 |
| 1.95 | 0 | 3.96 | 3.26 | 0.39 | 0.21 | 0 | 0 | 0 | 0 | 0 | 0 | 0 | 0 | 0 | 0 |
| 2.05 | 0 | 2.39 | 3.80 | 1.19 | 0.61 | 0 | 0 | 0 | 0 | 0 | 0 | 0 | 0 | 0 | 0 |
| 2.15 | 0.02 | 1.32 | 3.39 | 2.67 | 0.72 | 0 | 0 | 0 | 0 | 0 | 0 | 0 | 0 | 0 | 0 |
| 2.25 | 0.14 | 0.73 | 2.11 | 2.93 | 0.84 | 0 | 0 | 0 | 0 | 0 | 0 | 0 | 0 | 0 | 0.21 |
| 2.35 | 0.51 | 0.44 | 1.29 | 2.82 | 0.75 | 0.03 | 0 | 0 | 0.01 | 0 | 0 | 0 | 0 | 0 | 1.61 |
| 2.45 | 1.18 | 0.30 | 0.71 | 2.21 | 0.82 | 0.16 | 0.01 | 0 | 0.01 | 0 | 0 | 0 | 0 | 0 | 4.39 |
| 2.55 | 2.02 | 0.21 | 0.38 | 1.70 | 0.86 | 0.58 | 0.07 | 0 | 0.08 | 0 | 0 | 0 | 0 | 0 | 9.62 |
| 2.65 | 2.69 | 0.16 | 0.28 | 1.28 | 0.92 | 1.34 | 0.26 | 0.02 | 0.14 | 0 | 0 | 0.37 | 0 | 0 | 5.89 |
| 2.75 | 3.05 | 0.15 | 0.18 | 0.88 | 0.90 | 2.15 | 0.64 | 0.05 | 0.22 | 0 | 0 | 0.35 | 0 | 0 | 3.54 |
| 2.85 | 2.92 | 0.16 | 0.13 | 0.85 | 0.98 | 2.74 | 0.73 | 0.21 | 0.50 | 0 | 0 | 1.05 | 0 | 0.13 | 2.75 |
| 2.95 | 2.42 | 0.27 | 0.20 | 0.63 | 1.04 | 2.80 | 0.81 | 0.66 | 0.70 | 0 | 0.12 | 1.34 | 0 | 0.18 | 1.23 |
| 3.05 | 1.82 | 0.40 | 0.22 | 0.53 | 1.06 | 2.61 | 1.00 | 1.30 | 0.85 | 0 | 0.46 | 2.29 | 0 | 0.68 | 0.40 |
| 3.15 | 1.17 | 0.64 | 0.32 | 0.45 | 1.04 | 2.37 | 1.20 | 1.64 | 1.21 | 0 | 0.53 | 3.03 | 0 | 0.75 | 0.32 |
| 3.25 | 0.76 | 0.92 | 0.29 | 0.49 | 0.99 | 2.09 | 1.49 | 1.96 | 1.31 | 0 | 2.11 | 3.32 | 0 | 1.05 | 0.15 |
| 3.35 | 0.51 | 1.20 | 0.53 | 0.43 | 0.99 | 1.80 | 1.86 | 2.32 | 1.23 | 0 | 2.64 | 3.11 | 0 | 1.93 | 0.29 |
| 3.45 | 0.46 | 1.37 | 0.47 | 0.48 | 0.94 | 1.52 | 2.09 | 2.12 | 1.35 | 0 | 5.07 | 3.18 | 0 | 1.92 | 0 |
| 3.55 | 0.49 | 1.31 | 0.52 | 0.49 | 0.95 | 1.23 | 2.02 | 1.87 | 1.31 | 0 | 6.40 | 3.16 | 0 | 1.68 | 0.13 |
| 3.65 | 0.58 | 1.23 | 0.71 | 0.48 | 0.91 | 0.92 | 1.79 | 1.71 | 1.42 | 0 | 7.41 | 3.31 | 0 | 1.96 | 0.20 |
| 3.75 | 0.66 | 1.03 | 0.94 | 0.68 | 0.89 | 0.78 | 1.34 | 1.38 | 1.34 | 0 | 6.32 | 3.21 | 0 | 2.11 | 0.19 |
| 3.85 | 0.69 | 0.89 | 1.10 | 0.80 | 0.93 | 0.61 | 1.24 | 1.20 | 1.27 | 0 | 6.68 | 2.22 | 0 | 2.00 | 0.21 |
| 3.95 | 0.66 | 0.85 | 1.14 | 0.91 | 0.98 | 0.55 | 0.91 | 1.00 | 1.26 | 0 | 6.67 | 2.39 | 0 | 2.20 | 0.10 |
| 4.05 | 0.58 | 0.90 | 1.22 | 0.99 | 0.98 | 0.48 | 0.75 | 0.77 | 1.09 | 0 | 4.08 | 2.23 | 0 | 2.32 | 0.49 |
| 4.15 | 0.55 | 1.18 | 1.23 | 1.07 | 1.02 | 0.44 | 0.53 | 0.67 | 1.13 | 0 | 3.76 | 2.00 | 0 | 1.23 | 0.19 |
| 4.25 | 0.55 | 1.48 | 1.29 | 1.14 | 0.97 | 0.37 | 0.43 | 0.60 | 1.09 | 0 | 1.94 | 1.82 | 0 | 1.91 | 0.26 |
| 4.35 | 0.58 | 1.76 | 1.29 | 1.17 | 1.02 | 0.33 | 0.35 | 0.53 | 0.91 | 0 | 1.80 | 1.37 | 0 | 1.63 | 0.20 |
| 4.45 | 0.69 | 1.81 | 1.45 | 1.20 | 1.08 | 0.36 | 0.34 | 0.43 | 0.90 | 0 | 0.97 | 1.28 | 0 | 1.47 | 0.22 |
| 4.55 | 0.90 | 1.66 | 1.38 | 1.19 | 1.13 | 0.45 | 0.36 | 0.52 | 0.81 | 0 | 0.62 | 1.61 | 0 | 1.92 | 0.31 |
| 4.65 | 1.18 | 1.34 | 1.42 | 1.25 | 1.14 | 0.58 | 0.40 | 0.46 | 0.89 | 0 | 0.49 | 1.35 | 0 | 1.62 | 0.22 |
| 4.75 | 1.43 | 1.04 | 1.29 | 1.11 | 1.12 | 0.78 | 0.53 | 0.56 | 0.88 | 0 | 0.23 | 1.04 | 0 | 1.72 | 0.26 |
| 4.85 | 1.58 | 0.77 | 1.16 | 1.11 | 1.11 | 0.97 | 0.65 | 0.61 | 0.89 | 0 | 0.14 | 1.08 | 0 | 1.33 | 0.38 |
| 4.95 | 1.58 | 0.65 | 0.92 | 0.93 | 1.23 | 1.12 | 0.72 | 0.63 | 0.93 | 0 | 0 | 0.98 | 0 | 1.52 | 0.26 |
| 5.05 | 1.50 | 0.63 | 0.81 | 0.95 | 1.08 | 1.27 | 0.91 | 0.80 | 0.89 | 0 | 0 | 1.04 | 0 | 1.58 | 0.46 |
| 5.15 | 1.32 | 0.64 | 0.69 | 0.82 | 1.12 | 1.35 | 1.06 | 0.82 | 0.89 | 0 | 0 | 0.66 | 0 | 1.50 | 0.34 |
| 5.25 | 1.14 | 0.65 | 0.66 | 0.84 | 1.15 | 1.46 | 1.34 | 0.92 | 0.90 | 0 | 0.04 | 0.69 | 0 | 1.76 | 0.42 |
| 5.35 | 1.05 | 0.69 | 0.62 | 0.80 | 1.03 | 1.50 | 1.46 | 0.94 | 0.86 | 0 | 0.04 | 0.78 | 0 | 1.80 | 0.56 |
| 5.45 | 0.99 | 0.71 | 0.72 | 0.83 | 1.04 | 1.51 | 1.53 | 0.98 | 0.89 | 0 | 0.04 | 0.61 | 0 | 1.75 | 0.39 |
| 5.55 | 1.00 | 0.77 | 0.84 | 0.81 | 0.97 | 1.42 | 1.66 | 1.28 | 0.88 | 0 | 0 | 0.65 | 0 | 1.62 | 0.45 |
| 5.65 | 0.98 | 0.83 | 0.88 | 0.84 | 0.98 | 1.39 | 1.58 | 1.27 | 0.92 | 0.07 | 0 | 0.68 | 0 | 2.15 | 0.52 |
| 5.75 | 0.95 | 0.92 | 0.93 | 0.80 | 0.95 | 1.29 | 1.49 | 1.25 | 0.98 | 0 | 0 | 0.42 | 0 | 1.90 | 0.47 |
| 5.85 | 0.91 | 1.02 | 0.92 | 0.82 | 0.92 | 1.22 | 1.23 | 1.31 | 0.94 | 0 | 0.03 | 0.25 | 0 | 1.83 | 0.42 |
| 5.95 | 0.84 | 1.07 | 1.08 | 0.87 | 0.93 | 1.15 | 1.27 | 1.30 | 1.04 | 0.06 | 0 | 0.34 | 0 | 1.79 | 0.36 |

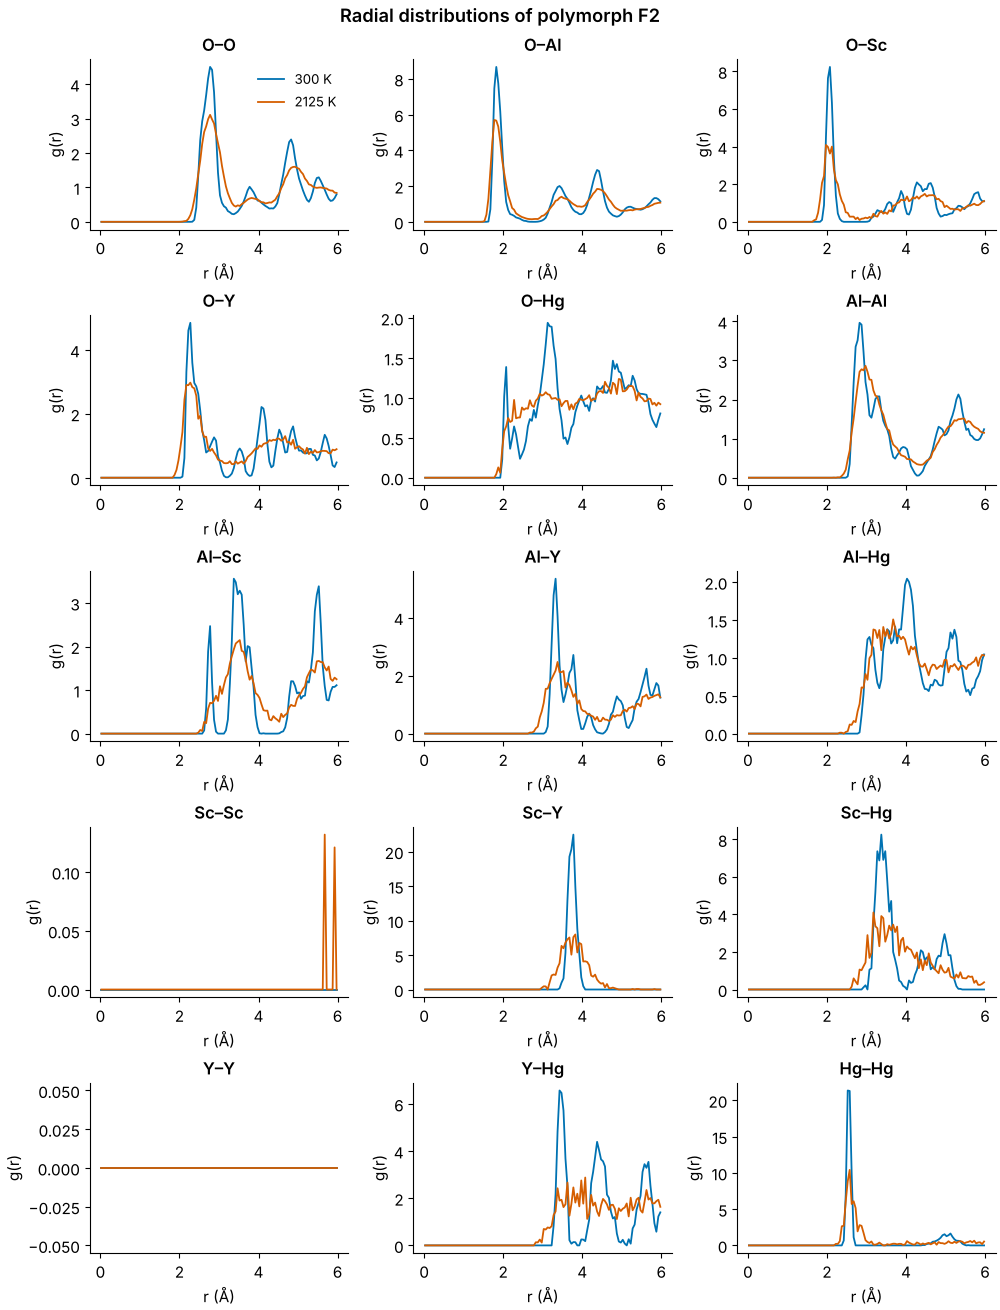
The radial distribution of each pair of elements in polymorph F2, at 300 and 2125 K.

The number of neighbours is the integral of 4πr²ρ g(r) out to the minimum after the first peak, on the finer steps. A peak under 0.8 doesn't count, and a pair is left out unless g(r), smoothed, then falls to under 1 and under 0.6 of the peak within the range gathered.

| T (K) | Pair | Peak (Å) | Height | Minimum (Å) | Of the second round the first | Of the first round the second |
| --- | --- | --- | --- | --- | --- | --- |
| 300 | O–O | 2.78 | 4.5 | 3.40 | 10.25 | 10.25 |
| 750 | O–O | 2.78 | 4.0 | 3.40 | 10.23 | 10.23 |
| 1200 | O–O | 2.78 | 3.7 | 3.45 | 10.38 | 10.38 |
| 1675 | O–O | 2.78 | 3.3 | 3.45 | 10.33 | 10.33 |
| 2125 | O–O | 2.78 | 3.1 | 3.50 | 10.44 | 10.44 |
| 300 | O–Al | 1.83 | 8.7 | 2.80 | 3.18 | 5.56 |
| 750 | O–Al | 1.83 | 7.6 | 2.80 | 3.18 | 5.56 |
| 1200 | O–Al | 1.83 | 6.9 | 2.80 | 3.17 | 5.55 |
| 1675 | O–Al | 1.83 | 6.2 | 2.80 | 3.19 | 5.57 |
| 2125 | O–Al | 1.78 | 5.7 | 2.75 | 3.12 | 5.45 |
| 300 | O–Sc | 2.08 | 8.2 | 2.55 | 0.18 | 5.00 |
| 750 | O–Sc | 2.08 | 6.8 | 2.70 | 0.18 | 5.00 |
| 1200 | O–Sc | 1.98 | 4.9 | 2.80 | 0.18 | 4.94 |
| 1675 | O–Sc | 2.02 | 4.6 | 2.85 | 0.18 | 5.06 |
| 2125 | O–Sc | 1.98 | 4.1 | 2.85 | 0.19 | 5.20 |
| 300 | O–Y | 2.27 | 4.8 | 3.25 | 0.29 | 8.01 |
| 750 | O–Y | 2.27 | 4.0 | 3.30 | 0.29 | 8.10 |
| 1200 | O–Y | 2.33 | 3.6 | 3.50 | 0.31 | 8.70 |
| 1675 | O–Y | 2.27 | 3.3 | 3.30 | 0.28 | 7.88 |
| 2125 | O–Y | 2.27 | 3.0 | 3.40 | 0.29 | 7.98 |
| 300 | O–Hg | 2.08 | 1.4 | 2.50 | 0.07 | 1.04 |
| 750 | O–Hg | 3.18 | 1.5 | 3.65 | 0.64 | 8.96 |
| 300 | Al–Al | 2.83 | 4.0 | 4.35 | 10.39 | 10.39 |
| 750 | Al–Al | 2.83 | 3.6 | 4.35 | 10.38 | 10.38 |
| 1200 | Al–Al | 2.83 | 3.5 | 4.40 | 10.38 | 10.38 |
| 1675 | Al–Al | 2.88 | 3.2 | 4.40 | 10.40 | 10.40 |
| 2125 | Al–Al | 2.98 | 2.9 | 4.40 | 10.17 | 10.17 |
| 300 | Al–Sc | 2.78 | 2.5 | 3.05 | 0.06 | 1.00 |
| 750 | Al–Sc | 2.78 | 1.5 | 3.10 | 0.06 | 1.00 |
| 1200 | Al–Sc | 2.88 | 1.0 | 3.10 | 0.06 | 1.00 |
| 1675 | Al–Sc | 3.48 | 3.0 | 4.35 | 0.56 | 8.98 |
| 2125 | Al–Sc | 3.53 | 2.1 | 4.50 | 0.58 | 9.26 |
| 750 | Al–Y | 3.28 | 3.8 | 4.50 | 0.63 | 10.01 |
| 1200 | Al–Y | 3.33 | 2.5 | 4.90 | 0.74 | 11.88 |
| 1675 | Al–Y | 3.43 | 2.6 | 4.55 | 0.64 | 10.27 |
| 2125 | Al–Y | 3.38 | 2.5 | 4.65 | 0.65 | 10.43 |
| 1200 | Al–Hg | 3.98 | 1.7 | 4.70 | 1.43 | 11.47 |
| 1675 | Al–Hg | 3.62 | 1.5 | 4.85 | 1.58 | 12.62 |
| 300 | Sc–Y | 3.78 | 22.5 | 4.20 | 2.00 | 2.00 |
| 750 | Sc–Y | 3.78 | 15.3 | 4.45 | 2.00 | 2.00 |
| 1200 | Sc–Y | 3.73 | 9.8 | 4.70 | 2.00 | 2.00 |
| 1675 | Sc–Y | 3.78 | 11.8 | 4.80 | 2.00 | 2.00 |
| 2125 | Sc–Y | 3.83 | 8.0 | 5.05 | 1.99 | 1.99 |
| 300 | Sc–Hg | 3.38 | 8.3 | 4.00 | 2.01 | 1.00 |
| 750 | Sc–Hg | 3.33 | 5.8 | 4.15 | 2.11 | 1.06 |
| 1675 | Sc–Hg | 3.48 | 4.4 | 5.85 | 4.00 | 2.00 |
| 300 | Y–Hg | 3.43 | 6.6 | 3.90 | 1.01 | 0.50 |
| 750 | Y–Hg | 3.43 | 4.4 | 3.90 | 1.04 | 0.52 |
| 300 | Hg–Hg | 2.53 | 21.3 | 2.85 | 1.00 | 1.00 |
| 750 | Hg–Hg | 2.53 | 16.4 | 3.10 | 1.00 | 1.00 |
| 1200 | Hg–Hg | 2.53 | 11.8 | 3.15 | 1.00 | 1.00 |
| 1675 | Hg–Hg | 2.58 | 10.8 | 3.65 | 1.00 | 1.00 |
| 2125 | Hg–Hg | 2.58 | 10.4 | 3.50 | 1.00 | 1.00 |

### Vibrational spectra

Each element's spectrum is the power of the Fourier transform of its velocities, in overlapping windows of 4 ps, with the frequencies corrected for the time step. For comparison the 1152 harmonic modes of the same box were found at 0 K by finite displacements, up to 28.3 THz, and none is imaginary beyond 0.3i THz. The difference between the two is from expansion and anharmonic motion.

The spectrum of O in 1/THz, smoothed by a Gaussian of σ = 0.30 THz, up to 32.2 THz and without the empty rows:

| THz | Harmonic | 300 K | 750 K | 1200 K | 1675 K | 2125 K |
| --- | --- | --- | --- | --- | --- | --- |
| 0.25 | 0.001 | 0.000 | 0.000 | 0.000 | 0.000 | 0.000 |
| 0.75 | 0.000 | 0.000 | 0.001 | 0.001 | 0.001 | 0.001 |
| 1.25 | 0.002 | 0.002 | 0.002 | 0.003 | 0.003 | 0.004 |
| 1.75 | 0.003 | 0.003 | 0.003 | 0.003 | 0.004 | 0.005 |
| 2.25 | 0.002 | 0.003 | 0.004 | 0.005 | 0.005 | 0.008 |
| 2.75 | 0.004 | 0.006 | 0.007 | 0.007 | 0.008 | 0.011 |
| 3.25 | 0.007 | 0.009 | 0.010 | 0.010 | 0.011 | 0.014 |
| 3.75 | 0.009 | 0.010 | 0.011 | 0.014 | 0.014 | 0.018 |
| 4.25 | 0.011 | 0.011 | 0.015 | 0.017 | 0.018 | 0.022 |
| 4.75 | 0.016 | 0.017 | 0.019 | 0.021 | 0.022 | 0.027 |
| 5.25 | 0.021 | 0.024 | 0.024 | 0.024 | 0.027 | 0.030 |
| 5.75 | 0.027 | 0.028 | 0.030 | 0.029 | 0.030 | 0.033 |
| 6.25 | 0.029 | 0.030 | 0.032 | 0.032 | 0.033 | 0.037 |
| 6.75 | 0.031 | 0.034 | 0.035 | 0.035 | 0.037 | 0.041 |
| 7.25 | 0.034 | 0.041 | 0.039 | 0.041 | 0.043 | 0.045 |
| 7.75 | 0.041 | 0.045 | 0.043 | 0.044 | 0.046 | 0.048 |
| 8.25 | 0.045 | 0.047 | 0.048 | 0.046 | 0.048 | 0.050 |
| 8.75 | 0.045 | 0.048 | 0.048 | 0.047 | 0.048 | 0.051 |
| 9.25 | 0.045 | 0.045 | 0.049 | 0.049 | 0.049 | 0.052 |
| 9.75 | 0.046 | 0.047 | 0.052 | 0.052 | 0.051 | 0.053 |
| 10.25 | 0.050 | 0.050 | 0.051 | 0.053 | 0.053 | 0.055 |
| 10.75 | 0.047 | 0.050 | 0.051 | 0.052 | 0.055 | 0.055 |
| 11.25 | 0.052 | 0.053 | 0.051 | 0.053 | 0.055 | 0.056 |
| 11.75 | 0.053 | 0.050 | 0.051 | 0.054 | 0.055 | 0.055 |
| 12.25 | 0.049 | 0.050 | 0.055 | 0.055 | 0.055 | 0.055 |
| 12.75 | 0.055 | 0.056 | 0.055 | 0.054 | 0.055 | 0.055 |
| 13.25 | 0.054 | 0.057 | 0.055 | 0.055 | 0.055 | 0.054 |
| 13.75 | 0.057 | 0.056 | 0.056 | 0.056 | 0.055 | 0.053 |
| 14.25 | 0.056 | 0.053 | 0.055 | 0.054 | 0.053 | 0.051 |
| 14.75 | 0.053 | 0.050 | 0.054 | 0.052 | 0.053 | 0.049 |
| 15.25 | 0.051 | 0.049 | 0.051 | 0.051 | 0.051 | 0.048 |
| 15.75 | 0.047 | 0.049 | 0.051 | 0.050 | 0.050 | 0.048 |
| 16.25 | 0.053 | 0.053 | 0.051 | 0.050 | 0.050 | 0.048 |
| 16.75 | 0.056 | 0.054 | 0.050 | 0.049 | 0.050 | 0.047 |
| 17.25 | 0.052 | 0.051 | 0.050 | 0.050 | 0.050 | 0.047 |
| 17.75 | 0.047 | 0.049 | 0.048 | 0.049 | 0.049 | 0.048 |
| 18.25 | 0.050 | 0.048 | 0.045 | 0.048 | 0.050 | 0.047 |
| 18.75 | 0.045 | 0.045 | 0.043 | 0.050 | 0.050 | 0.047 |
| 19.25 | 0.044 | 0.046 | 0.047 | 0.051 | 0.049 | 0.046 |
| 19.75 | 0.049 | 0.052 | 0.049 | 0.051 | 0.048 | 0.045 |
| 20.25 | 0.053 | 0.051 | 0.049 | 0.051 | 0.046 | 0.044 |
| 20.75 | 0.048 | 0.047 | 0.050 | 0.050 | 0.044 | 0.042 |
| 21.25 | 0.050 | 0.048 | 0.048 | 0.047 | 0.043 | 0.040 |
| 21.75 | 0.051 | 0.049 | 0.047 | 0.042 | 0.041 | 0.038 |
| 22.25 | 0.053 | 0.045 | 0.046 | 0.040 | 0.039 | 0.036 |
| 22.75 | 0.045 | 0.044 | 0.041 | 0.037 | 0.036 | 0.033 |
| 23.25 | 0.047 | 0.043 | 0.037 | 0.033 | 0.033 | 0.030 |
| 23.75 | 0.038 | 0.037 | 0.036 | 0.030 | 0.029 | 0.026 |
| 24.25 | 0.032 | 0.033 | 0.033 | 0.028 | 0.025 | 0.022 |
| 24.75 | 0.031 | 0.031 | 0.026 | 0.024 | 0.020 | 0.019 |
| 25.25 | 0.029 | 0.027 | 0.022 | 0.020 | 0.017 | 0.015 |
| 25.75 | 0.025 | 0.021 | 0.017 | 0.016 | 0.013 | 0.012 |
| 26.25 | 0.019 | 0.015 | 0.011 | 0.012 | 0.011 | 0.010 |
| 26.75 | 0.014 | 0.010 | 0.009 | 0.010 | 0.008 | 0.008 |
| 27.25 | 0.006 | 0.006 | 0.009 | 0.007 | 0.006 | 0.007 |
| 27.75 | 0.005 | 0.008 | 0.005 | 0.005 | 0.005 | 0.006 |
| 28.25 | 0.010 | 0.004 | 0.003 | 0.003 | 0.004 | 0.005 |
| 28.75 | 0.002 | 0.001 | 0.002 | 0.003 | 0.003 | 0.004 |
| 29.25 | 0.000 | 0.001 | 0.002 | 0.002 | 0.003 | 0.004 |
| 29.75 | 0.000 | 0.001 | 0.002 | 0.002 | 0.003 | 0.003 |
| 30.25 | 0.000 | 0.001 | 0.001 | 0.002 | 0.002 | 0.003 |
| 30.75 | 0.000 | 0.000 | 0.001 | 0.002 | 0.002 | 0.003 |
| 31.25 | 0.000 | 0.000 | 0.001 | 0.001 | 0.002 | 0.002 |
| 31.75 | 0.000 | 0.000 | 0.001 | 0.001 | 0.002 | 0.002 |
| 32.25 | 0.000 | 0.000 | 0.001 | 0.001 | 0.002 | 0.002 |

The spectrum of Al in 1/THz, smoothed by a Gaussian of σ = 0.30 THz, up to 32.2 THz and without the empty rows:

| THz | Harmonic | 300 K | 750 K | 1200 K | 1675 K | 2125 K |
| --- | --- | --- | --- | --- | --- | --- |
| 0.25 | 0.002 | 0.000 | 0.000 | 0.000 | 0.000 | 0.001 |
| 0.75 | 0.001 | 0.001 | 0.001 | 0.002 | 0.002 | 0.003 |
| 1.25 | 0.003 | 0.003 | 0.003 | 0.004 | 0.005 | 0.006 |
| 1.75 | 0.004 | 0.005 | 0.004 | 0.005 | 0.006 | 0.009 |
| 2.25 | 0.003 | 0.005 | 0.006 | 0.007 | 0.008 | 0.013 |
| 2.75 | 0.006 | 0.009 | 0.011 | 0.011 | 0.013 | 0.018 |
| 3.25 | 0.012 | 0.014 | 0.017 | 0.017 | 0.020 | 0.024 |
| 3.75 | 0.017 | 0.017 | 0.020 | 0.024 | 0.026 | 0.031 |
| 4.25 | 0.021 | 0.020 | 0.026 | 0.030 | 0.032 | 0.038 |
| 4.75 | 0.030 | 0.029 | 0.032 | 0.035 | 0.038 | 0.045 |
| 5.25 | 0.035 | 0.039 | 0.040 | 0.042 | 0.046 | 0.052 |
| 5.75 | 0.045 | 0.048 | 0.051 | 0.050 | 0.051 | 0.056 |
| 6.25 | 0.049 | 0.050 | 0.053 | 0.055 | 0.056 | 0.060 |
| 6.75 | 0.052 | 0.054 | 0.055 | 0.058 | 0.060 | 0.065 |
| 7.25 | 0.053 | 0.063 | 0.059 | 0.064 | 0.067 | 0.067 |
| 7.75 | 0.060 | 0.068 | 0.067 | 0.068 | 0.071 | 0.067 |
| 8.25 | 0.068 | 0.073 | 0.075 | 0.071 | 0.072 | 0.068 |
| 8.75 | 0.071 | 0.076 | 0.073 | 0.071 | 0.068 | 0.067 |
| 9.25 | 0.069 | 0.068 | 0.071 | 0.070 | 0.065 | 0.066 |
| 9.75 | 0.068 | 0.068 | 0.070 | 0.068 | 0.064 | 0.064 |
| 10.25 | 0.070 | 0.067 | 0.065 | 0.064 | 0.063 | 0.061 |
| 10.75 | 0.060 | 0.060 | 0.062 | 0.060 | 0.061 | 0.059 |
| 11.25 | 0.060 | 0.060 | 0.060 | 0.058 | 0.060 | 0.058 |
| 11.75 | 0.060 | 0.055 | 0.057 | 0.056 | 0.059 | 0.055 |
| 12.25 | 0.054 | 0.051 | 0.058 | 0.055 | 0.056 | 0.054 |
| 12.75 | 0.056 | 0.055 | 0.056 | 0.052 | 0.055 | 0.054 |
| 13.25 | 0.054 | 0.056 | 0.053 | 0.052 | 0.054 | 0.052 |
| 13.75 | 0.053 | 0.055 | 0.052 | 0.053 | 0.054 | 0.051 |
| 14.25 | 0.054 | 0.053 | 0.053 | 0.051 | 0.052 | 0.049 |
| 14.75 | 0.055 | 0.052 | 0.053 | 0.049 | 0.049 | 0.047 |
| 15.25 | 0.054 | 0.050 | 0.051 | 0.048 | 0.049 | 0.046 |
| 15.75 | 0.048 | 0.047 | 0.049 | 0.047 | 0.048 | 0.045 |
| 16.25 | 0.048 | 0.048 | 0.047 | 0.047 | 0.046 | 0.042 |
| 16.75 | 0.047 | 0.048 | 0.045 | 0.046 | 0.043 | 0.040 |
| 17.25 | 0.046 | 0.047 | 0.044 | 0.043 | 0.040 | 0.038 |
| 17.75 | 0.044 | 0.045 | 0.041 | 0.039 | 0.037 | 0.035 |
| 18.25 | 0.046 | 0.041 | 0.035 | 0.036 | 0.035 | 0.033 |
| 18.75 | 0.036 | 0.035 | 0.031 | 0.033 | 0.033 | 0.032 |
| 19.25 | 0.032 | 0.031 | 0.029 | 0.032 | 0.030 | 0.029 |
| 19.75 | 0.031 | 0.030 | 0.028 | 0.031 | 0.028 | 0.028 |
| 20.25 | 0.029 | 0.029 | 0.028 | 0.030 | 0.027 | 0.026 |
| 20.75 | 0.027 | 0.027 | 0.028 | 0.028 | 0.025 | 0.024 |
| 21.25 | 0.027 | 0.027 | 0.027 | 0.026 | 0.024 | 0.023 |
| 21.75 | 0.028 | 0.028 | 0.026 | 0.024 | 0.022 | 0.022 |
| 22.25 | 0.030 | 0.025 | 0.025 | 0.023 | 0.021 | 0.021 |
| 22.75 | 0.024 | 0.023 | 0.022 | 0.021 | 0.020 | 0.019 |
| 23.25 | 0.025 | 0.022 | 0.019 | 0.019 | 0.019 | 0.018 |
| 23.75 | 0.020 | 0.019 | 0.018 | 0.018 | 0.017 | 0.016 |
| 24.25 | 0.016 | 0.016 | 0.018 | 0.017 | 0.016 | 0.015 |
| 24.75 | 0.016 | 0.017 | 0.016 | 0.016 | 0.014 | 0.013 |
| 25.25 | 0.017 | 0.017 | 0.015 | 0.013 | 0.012 | 0.010 |
| 25.75 | 0.015 | 0.015 | 0.013 | 0.011 | 0.009 | 0.008 |
| 26.25 | 0.015 | 0.012 | 0.009 | 0.009 | 0.008 | 0.007 |
| 26.75 | 0.011 | 0.008 | 0.007 | 0.007 | 0.006 | 0.006 |
| 27.25 | 0.005 | 0.005 | 0.006 | 0.005 | 0.004 | 0.005 |
| 27.75 | 0.004 | 0.006 | 0.004 | 0.003 | 0.004 | 0.004 |
| 28.25 | 0.008 | 0.003 | 0.002 | 0.002 | 0.003 | 0.003 |
| 28.75 | 0.001 | 0.001 | 0.002 | 0.002 | 0.002 | 0.003 |
| 29.25 | 0.000 | 0.001 | 0.001 | 0.002 | 0.002 | 0.003 |
| 29.75 | 0.000 | 0.000 | 0.001 | 0.001 | 0.002 | 0.002 |
| 30.25 | 0.000 | 0.000 | 0.001 | 0.001 | 0.002 | 0.002 |
| 30.75 | 0.000 | 0.000 | 0.001 | 0.001 | 0.002 | 0.002 |
| 31.25 | 0.000 | 0.000 | 0.001 | 0.001 | 0.001 | 0.002 |
| 31.75 | 0.000 | 0.000 | 0.001 | 0.001 | 0.001 | 0.002 |
| 32.25 | 0.000 | 0.000 | 0.001 | 0.001 | 0.001 | 0.001 |

The spectrum of Sc in 1/THz, smoothed by a Gaussian of σ = 0.30 THz, up to 32.2 THz and without the empty rows:

| THz | Harmonic | 300 K | 750 K | 1200 K | 1675 K | 2125 K |
| --- | --- | --- | --- | --- | --- | --- |
| 0.25 | 0.004 | 0.000 | 0.000 | 0.000 | 0.001 | 0.004 |
| 0.75 | 0.001 | 0.001 | 0.001 | 0.003 | 0.003 | 0.011 |
| 1.25 | 0.004 | 0.003 | 0.005 | 0.008 | 0.009 | 0.024 |
| 1.75 | 0.005 | 0.006 | 0.008 | 0.015 | 0.020 | 0.045 |
| 2.25 | 0.008 | 0.011 | 0.018 | 0.030 | 0.035 | 0.074 |
| 2.75 | 0.032 | 0.035 | 0.050 | 0.056 | 0.057 | 0.088 |
| 3.25 | 0.064 | 0.065 | 0.088 | 0.086 | 0.082 | 0.103 |
| 3.75 | 0.095 | 0.083 | 0.097 | 0.105 | 0.105 | 0.122 |
| 4.25 | 0.096 | 0.101 | 0.095 | 0.113 | 0.112 | 0.121 |
| 4.75 | 0.104 | 0.118 | 0.112 | 0.130 | 0.111 | 0.109 |
| 5.25 | 0.124 | 0.129 | 0.126 | 0.128 | 0.109 | 0.101 |
| 5.75 | 0.120 | 0.122 | 0.128 | 0.116 | 0.113 | 0.093 |
| 6.25 | 0.130 | 0.138 | 0.129 | 0.109 | 0.117 | 0.085 |
| 6.75 | 0.148 | 0.128 | 0.108 | 0.095 | 0.104 | 0.082 |
| 7.25 | 0.097 | 0.092 | 0.083 | 0.086 | 0.086 | 0.081 |
| 7.75 | 0.082 | 0.083 | 0.080 | 0.075 | 0.074 | 0.072 |
| 8.25 | 0.076 | 0.074 | 0.071 | 0.062 | 0.066 | 0.066 |
| 8.75 | 0.058 | 0.061 | 0.060 | 0.053 | 0.059 | 0.059 |
| 9.25 | 0.046 | 0.048 | 0.053 | 0.050 | 0.053 | 0.055 |
| 9.75 | 0.041 | 0.043 | 0.045 | 0.048 | 0.052 | 0.051 |
| 10.25 | 0.037 | 0.039 | 0.040 | 0.049 | 0.052 | 0.054 |
| 10.75 | 0.033 | 0.042 | 0.043 | 0.047 | 0.053 | 0.049 |
| 11.25 | 0.038 | 0.047 | 0.048 | 0.043 | 0.052 | 0.041 |
| 11.75 | 0.045 | 0.046 | 0.045 | 0.039 | 0.050 | 0.039 |
| 12.25 | 0.046 | 0.047 | 0.046 | 0.041 | 0.050 | 0.039 |
| 12.75 | 0.052 | 0.057 | 0.050 | 0.045 | 0.046 | 0.039 |
| 13.25 | 0.058 | 0.064 | 0.061 | 0.049 | 0.042 | 0.036 |
| 13.75 | 0.066 | 0.060 | 0.059 | 0.044 | 0.042 | 0.032 |
| 14.25 | 0.063 | 0.048 | 0.043 | 0.037 | 0.034 | 0.026 |
| 14.75 | 0.040 | 0.035 | 0.034 | 0.034 | 0.027 | 0.022 |
| 15.25 | 0.029 | 0.026 | 0.025 | 0.031 | 0.022 | 0.019 |
| 15.75 | 0.019 | 0.018 | 0.019 | 0.024 | 0.019 | 0.017 |
| 16.25 | 0.017 | 0.017 | 0.016 | 0.019 | 0.017 | 0.015 |
| 16.75 | 0.015 | 0.015 | 0.014 | 0.016 | 0.013 | 0.012 |
| 17.25 | 0.013 | 0.011 | 0.012 | 0.012 | 0.011 | 0.010 |
| 17.75 | 0.011 | 0.010 | 0.010 | 0.010 | 0.010 | 0.009 |
| 18.25 | 0.011 | 0.009 | 0.008 | 0.008 | 0.009 | 0.008 |
| 18.75 | 0.007 | 0.007 | 0.006 | 0.007 | 0.007 | 0.007 |
| 19.25 | 0.006 | 0.006 | 0.005 | 0.006 | 0.006 | 0.006 |
| 19.75 | 0.005 | 0.005 | 0.004 | 0.005 | 0.005 | 0.006 |
| 20.25 | 0.004 | 0.003 | 0.004 | 0.006 | 0.005 | 0.005 |
| 20.75 | 0.003 | 0.004 | 0.004 | 0.006 | 0.005 | 0.006 |
| 21.25 | 0.005 | 0.004 | 0.004 | 0.005 | 0.004 | 0.005 |
| 21.75 | 0.004 | 0.003 | 0.004 | 0.004 | 0.005 | 0.005 |
| 22.25 | 0.003 | 0.003 | 0.004 | 0.005 | 0.005 | 0.005 |
| 22.75 | 0.003 | 0.004 | 0.004 | 0.005 | 0.005 | 0.005 |
| 23.25 | 0.004 | 0.005 | 0.004 | 0.005 | 0.004 | 0.005 |
| 23.75 | 0.005 | 0.004 | 0.004 | 0.004 | 0.004 | 0.004 |
| 24.25 | 0.004 | 0.003 | 0.004 | 0.004 | 0.003 | 0.004 |
| 24.75 | 0.002 | 0.003 | 0.003 | 0.004 | 0.003 | 0.003 |
| 25.25 | 0.003 | 0.004 | 0.004 | 0.003 | 0.003 | 0.002 |
| 25.75 | 0.004 | 0.004 | 0.003 | 0.002 | 0.002 | 0.002 |
| 26.25 | 0.004 | 0.002 | 0.002 | 0.002 | 0.002 | 0.002 |
| 26.75 | 0.001 | 0.001 | 0.001 | 0.001 | 0.001 | 0.001 |
| 27.25 | 0.000 | 0.001 | 0.001 | 0.001 | 0.001 | 0.001 |
| 27.75 | 0.000 | 0.000 | 0.001 | 0.001 | 0.001 | 0.001 |
| 28.25 | 0.000 | 0.000 | 0.000 | 0.001 | 0.001 | 0.001 |
| 28.75 | 0.000 | 0.000 | 0.000 | 0.001 | 0.001 | 0.001 |
| 29.25 | 0.000 | 0.000 | 0.000 | 0.001 | 0.001 | 0.001 |
| 29.75 | 0.000 | 0.000 | 0.000 | 0.000 | 0.001 | 0.001 |
| 30.25 | 0.000 | 0.000 | 0.000 | 0.000 | 0.000 | 0.001 |

The spectrum of Y in 1/THz, smoothed by a Gaussian of σ = 0.30 THz, up to 32.2 THz and without the empty rows:

| THz | Harmonic | 300 K | 750 K | 1200 K | 1675 K | 2125 K |
| --- | --- | --- | --- | --- | --- | --- |
| 0.25 | 0.008 | 0.000 | 0.001 | 0.001 | 0.002 | 0.006 |
| 0.75 | 0.003 | 0.003 | 0.007 | 0.010 | 0.014 | 0.023 |
| 1.25 | 0.014 | 0.015 | 0.023 | 0.033 | 0.035 | 0.059 |
| 1.75 | 0.032 | 0.036 | 0.036 | 0.061 | 0.060 | 0.117 |
| 2.25 | 0.038 | 0.059 | 0.092 | 0.165 | 0.138 | 0.177 |
| 2.75 | 0.178 | 0.196 | 0.250 | 0.271 | 0.259 | 0.191 |
| 3.25 | 0.296 | 0.322 | 0.317 | 0.245 | 0.282 | 0.206 |
| 3.75 | 0.325 | 0.303 | 0.276 | 0.212 | 0.216 | 0.213 |
| 4.25 | 0.234 | 0.194 | 0.180 | 0.194 | 0.181 | 0.187 |
| 4.75 | 0.142 | 0.143 | 0.136 | 0.158 | 0.147 | 0.144 |
| 5.25 | 0.144 | 0.150 | 0.117 | 0.111 | 0.121 | 0.110 |
| 5.75 | 0.105 | 0.112 | 0.102 | 0.092 | 0.092 | 0.090 |
| 6.25 | 0.089 | 0.089 | 0.088 | 0.080 | 0.075 | 0.071 |
| 6.75 | 0.065 | 0.062 | 0.064 | 0.061 | 0.061 | 0.061 |
| 7.25 | 0.044 | 0.048 | 0.049 | 0.046 | 0.047 | 0.049 |
| 7.75 | 0.041 | 0.041 | 0.039 | 0.038 | 0.038 | 0.040 |
| 8.25 | 0.036 | 0.033 | 0.031 | 0.032 | 0.031 | 0.033 |
| 8.75 | 0.026 | 0.026 | 0.026 | 0.026 | 0.026 | 0.028 |
| 9.25 | 0.024 | 0.021 | 0.022 | 0.020 | 0.022 | 0.024 |
| 9.75 | 0.017 | 0.017 | 0.018 | 0.017 | 0.019 | 0.021 |
| 10.25 | 0.013 | 0.013 | 0.015 | 0.016 | 0.016 | 0.018 |
| 10.75 | 0.011 | 0.012 | 0.012 | 0.014 | 0.014 | 0.016 |
| 11.25 | 0.011 | 0.011 | 0.012 | 0.012 | 0.012 | 0.014 |
| 11.75 | 0.011 | 0.011 | 0.011 | 0.011 | 0.011 | 0.012 |
| 12.25 | 0.014 | 0.012 | 0.011 | 0.010 | 0.010 | 0.010 |
| 12.75 | 0.014 | 0.013 | 0.009 | 0.009 | 0.009 | 0.009 |
| 13.25 | 0.010 | 0.009 | 0.008 | 0.007 | 0.008 | 0.008 |
| 13.75 | 0.006 | 0.007 | 0.007 | 0.006 | 0.006 | 0.007 |
| 14.25 | 0.007 | 0.006 | 0.006 | 0.005 | 0.005 | 0.006 |
| 14.75 | 0.005 | 0.004 | 0.004 | 0.004 | 0.005 | 0.005 |
| 15.25 | 0.003 | 0.003 | 0.003 | 0.003 | 0.004 | 0.005 |
| 15.75 | 0.003 | 0.003 | 0.003 | 0.003 | 0.004 | 0.004 |
| 16.25 | 0.002 | 0.003 | 0.003 | 0.003 | 0.003 | 0.003 |
| 16.75 | 0.002 | 0.002 | 0.002 | 0.002 | 0.003 | 0.003 |
| 17.25 | 0.001 | 0.002 | 0.002 | 0.002 | 0.002 | 0.003 |
| 17.75 | 0.001 | 0.001 | 0.002 | 0.002 | 0.002 | 0.002 |
| 18.25 | 0.001 | 0.001 | 0.001 | 0.001 | 0.002 | 0.002 |
| 18.75 | 0.001 | 0.001 | 0.001 | 0.001 | 0.002 | 0.002 |
| 19.25 | 0.001 | 0.001 | 0.001 | 0.001 | 0.001 | 0.002 |
| 19.75 | 0.001 | 0.001 | 0.001 | 0.001 | 0.001 | 0.002 |
| 20.25 | 0.001 | 0.001 | 0.001 | 0.001 | 0.001 | 0.002 |
| 20.75 | 0.001 | 0.001 | 0.001 | 0.001 | 0.001 | 0.002 |
| 21.25 | 0.001 | 0.001 | 0.001 | 0.001 | 0.001 | 0.001 |
| 21.75 | 0.001 | 0.001 | 0.001 | 0.001 | 0.001 | 0.001 |
| 22.25 | 0.001 | 0.001 | 0.001 | 0.001 | 0.001 | 0.001 |
| 22.75 | 0.001 | 0.001 | 0.001 | 0.001 | 0.001 | 0.001 |
| 23.25 | 0.001 | 0.002 | 0.001 | 0.001 | 0.001 | 0.001 |
| 23.75 | 0.002 | 0.002 | 0.001 | 0.001 | 0.001 | 0.001 |
| 24.25 | 0.001 | 0.001 | 0.001 | 0.001 | 0.001 | 0.001 |
| 24.75 | 0.001 | 0.001 | 0.001 | 0.001 | 0.001 | 0.001 |
| 25.25 | 0.001 | 0.001 | 0.001 | 0.001 | 0.001 | 0.001 |
| 25.75 | 0.001 | 0.001 | 0.001 | 0.001 | 0.000 | 0.000 |
| 26.25 | 0.001 | 0.000 | 0.000 | 0.000 | 0.000 | 0.000 |

The spectrum of Hg in 1/THz, smoothed by a Gaussian of σ = 0.30 THz, up to 32.2 THz and without the empty rows:

| THz | Harmonic | 300 K | 750 K | 1200 K | 1675 K | 2125 K |
| --- | --- | --- | --- | --- | --- | --- |
| 0.25 | 0.057 | 0.073 | 0.061 | 0.051 | 0.067 | 0.107 |
| 0.75 | 0.225 | 0.187 | 0.237 | 0.258 | 0.301 | 0.342 |
| 1.25 | 0.379 | 0.364 | 0.509 | 0.517 | 0.509 | 0.476 |
| 1.75 | 0.630 | 0.572 | 0.497 | 0.504 | 0.439 | 0.369 |
| 2.25 | 0.245 | 0.283 | 0.210 | 0.209 | 0.182 | 0.176 |
| 2.75 | 0.037 | 0.081 | 0.065 | 0.063 | 0.069 | 0.089 |
| 3.25 | 0.019 | 0.029 | 0.034 | 0.034 | 0.050 | 0.066 |
| 3.75 | 0.017 | 0.021 | 0.028 | 0.028 | 0.048 | 0.059 |
| 4.25 | 0.015 | 0.025 | 0.046 | 0.038 | 0.061 | 0.065 |
| 4.75 | 0.043 | 0.074 | 0.095 | 0.075 | 0.080 | 0.067 |
| 5.25 | 0.118 | 0.113 | 0.082 | 0.083 | 0.068 | 0.054 |
| 5.75 | 0.086 | 0.066 | 0.044 | 0.046 | 0.035 | 0.032 |
| 6.25 | 0.037 | 0.029 | 0.022 | 0.019 | 0.017 | 0.017 |
| 6.75 | 0.013 | 0.013 | 0.012 | 0.011 | 0.011 | 0.011 |
| 7.25 | 0.008 | 0.009 | 0.008 | 0.007 | 0.008 | 0.007 |
| 7.75 | 0.007 | 0.008 | 0.005 | 0.006 | 0.006 | 0.006 |
| 8.25 | 0.006 | 0.006 | 0.004 | 0.005 | 0.005 | 0.005 |
| 8.75 | 0.004 | 0.005 | 0.004 | 0.004 | 0.004 | 0.005 |
| 9.25 | 0.004 | 0.003 | 0.003 | 0.004 | 0.003 | 0.004 |
| 9.75 | 0.003 | 0.003 | 0.003 | 0.004 | 0.003 | 0.003 |
| 10.25 | 0.003 | 0.003 | 0.002 | 0.003 | 0.003 | 0.003 |
| 10.75 | 0.003 | 0.002 | 0.002 | 0.003 | 0.003 | 0.003 |
| 11.25 | 0.002 | 0.002 | 0.002 | 0.002 | 0.002 | 0.002 |
| 11.75 | 0.002 | 0.002 | 0.002 | 0.002 | 0.002 | 0.002 |
| 12.25 | 0.001 | 0.002 | 0.002 | 0.002 | 0.002 | 0.002 |
| 12.75 | 0.001 | 0.002 | 0.001 | 0.002 | 0.002 | 0.002 |
| 13.25 | 0.001 | 0.001 | 0.001 | 0.002 | 0.002 | 0.001 |
| 13.75 | 0.001 | 0.001 | 0.002 | 0.002 | 0.001 | 0.001 |
| 14.25 | 0.001 | 0.001 | 0.002 | 0.002 | 0.001 | 0.001 |
| 14.75 | 0.001 | 0.001 | 0.002 | 0.002 | 0.001 | 0.001 |
| 15.25 | 0.001 | 0.002 | 0.002 | 0.002 | 0.001 | 0.001 |
| 15.75 | 0.002 | 0.003 | 0.002 | 0.001 | 0.001 | 0.001 |
| 16.25 | 0.005 | 0.003 | 0.001 | 0.001 | 0.001 | 0.001 |
| 16.75 | 0.003 | 0.002 | 0.001 | 0.001 | 0.001 | 0.001 |
| 17.25 | 0.001 | 0.001 | 0.001 | 0.001 | 0.001 | 0.001 |
| 17.75 | 0.001 | 0.001 | 0.001 | 0.000 | 0.000 | 0.000 |
| 18.25 | 0.001 | 0.000 | 0.000 | 0.000 | 0.000 | 0.000 |

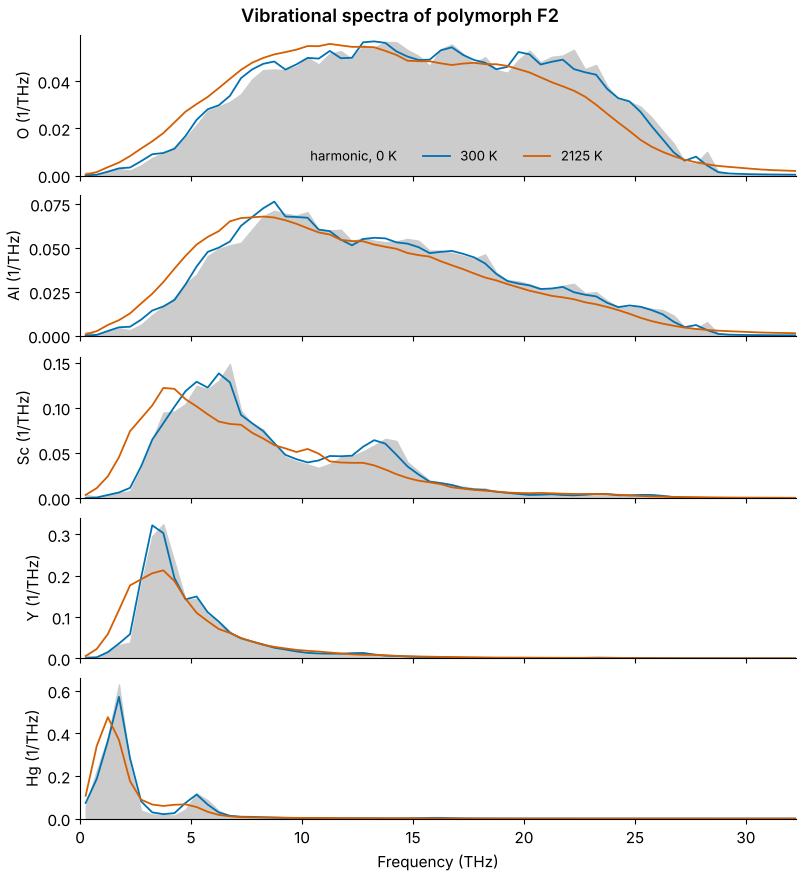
Each element's vibrational spectrum in polymorph F2, from its velocities at 300 and 2125 K, over the harmonic spectrum of the same box at 0 K (grey). Each curve has an area of 1.

Each element's mean frequency is the first moment of its spectrum before smoothing, from 0.2 THz to a quarter above the highest harmonic mode. Broad tails count in it, so it can rise while the peaks fall. The table has it in THz, with the error from the scatter between parts of the run, and its change from the harmonic one.

| Element | Harmonic | 300 K | 750 K | 1200 K | 1675 K | 2125 K |
| --- | --- | --- | --- | --- | --- | --- |
| O | 15.56 | 15.35 ± 0.11 (−1.4%) | 15.14 ± 0.07 (−2.7%) | 15.00 ± 0.03 (−3.6%) | 14.79 ± 0.06 (−5.0%) | 14.44 ± 0.03 (−7.2%) |
| Al | 13.41 | 13.22 ± 0.13 (−1.4%) | 13.02 ± 0.05 (−3.0%) | 12.92 ± 0.04 (−3.7%) | 12.70 ± 0.05 (−5.3%) | 12.42 ± 0.02 (−7.4%) |
| Sc | 8.76 | 8.70 ± 0.11 (−0.6%) | 8.56 ± 0.14 (−2.2%) | 8.45 ± 0.10 (−3.5%) | 8.41 ± 0.11 (−4.0%) | 7.84 ± 0.13 (−10.4%) |
| Y | 5.11 | 5.10 ± 0.10 (−0.2%) | 4.97 ± 0.06 (−2.9%) | 4.85 ± 0.05 (−5.2%) | 4.92 ± 0.10 (−3.8%) | 4.92 ± 0.06 (−3.7%) |
| Hg | 2.47 | 2.53 ± 0.07 (+2.6%) | 2.36 ± 0.05 (−4.3%) | 2.34 ± 0.04 (−5.3%) | 2.30 ± 0.06 (−7.0%) | 2.24 ± 0.09 (−9.5%) |

## Field gradients at the nuclei of YScAl16Hg2O28, polymorph F2

A nucleus with a spin above 1/2 isn't spherical, so its energy depends on its direction in the gradient of the electric field at its site. That gradient is a traceless tensor, zero at a cubic site, and comes mostly from the atom's own p and d electrons close to the nucleus. It is therefore a sensitive mark of how a site is bonded. Its principal values are ordered so that |Vxx| ≤ |Vyy| ≤ |Vzz|, and it is described by Vzz and the asymmetry η = |Vxx − Vyy|/|Vzz|. The sign of Vzz means little where η is near 1.

VASP finds the tensor from the all-electron density that the PAW method rebuilds inside each atom. The structures are held as they were relaxed in r²SCAN+rVV10, and the dispersion term, which hardly touches the density, is left out here. Each run is made in r²SCAN and again in LAK, a meta-GGA of another design, and the difference is the error bar. Each functional has its own zero of total energy, so the two energies can't be compared. The bar shows how far a value hangs on the functional, and leaves out the error of the structure, vibrations and spin–orbit coupling. Like atoms' values are averaged. A gradient under 0.005×10²¹ V/m² is within the numerical noise, and gets no η or coupling. 

The coupling C_Q = eQVzz/h sets the levels of H = h C_Q [3Iz² − I(I + 1) + η(Ix² − Iy²)]/(4I(2I − 1)), whose transitions in no magnetic field are the lines of quadrupole resonance. Nuclear constants, which are inputs: ¹⁷O, spin 5/2, Q = -25.6 mb; ²⁷Al, spin 5/2, Q = 146.6 mb; ⁴⁵Sc, spin 7/2, Q = -220 mb; ²⁰¹Hg, spin 3/2, Q = 387 mb. The usual NMR nuclei of Y have no quadrupole moment, so their gradients split no NMR line.

Ordering of polymorph F2: F2-1, P1, 48 atoms, standing for orderings with 99% of the polymorph's weight at 300 K. Taken as metals: Hg.

For reference, Al2O3, Y3Al5O12, Sc2O3, HgO and Hg are relaxed in the same way and put through the same calculation. They made up the lowest mixture of competing phases at 0 K in the learned potential of the structure search. DFT may favour another mixture, so a sample that split could hold other phases, with other spectra.

### YScAl16Hg2O28, polymorph F2, ordering F2-1

Within 0.02 Å its space group is P1, and its cell of 48 atoms has these vectors in Å, which fix x, y and z: a₁ = (7.2049, 0.0022, -0.0114); a₂ = (-0.9495, 7.3514, 0.0041); a₃ = (-1.1097, -1.3065, 9.4514). Each atom's number in VASP's tables for this cell (a supercell has its own), its site and its fractional coordinates are:

```
  1 O1    0.47112 0.30809 0.87871
  2 O2    0.12620 0.92169 0.58873
  3 O3    0.25340 0.80139 0.09896
  4 O4    0.05681 0.86952 0.29699
  5 O5    0.35504 0.93836 0.86694
  6 O6    0.94108 0.51164 0.29029
  7 O7    0.85101 0.67524 0.06836
  8 O8    0.71576 0.04979 0.86532
  9 O9    0.59837 0.67866 0.87229
 10 O10   0.48336 0.55735 0.11093
 11 O11   0.41352 0.24394 0.54727
 12 O12   0.60372 0.92002 0.08544
 13 O13   0.29307 0.62558 0.31241
 14 O14   0.11435 0.41538 0.08594
 15 O15   0.96478 0.79968 0.81650
 16 O16   0.04902 0.50138 0.58904
 17 O17   0.72519 0.32321 0.08469
 18 O18   0.56051 0.38733 0.33299
 19 O19   0.82685 0.42829 0.81648
 20 O20   0.16838 0.24428 0.29742
 21 O21   0.34001 0.18799 0.08553
 22 O22   0.22643 0.55530 0.86569
 23 O23   0.76119 0.13824 0.57981
 24 O24   0.96163 0.03311 0.09278
 25 O25   0.81801 0.14712 0.32332
 26 O26   0.07905 0.18551 0.80130
 27 O27   0.69267 0.75925 0.31505
 28 O28   0.43023 0.00473 0.32171
 29 Al1   0.14423 0.96171 0.77206
 30 Al2   0.53510 0.12317 0.98149
 31 Al3   0.07499 0.64533 0.16538
 32 Al4   0.69988 0.52419 0.23273
 33 Al5   0.39974 0.74469 0.95376
 34 Al6   0.80069 0.85959 0.94595
 35 Al7   0.33730 0.39772 0.22427
 36 Al8   0.94148 0.27242 0.18647
 37 Al9   0.67039 0.48367 0.94784
 38 Al10  0.01245 0.57271 0.76497
 39 Al11  0.59479 0.18973 0.42287
 40 Al12  0.21362 0.02697 0.19381
 41 Al13  0.82657 0.19557 0.76412
 42 Al14  0.24921 0.34262 0.93924
 43 Al15  0.82374 0.92209 0.22566
 44 Al16  0.46093 0.78576 0.23665
 45 Sc1   0.11063 0.69045 0.45611
 46 Y1    0.09003 0.18882 0.50602
 47 Hg1   0.56596 0.86848 0.60054
 48 Hg2   0.47414 0.52442 0.61120
```

(This table is printed above, under “NMR shieldings of YScAl16Hg2O28, polymorph F2”.)

The main run is in r²SCAN, on a 4×3×3 mesh of k-points. Its settings, its last cycles and its gradients are:

```
ENCUT = 600
LASPH = True
EDIFF = 9.6e-06
ISMEAR = 0
SIGMA = 0.03
METAGGA = R2SCAN
LEFG = True

       N       E                     dE             d eps       ncg     rms          rms(c)
DAV:   6    -0.558334377235E+03   -0.14012E-04   -0.95070E-04 10224   0.177E-01    0.153E-01
DAV:   7    -0.558334345269E+03    0.31966E-04   -0.16716E-04 11488   0.954E-02    0.272E-02
DAV:   8    -0.558334337803E+03    0.74660E-05   -0.15807E-05  6312   0.347E-02
   1 F= -.55833434E+03 E0= -.55833434E+03  d E =-.794124E-34

Electric field gradients (V/A^2)
---------------------------------------------------------------------
 ion       V_xx      V_yy      V_zz      V_xy      V_xz      V_yz
---------------------------------------------------------------------
   1      29.519     8.028   -37.547     6.342     0.237    -1.241
   2      -8.893    -0.074     8.967    -5.326     4.636     0.516
   3      14.328    -2.321   -12.007    -0.926   -13.611     8.716
   4      -8.027    16.398    -8.371    -5.925    -7.668     3.279
   5      -6.427    13.200    -6.773    -2.201    43.485    -0.862
   6      -1.153     7.962    -6.809     8.519    -1.695    10.554
   7      -7.390    11.277    -3.887     5.569     8.995    -3.495
   8     -12.414     8.946     3.468   -13.587   -28.177   -23.103
   9      11.125     9.527   -20.652     7.480    -6.963     0.133
  10      -5.969     0.484     5.485    -2.605     0.057   -16.238
  11     -18.892    85.594   -66.701     2.974   -20.382    65.110
  12       4.382    -5.603     1.222     7.224    17.170   -24.815
  13       1.086     3.710    -4.797    -1.286    -6.524     2.671
  14       6.486    -4.103    -2.383     1.497   -17.054    13.404
  15       1.192    14.546   -15.738    -0.339   -40.281    18.595
  16      -3.992     4.650    -0.658   -10.966   -20.815     9.015
  17     -21.246    21.275    -0.028   -11.110    20.845     3.531
  18       1.972     1.718    -3.690     6.260    27.149   -38.554
  19      -2.903    12.119    -9.216    15.168   -35.441     3.530
  20      -0.289    10.863   -10.574     1.061    -5.714     2.133
  21     -16.784    12.002     4.782    -6.347   -11.635   -11.473
  22      -4.049    23.263   -19.214     8.396    42.071    -9.766
  23     -12.867    12.597     0.270    34.844    31.776   -17.836
  24       1.077     3.592    -4.669     9.040     0.782    26.452
  25      -0.152     3.746    -3.594    -1.040   -24.291     5.284
  26       6.692    -4.329    -2.363    -6.715    28.783    14.314
  27       1.987    17.474   -19.461    -2.807    -3.355    -6.154
  28      -6.578     6.919    -0.341    -5.053    40.847    16.177
  29      -1.351    11.947   -10.596     4.394   -15.730     6.629
  30      -1.552    -5.316     6.868     5.644     4.927     2.607
  31      -8.367    -4.120    12.488    -2.997    -0.584     3.634
  32     -18.621    -0.921    19.542     1.401    -8.499    -2.954
  33     -12.563    -1.728    14.291     1.267    13.392    -8.084
  34       6.994   -12.732     5.738    -1.775    -8.749     2.769
  35      -5.681    -2.380     8.061    -3.954    -4.015    -1.766
  36      -7.142     0.609     6.533     6.341   -10.590     4.659
  37       7.103   -19.665    12.562    -4.854   -13.221     8.531
  38      -4.965     9.256    -4.290    -0.210     4.997    -7.279
  39       3.299    -1.346    -1.953     0.550    -3.056     3.298
  40       2.968   -10.065     7.096     4.082     2.699    -2.865
  41      25.899   -15.382   -10.517   -11.803     3.493     6.540
  42     -14.742     6.858     7.884    13.176    18.721     7.550
  43      -4.600    -7.834    12.434    -9.455     3.655    14.878
  44     -13.222    -5.038    18.260    11.105   -14.542   -11.940
  45      89.861   -38.815   -51.046    -7.200    33.655   -16.281
  46     -44.886     8.251    36.635    -4.270    -6.378    66.933
  47     181.366  -328.411   147.046  -248.642    28.077    -9.775
  48     491.351  -680.942   189.591   -62.905   -18.297  -149.257
```

For an error bar it is repeated in LAK, on a 4×3×3 mesh of k-points. Its settings, its last cycles and its gradients are:

```
ENCUT = 600
LASPH = True
EDIFF = 9.6e-06
ISMEAR = 0
SIGMA = 0.03
METAGGA = LAK
LEFG = True

       N       E                     dE             d eps       ncg     rms          rms(c)
DAV:   7    -0.197436619752E+03    0.89188E-05   -0.43952E-04 12464   0.135E-01    0.680E-02
DAV:   8    -0.197436637036E+03   -0.17284E-04   -0.82918E-05  9296   0.536E-02    0.220E-02
DAV:   9    -0.197436640265E+03   -0.32296E-05   -0.15237E-05  6216   0.315E-02
   1 F= -.19743664E+03 E0= -.19743664E+03  d E =-.671400-103

Electric field gradients (V/A^2)
---------------------------------------------------------------------
 ion       V_xx      V_yy      V_zz      V_xy      V_xz      V_yz
---------------------------------------------------------------------
   1      29.002     7.593   -36.595     6.316     0.346    -1.040
   2      -7.477    -1.805     9.283    -4.312     4.917     0.439
   3      14.345    -2.295   -12.050    -0.945   -13.317     8.512
   4      -7.285    15.758    -8.472    -5.709    -7.558     3.434
   5      -6.047    12.873    -6.826    -2.457    43.511    -1.558
   6      -0.808     7.446    -6.639     8.103    -2.322     9.887
   7      -6.782    11.307    -4.525     5.395     9.471    -3.503
   8     -11.809     9.518     2.292   -13.306   -28.373   -24.286
   9      12.198    10.336   -22.534     7.225    -7.382    -0.519
  10      -5.526     0.859     4.666    -2.672     0.105   -16.136
  11     -18.606    82.191   -63.585     3.226   -20.817    62.876
  12       4.629    -5.311     0.681     7.032    17.305   -24.703
  13       0.662     4.217    -4.879    -1.002    -6.141     2.473
  14       6.566    -4.024    -2.542     1.345   -16.895    13.450
  15       0.865    14.549   -15.415     0.058   -39.490    18.662
  16      -3.228     2.972     0.256   -11.492   -20.113     9.289
  17     -20.867    21.206    -0.339   -11.104    20.761     3.367
  18       2.150     1.791    -3.941     6.460    27.455   -38.474
  19      -3.212    12.490    -9.278    15.304   -34.755     3.377
  20      -0.248    11.066   -10.818     1.063    -5.483     2.484
  21     -16.565    12.066     4.498    -6.319   -11.602   -11.410
  22      -3.798    22.768   -18.971     8.122    42.054    -9.594
  23     -13.280    10.274     3.006    31.250    31.315   -17.052
  24       1.039     3.687    -4.726     9.128     0.495    26.111
  25      -0.820     4.477    -3.657    -1.172   -24.773     5.389
  26       6.988    -4.203    -2.785    -6.688    28.097    14.145
  27       1.828    17.196   -19.024    -2.667    -2.396    -6.523
  28      -6.225     7.270    -1.045    -4.871    40.358    16.904
  29      -1.449    12.214   -10.765     4.383   -15.599     6.552
  30      -1.460    -5.099     6.558     5.650     4.932     2.671
  31      -8.227    -3.864    12.091    -2.933    -0.636     3.616
  32     -18.447    -0.794    19.241     1.338    -8.520    -2.787
  33     -12.608    -1.522    14.130     1.374    13.283    -8.014
  34       6.911   -12.606     5.695    -1.859    -8.774     2.805
  35      -5.544    -2.246     7.790    -3.950    -3.910    -1.644
  36      -7.041     0.774     6.267     6.255   -10.575     4.667
  37       6.992   -19.533    12.542    -4.725   -13.291     8.536
  38      -4.964     9.466    -4.502    -0.141     4.839    -7.182
  39       3.407    -1.397    -2.009     0.384    -3.085     3.069
  40       3.004    -9.825     6.821     4.028     2.670    -2.848
  41      26.006   -15.312   -10.695   -11.783     3.399     6.636
  42     -14.863     6.922     7.940    12.955    18.654     7.541
  43      -4.435    -7.832    12.267    -9.324     3.729    14.683
  44     -12.926    -5.017    17.943    11.106   -14.416   -11.967
  45      91.919   -39.651   -52.268    -7.512    35.231   -16.603
  46     -46.432    12.424    34.008    -4.079    -6.849    73.172
  47     179.615  -339.512   159.897  -251.134    28.803   -11.399
  48     492.038  -690.827   198.789   -61.742   -17.811  -142.729
```

At Hg2, atom 48 of the table, the tensor's principal values are 214.26, 495.09 and -709.35 V/Å². As 1 V/Å² is 10²⁰ V/m², Vzz = -70.935×10²¹ V/m², and η = |21.426 − (49.509)|/70.935 = 0.40. Its coupling is C_Q = eQVzz/h = 0.02418 × (387) × (-70.935) = -663.780 MHz.

| Site | Atoms | Vzz (10²¹ V/m²) | η |
| --- | --- | --- | --- |
| O1 | 1 | -3.758 ± 0.096 | 0.66 ± 0.01 |
| O2 | 1 | -1.232 ± 0.148 | 0.65 ± 0.32 |
| O3 | 1 | -2.100 ± 0.028 | 0.99 ± <0.01 |
| O4 | 1 | +1.871 ± 0.058 | 0.71 ± 0.01 |
| O5 | 1 | -5.010 ± 0.014 | 0.48 ± 0.02 |
| O6 | 1 | +1.626 ± 0.115 | 0.82 ± 0.10 |
| O7 | 1 | -1.634 ± 0.030 | 0.58 ± 0.03 |
| O8 | 1 | -4.537 ± 0.065 | 0.42 ± 0.02 |
| O9 | 1 | -2.220 ± 0.186 | 0.67 ± 0.06 |
| O10 | 1 | +1.953 ± 0.038 | 0.43 ± 0.03 |
| O11 | 1 | +10.978 ± 0.407 | 0.75 ± <0.01 |
| O12 | 1 | -3.463 ± 0.006 | 0.55 ± <0.01 |
| O13 | 1 | -0.920 ± 0.018 | 0.57 ± 0.09 |
| O14 | 1 | -2.303 ± 0.009 | 0.90 ± <0.01 |
| O15 | 1 | -5.157 ± 0.068 | 0.55 ± 0.01 |
| O16 | 1 | +2.731 ± 0.015 | 0.71 ± 0.11 |
| O17 | 1 | -3.626 ± 0.029 | 0.33 ± 0.01 |
| O18 | 1 | -5.108 ± 0.029 | 0.70 ± 0.01 |
| O19 | 1 | -4.460 ± 0.050 | 0.50 ± 0.01 |
| O20 | 1 | -1.335 ± 0.009 | 0.66 ± 0.03 |
| O21 | 1 | -2.495 ± 0.016 | 0.65 ± <0.01 |
| O22 | 1 | -5.646 ± 0.034 | 0.10 ± 0.01 |
| O23 | 1 | -5.934 ± 0.315 | 0.27 ± 0.09 |
| O24 | 1 | -2.830 ± 0.024 | 1.00 ± 0.01 |
| O25 | 1 | -2.656 ± 0.080 | 0.77 ± 0.04 |
| O26 | 1 | -3.469 ± 0.056 | 0.84 ± 0.01 |
| O27 | 1 | -2.108 ± 0.056 | 0.78 ± 0.03 |
| O28 | 1 | -4.839 ± 0.013 | 0.65 ± 0.01 |
| Al1 | 1 | -2.412 ± 0.002 | 0.14 ± 0.02 |
| Al2 | 1 | +1.065 ± 0.013 | 0.77 ± 0.01 |
| Al3 | 1 | +1.331 ± 0.037 | 0.50 ± 0.01 |
| Al4 | 1 | +2.179 ± 0.031 | 0.88 ± 0.01 |
| Al5 | 1 | +2.193 ± 0.024 | 0.75 ± 0.02 |
| Al6 | 1 | +1.550 ± 0.002 | 0.70 ± 0.01 |
| Al7 | 1 | -0.939 ± 0.019 | 0.96 ± 0.03 |
| Al8 | 1 | -1.648 ± 0.010 | 0.51 ± 0.01 |
| Al9 | 1 | +2.542 ± 0.001 | 0.72 ± 0.01 |
| Al10 | 1 | +1.271 ± 0.003 | 0.72 ± 0.01 |
| Al11 | 1 | -0.576 ± 0.021 | 0.69 ± 0.10 |
| Al12 | 1 | -1.189 ± 0.024 | 0.42 ± 0.01 |
| Al13 | 1 | +2.911 ± 0.008 | 0.57 ± <0.01 |
| Al14 | 1 | -2.729 ± 0.006 | 1.00 ± 0.01 |
| Al15 | 1 | -2.166 ± 0.021 | 0.88 ± 0.01 |
| Al16 | 1 | +3.055 ± 0.024 | 0.44 ± 0.01 |
| Sc1 | 1 | +9.832 ± 0.263 | 0.35 ± <0.01 |
| Y1 | 1 | +9.129 ± 0.631 | 0.02 ± 0.03 |
| Hg1 | 1 | -42.960 ± 1.151 | 0.34 ± 0.04 |
| Hg2 | 1 | -70.935 ± 0.718 | 0.40 ± 0.01 |

| Site | Nucleus | C_Q (MHz) | Lines with no applied or hyperfine field (MHz) |
| --- | --- | --- | --- |
| O1 | ¹⁷O | +2.33 ± 0.06 | 0.49, 0.65 |
| O2 | ¹⁷O | +0.763 ± 0.092 | 0.158, 0.214 |
| O3 | ¹⁷O | +1.30 ± 0.02 | 0.34, 0.34 |
| O4 | ¹⁷O | -1.16 ± 0.04 | 0.25, 0.32 |
| O5 | ¹⁷O | +3.10 ± 0.01 | 0.57, 0.89 |
| O6 | ¹⁷O | -1.01 ± 0.07 | 0.24, 0.27 |
| O7 | ¹⁷O | +1.01 ± 0.02 | 0.20, 0.29 |
| O8 | ¹⁷O | +2.81 ± 0.04 | 0.50, 0.82 |
| O9 | ¹⁷O | +1.37 ± 0.12 | 0.29, 0.38 |
| O10 | ¹⁷O | -1.21 ± 0.02 | 0.21, 0.35 |
| O11 | ¹⁷O | -6.80 ± 0.25 | 1.51, 1.87 |
| O12 | ¹⁷O | +2.14 ± <0.01 | 0.41, 0.61 |
| O13 | ¹⁷O | +0.570 ± 0.011 | 0.111, 0.162 |
| O14 | ¹⁷O | +1.43 ± 0.01 | 0.35, 0.38 |
| O15 | ¹⁷O | +3.19 ± 0.04 | 0.62, 0.91 |
| O16 | ¹⁷O | -1.69 ± 0.01 | 0.37, 0.47 |
| O17 | ¹⁷O | +2.24 ± 0.02 | 0.38, 0.66 |
| O18 | ¹⁷O | +3.16 ± 0.02 | 0.68, 0.88 |
| O19 | ¹⁷O | +2.76 ± 0.03 | 0.52, 0.79 |
| O20 | ¹⁷O | +0.827 ± 0.006 | 0.173, 0.231 |
| O21 | ¹⁷O | +1.54 ± 0.01 | 0.32, 0.43 |
| O22 | ¹⁷O | +3.49 ± 0.02 | 0.53, 1.05 |
| O23 | ¹⁷O | +3.67 ± 0.19 | 0.59, 1.09 |
| O24 | ¹⁷O | +1.75 ± 0.01 | 0.46, 0.46 |
| O25 | ¹⁷O | +1.64 ± 0.05 | 0.37, 0.45 |
| O26 | ¹⁷O | +2.15 ± 0.03 | 0.51, 0.58 |
| O27 | ¹⁷O | +1.30 ± 0.03 | 0.30, 0.36 |
| O28 | ¹⁷O | +3.00 ± 0.01 | 0.62, 0.84 |
| Al1 | ²⁷Al | -8.55 ± 0.01 | 1.31, 2.55 |
| Al2 | ²⁷Al | +3.77 ± 0.05 | 0.85, 1.04 |
| Al3 | ²⁷Al | +4.72 ± 0.13 | 0.88, 1.36 |
| Al4 | ²⁷Al | +7.73 ± 0.11 | 1.88, 2.08 |
| Al5 | ²⁷Al | +7.77 ± 0.09 | 1.73, 2.14 |
| Al6 | ²⁷Al | +5.49 ± 0.01 | 1.18, 1.53 |
| Al7 | ²⁷Al | -3.33 ± 0.07 | 0.86, 0.89 |
| Al8 | ²⁷Al | -5.84 ± 0.04 | 1.09, 1.68 |
| Al9 | ²⁷Al | +9.01 ± <0.01 | 1.97, 2.50 |
| Al10 | ²⁷Al | +4.51 ± 0.01 | 0.99, 1.25 |
| Al11 | ²⁷Al | -2.04 ± 0.07 | 0.43, 0.57 |
| Al12 | ²⁷Al | -4.21 ± 0.09 | 0.75, 1.22 |
| Al13 | ²⁷Al | +10.32 ± 0.03 | 2.01, 2.93 |
| Al14 | ²⁷Al | -9.67 ± 0.02 | 2.56, 2.56 |
| Al15 | ²⁷Al | -7.68 ± 0.07 | 1.87, 2.07 |
| Al16 | ²⁷Al | +10.83 ± 0.08 | 1.93, 3.14 |
| Sc1 | ⁴⁵Sc | -52.3 ± 1.4 | 5.1, 7.1, 11.1 |
| Hg1 | ²⁰¹Hg | -402.0 ± 10.8 | 204.9 |
| Hg2 | ²⁰¹Hg | -663.8 ± 6.7 | 340.4 |

### Al2O3, a competing phase

Within 0.02 Å its space group is R-3c, and its cell of 10 atoms has these vectors in Å, which fix x, y and z: a₁ = (-4.7497, 0.0000, 0.0000); a₂ = (2.3749, -4.1134, 0.0000); a₃ = (2.3749, 1.3711, 4.3212). Each atom's number in VASP's tables for this cell (a supercell has its own), its site and its fractional coordinates are:

(This output is printed above, under “NMR shieldings of YScAl16Hg2O28, polymorph F2”.)

| Site | Atoms in the cell | Neighbours (within 1.2 times either atom's nearest, as they are or scaled by covalent radii, with no atom but hydrogen between; a cation among anions lists only those) |
| --- | --- | --- |
| O1 | 6 | 4 Al at 1.85–1.96 Å |
| Al1 | 4 | 6 O at 1.85–1.96 Å |

The main run is in r²SCAN, on a 7×6×5 mesh of k-points. Its settings, its last cycles and its gradients are:

```
ENCUT = 600
LASPH = True
EDIFF = 2e-06
ISMEAR = 0
SIGMA = 0.03
METAGGA = R2SCAN
LEFG = True

       N       E                     dE             d eps       ncg     rms          rms(c)
DAV:   6    -0.963275778144E+02   -0.10292E-05   -0.88992E-05 10832   0.949E-02    0.152E-02
DAV:   7    -0.963275929292E+02   -0.15115E-04   -0.21154E-06  6344   0.243E-02    0.558E-03
DAV:   8    -0.963275923616E+02    0.56767E-06   -0.29632E-06  6352   0.147E-02
   1 F= -.96327592E+02 E0= -.96327592E+02  d E =-.141519E-23

Electric field gradients (V/A^2)
---------------------------------------------------------------------
 ion       V_xx      V_yy      V_zz      V_xy      V_xz      V_yz
---------------------------------------------------------------------
   1       9.663    -6.150    -3.513    -0.016    -0.001   -33.743
   2      -2.171     5.689    -3.518     6.822   -29.232    16.866
   3      -2.171     5.689    -3.518     6.822   -29.232    16.866
   4      -2.166     5.689    -3.523    -6.844    29.231    16.879
   5      -2.167     5.689    -3.522    -6.844    29.231    16.879
   6       9.663    -6.150    -3.513    -0.016    -0.001   -33.743
   7      -3.014    -3.015     6.029     0.001     0.000    -0.000
   8      -3.014    -3.013     6.027    -0.001     0.000    -0.000
   9      -3.014    -3.013     6.027    -0.001     0.000    -0.000
  10      -3.014    -3.014     6.028     0.001     0.000    -0.000
```

For an error bar it is repeated in LAK, on a 7×6×5 mesh of k-points. Its settings, its last cycles and its gradients are:

```
ENCUT = 600
LASPH = True
EDIFF = 2e-06
ISMEAR = 0
SIGMA = 0.03
METAGGA = LAK
LEFG = True

       N       E                     dE             d eps       ncg     rms          rms(c)
DAV:   6    -0.727217884281E+02    0.13795E-04   -0.73733E-04 11448   0.284E-01    0.614E-02
DAV:   7    -0.727218104377E+02   -0.22010E-04   -0.57038E-05 11439   0.945E-02    0.620E-03
DAV:   8    -0.727218113367E+02   -0.89903E-06   -0.20207E-06  6352   0.196E-02
   1 F= -.72721811E+02 E0= -.72721811E+02  d E =-.680444E-17

Electric field gradients (V/A^2)
---------------------------------------------------------------------
 ion       V_xx      V_yy      V_zz      V_xy      V_xz      V_yz
---------------------------------------------------------------------
   1       9.611    -6.009    -3.602    -0.013    -0.002   -33.576
   2      -2.081     5.686    -3.605     6.740   -29.085    16.784
   3      -2.081     5.686    -3.605     6.741   -29.085    16.784
   4      -2.078     5.688    -3.610    -6.760    29.084    16.794
   5      -2.078     5.688    -3.610    -6.760    29.084    16.794
   6       9.611    -6.009    -3.602    -0.013    -0.002   -33.576
   7      -2.891    -2.892     5.784     0.001     0.000    -0.000
   8      -2.891    -2.891     5.782    -0.001     0.000    -0.000
   9      -2.892    -2.890     5.782    -0.001     0.000    -0.000
  10      -2.891    -2.892     5.783     0.001     0.000    -0.000
```

At Al1, atom 7 of the table, the tensor's principal values are -3.01, -3.01 and 6.03 V/Å². As 1 V/Å² is 10²⁰ V/m², Vzz = 0.603×10²¹ V/m², and η = |-0.301 − (-0.301)|/0.603 = 0.00. Its coupling is C_Q = eQVzz/h = 0.02418 × (146.6) × (0.603) = 2.137 MHz.

| Site | Atoms | Vzz (10²¹ V/m²) | η |
| --- | --- | --- | --- |
| O1 | 6 | -3.860 ± 0.020 | 0.50 ± <0.01 |
| Al1 | 4 | +0.603 ± 0.024 | 0.00 ± <0.01 |

| Site | Nucleus | C_Q (MHz) | Lines with no applied or hyperfine field (MHz) |
| --- | --- | --- | --- |
| O1 | ¹⁷O | +2.39 ± 0.01 | 0.44, 0.69 |
| Al1 | ²⁷Al | +2.14 ± 0.09 | 0.32, 0.64 |

### Y3Al5O12, a competing phase

Within 0.02 Å its space group is Ia-3d, and its cell of 80 atoms has these vectors in Å, which fix x, y and z: a₁ = (-5.9924, 5.9924, 5.9924); a₂ = (5.9924, -5.9924, 5.9924); a₃ = (5.9924, 5.9924, -5.9924). Each atom's number in VASP's tables for this cell (a supercell has its own), its site and its fractional coordinates are:

```
  1 O1    0.40184 0.08143 0.88203
  2 O1    0.88203 0.40184 0.08143
  3 O1    0.51982 0.61797 0.69940
  4 O1    0.09816 0.98018 0.67959
  5 O1    0.40184 0.82041 0.51982
  6 O1    0.82041 0.80060 0.41857
  7 O1    0.69940 0.67959 0.08143
  8 O1    0.08143 0.88203 0.40184
  9 O1    0.80060 0.88203 0.98018
 10 O1    0.08143 0.69940 0.67959
 11 O1    0.82041 0.51982 0.40184
 12 O1    0.61797 0.41857 0.09816
 13 O1    0.41857 0.09816 0.61797
 14 O1    0.67959 0.08143 0.69940
 15 O1    0.98018 0.80060 0.88203
 16 O1    0.88203 0.98018 0.80060
 17 O1    0.51982 0.40184 0.82041
 18 O1    0.69940 0.51982 0.61797
 19 O1    0.80060 0.41857 0.82041
 20 O1    0.19940 0.11797 0.01982
 21 O1    0.67959 0.09816 0.98018
 22 O1    0.98018 0.67959 0.09816
 23 O1    0.41857 0.82041 0.80060
 24 O1    0.09816 0.61797 0.41857
 25 O1    0.59816 0.91857 0.11797
 26 O1    0.11797 0.59816 0.91857
 27 O1    0.48018 0.38203 0.30060
 28 O1    0.90184 0.01982 0.32041
 29 O1    0.59816 0.17959 0.48018
 30 O1    0.17959 0.19940 0.58143
 31 O1    0.30059 0.32041 0.91857
 32 O1    0.91857 0.11797 0.59816
 33 O1    0.90184 0.38203 0.58143
 34 O1    0.58143 0.17959 0.19940
 35 O1    0.01982 0.32041 0.90184
 36 O1    0.38203 0.30059 0.48018
 37 O1    0.32041 0.90184 0.01982
 38 O1    0.19941 0.58143 0.17959
 39 O1    0.30060 0.48018 0.38203
 40 O1    0.48018 0.59816 0.17959
 41 O1    0.11797 0.01982 0.19940
 42 O1    0.01982 0.19940 0.11797
 43 O1    0.32041 0.91857 0.30060
 44 O1    0.58143 0.90184 0.38203
 45 O1    0.38203 0.58143 0.90184
 46 O1    0.17959 0.48018 0.59816
 47 O1    0.91857 0.30059 0.32041
 48 O1    0.61797 0.69940 0.51982
 49 Al1   0.75000 0.87500 0.12500
 50 Al1   0.25000 0.12500 0.87500
 51 Al1   0.37500 0.62500 0.75000
 52 Al1   0.87500 0.25000 0.12500
 53 Al1   0.12500 0.87500 0.25000
 54 Al1   0.62500 0.75000 0.37500
 55 Al1   0.25000 0.62500 0.37500
 56 Al1   0.12500 0.75000 0.87500
 57 Al1   0.37500 0.25000 0.62500
 58 Al1   0.87500 0.12500 0.75000
 59 Al1   0.62500 0.37500 0.25000
 60 Al1   0.75000 0.37500 0.62500
 61 Al2   0.00000 0.50000 0.50000
 62 Al2   0.50000 0.00000 0.00000
 63 Al2   0.50000 0.50000 0.50000
 64 Al2   0.00000 0.50000 0.00000
 65 Al2   0.00000 0.00000 0.00000
 66 Al2   0.50000 0.50000 0.00000
 67 Al2   0.50000 0.00000 0.50000
 68 Al2   0.00000 0.00000 0.50000
 69 Y1    0.75000 0.62500 0.87500
 70 Y1    0.62500 0.25000 0.87500
 71 Y1    0.87500 0.75000 0.62500
 72 Y1    0.87500 0.62500 0.25000
 73 Y1    0.62500 0.87500 0.75000
 74 Y1    0.25000 0.87500 0.62500
 75 Y1    0.25000 0.37500 0.12500
 76 Y1    0.37500 0.75000 0.12500
 77 Y1    0.12500 0.25000 0.37500
 78 Y1    0.12500 0.37500 0.75000
 79 Y1    0.37500 0.12500 0.25000
 80 Y1    0.75000 0.12500 0.37500
```

(This table is printed above, under “NMR shieldings of YScAl16Hg2O28, polymorph F2”.)

The main run is in r²SCAN, on a 3×3×3 mesh of k-points. Its settings, its last cycles and its gradients are:

```
ENCUT = 600
LASPH = True
EDIFF = 1.6e-05
ISMEAR = 0
SIGMA = 0.03
METAGGA = R2SCAN
LEFG = True

       N       E                     dE             d eps       ncg     rms          rms(c)
DAV:   8    -0.954530444049E+03   -0.12146E-03   -0.28331E-05  1952   0.186E-02    0.271E-02
DAV:   9    -0.954530411819E+03    0.32230E-04   -0.18524E-05  1824   0.145E-02    0.122E-02
DAV:  10    -0.954530424894E+03   -0.13075E-04   -0.51463E-06  1752   0.157E-02
   1 F= -.95453042E+03 E0= -.95453042E+03  d E =-.565989E-11

Electric field gradients (V/A^2)
---------------------------------------------------------------------
 ion       V_xx      V_yy      V_zz      V_xy      V_xz      V_yz
---------------------------------------------------------------------
   1      -9.716    14.789    -5.073   -19.383    -8.688    -2.277
   2      -5.073    -9.716    14.789    -8.693    -2.276   -19.378
   3      14.788    -5.072    -9.715     2.270   -19.382     8.686
   4      -9.716    14.787    -5.071    19.380     8.691    -2.276
   5      -9.716    -5.071    14.787     8.686    19.385    -2.276
   6      -5.073    -9.715    14.788    -8.696     2.274    19.381
   7      -9.715    -5.073    14.788    -8.696    19.381     2.274
   8      14.789    -5.073    -9.716    -2.281   -19.379    -8.689
   9      -9.715    -5.072    14.788     8.682   -19.383     2.275
  10      14.788    -9.715    -5.073    19.378     2.274    -8.692
  11      -5.071    14.787    -9.716    -2.280     8.690    19.385
  12      -5.073    14.789    -9.716    -2.281    -8.689   -19.379
  13      14.789    -9.716    -5.073   -19.383    -2.277    -8.688
  14      -5.073    14.788    -9.715     2.269    -8.691    19.382
  15      14.788    -9.715    -5.072   -19.387     2.275     8.686
  16      -5.072    14.788    -9.715     2.270     8.686   -19.382
  17      14.787    -9.716    -5.071    19.380    -2.276     8.691
  18      -9.715    14.788    -5.072   -19.387     8.686     2.275
  19      -9.715    14.788    -5.073    19.378    -8.692     2.274
  20      -9.715    -5.072    14.788     8.682   -19.383     2.275
  21      -5.071    -9.716    14.787     8.686    -2.276    19.385
  22      14.787    -5.071    -9.716    -2.280    19.385     8.690
  23      14.788    -5.073    -9.715     2.269    19.382    -8.691
  24      -9.716    -5.073    14.789    -8.693   -19.378    -2.276
  25      -9.716    14.789    -5.073   -19.383    -8.688    -2.277
  26      -5.073    -9.716    14.789    -8.693    -2.276   -19.378
  27      14.788    -5.072    -9.715     2.270   -19.382     8.686
  28      -9.716    14.787    -5.071    19.380     8.691    -2.276
  29      -9.716    -5.071    14.787     8.686    19.385    -2.276
  30      -5.073    -9.715    14.788    -8.696     2.274    19.381
  31      -9.715    -5.073    14.788    -8.696    19.381     2.274
  32      14.789    -5.073    -9.716    -2.281   -19.379    -8.689
  33      -9.716    -5.073    14.789    -8.693   -19.378    -2.276
  34      14.788    -5.073    -9.715     2.269    19.382    -8.691
  35      14.787    -5.071    -9.716    -2.280    19.385     8.690
  36      -5.072    -9.715    14.788     8.682     2.275   -19.383
  37      -5.071    -9.716    14.787     8.686    -2.276    19.385
  38      -9.715    14.788    -5.073    19.378    -8.692     2.274
  39      -9.715    14.788    -5.072   -19.387     8.686     2.275
  40      14.787    -9.716    -5.071    19.380    -2.276     8.691
  41      -5.072    14.788    -9.715     2.270     8.686   -19.382
  42      14.788    -9.715    -5.072   -19.387     2.275     8.686
  43      -5.073    14.788    -9.715     2.269    -8.691    19.382
  44      14.789    -9.716    -5.073   -19.383    -2.277    -8.688
  45      -5.073    14.789    -9.716    -2.281    -8.689   -19.379
  46      -5.071    14.787    -9.716    -2.280     8.690    19.385
  47      14.788    -9.715    -5.073    19.378     2.274    -8.692
  48      -5.072    -9.715    14.788     8.682     2.275   -19.383
  49     -17.435     8.718     8.717     0.003     0.002     0.003
  50     -17.435     8.718     8.717     0.003     0.002     0.003
  51       8.717     8.718   -17.435     0.002     0.003     0.003
  52       8.718   -17.435     8.718     0.003     0.003     0.003
  53       8.718     8.717   -17.435     0.002     0.003     0.003
  54       8.718   -17.435     8.717     0.003     0.003     0.002
  55     -17.435     8.718     8.718     0.003     0.003     0.003
  56       8.718   -17.435     8.718     0.003     0.003     0.003
  57       8.718   -17.435     8.717     0.003     0.003     0.002
  58       8.718     8.717   -17.435     0.002     0.003     0.003
  59       8.717     8.718   -17.435     0.002     0.003     0.003
  60     -17.435     8.718     8.718     0.003     0.003     0.003
  61      -0.000     0.000    -0.000     1.035    -1.035     1.035
  62       0.000    -0.000     0.000    -1.035     1.035     1.035
  63       0.000    -0.000    -0.000    -1.035    -1.035    -1.035
  64       0.000    -0.000    -0.000     1.035     1.035    -1.035
  65      -0.000     0.000    -0.000    -1.035    -1.035    -1.035
  66       0.000    -0.000    -0.000     1.035     1.035    -1.035
  67      -0.000     0.000     0.000    -1.035     1.035     1.035
  68      -0.000     0.000    -0.000     1.035    -1.035     1.035
  69     -68.276    34.138    34.138    -0.000    -0.000    15.857
  70      34.138   -68.276    34.138    -0.000   -15.859    -0.001
  71      34.138   -68.276    34.138    -0.000    15.857    -0.000
  72      34.138    34.138   -68.276   -15.858    -0.000    -0.000
  73      34.138    34.138   -68.276    15.858    -0.000    -0.000
  74     -68.276    34.138    34.138    -0.000    -0.001   -15.859
  75     -68.276    34.138    34.138    -0.000    -0.000    15.857
  76      34.138   -68.276    34.138    -0.000   -15.859    -0.001
  77      34.138   -68.276    34.138    -0.000    15.857    -0.000
  78      34.138    34.138   -68.276   -15.858    -0.000    -0.000
  79      34.138    34.138   -68.276    15.858    -0.000    -0.000
  80     -68.276    34.138    34.138    -0.000    -0.001   -15.859
```

For an error bar it is repeated in LAK, on a 3×3×3 mesh of k-points. Its settings, its last cycles and its gradients are:

```
ENCUT = 600
LASPH = True
EDIFF = 1.6e-05
ISMEAR = 0
SIGMA = 0.03
METAGGA = LAK
LEFG = True

       N       E                     dE             d eps       ncg     rms          rms(c)
DAV:   7    -0.374308322681E+03    0.67881E-03   -0.61799E-04  3880   0.659E-02    0.145E-01
DAV:   8    -0.374307804087E+03    0.51859E-03   -0.25702E-04  3448   0.530E-02    0.245E-02
DAV:   9    -0.374307816491E+03   -0.12404E-04   -0.18127E-05  1848   0.186E-02
   1 F= -.37430782E+03 E0= -.37430782E+03  d E =-.676889E-38

Electric field gradients (V/A^2)
---------------------------------------------------------------------
 ion       V_xx      V_yy      V_zz      V_xy      V_xz      V_yz
---------------------------------------------------------------------
   1      -9.345    15.127    -5.782   -20.097    -8.938    -2.150
   2      -5.782    -9.345    15.127    -8.943    -2.150   -20.093
   3      15.126    -5.781    -9.345     2.145   -20.097     8.936
   4      -9.345    15.125    -5.780    20.094     8.941    -2.150
   5      -9.345    -5.780    15.126     8.936    20.098    -2.150
   6      -5.782    -9.344    15.126    -8.945     2.148    20.095
   7      -9.344    -5.782    15.126    -8.945    20.095     2.148
   8      15.127    -5.782    -9.345    -2.154   -20.094    -8.939
   9      -9.345    -5.781    15.126     8.932   -20.097     2.149
  10      15.126    -9.344    -5.782    20.092     2.148    -8.942
  11      -5.780    15.125    -9.345    -2.154     8.940    20.098
  12      -5.782    15.127    -9.345    -2.154    -8.939   -20.094
  13      15.127    -9.345    -5.782   -20.097    -2.150    -8.938
  14      -5.782    15.126    -9.344     2.144    -8.941    20.095
  15      15.126    -9.345    -5.781   -20.101     2.149     8.935
  16      -5.781    15.126    -9.345     2.145     8.936   -20.097
  17      15.125    -9.345    -5.780    20.094    -2.150     8.941
  18      -9.345    15.126    -5.781   -20.101     8.935     2.149
  19      -9.344    15.126    -5.782    20.092    -8.942     2.148
  20      -9.345    -5.781    15.126     8.932   -20.097     2.149
  21      -5.780    -9.345    15.126     8.936    -2.150    20.098
  22      15.125    -5.780    -9.345    -2.154    20.098     8.940
  23      15.126    -5.782    -9.344     2.144    20.095    -8.941
  24      -9.345    -5.782    15.127    -8.943   -20.093    -2.150
  25      -9.345    15.127    -5.782   -20.097    -8.938    -2.150
  26      -5.782    -9.345    15.127    -8.943    -2.150   -20.093
  27      15.126    -5.781    -9.345     2.145   -20.097     8.936
  28      -9.345    15.125    -5.780    20.094     8.941    -2.150
  29      -9.345    -5.780    15.126     8.936    20.098    -2.150
  30      -5.782    -9.344    15.126    -8.945     2.148    20.095
  31      -9.344    -5.782    15.126    -8.945    20.095     2.148
  32      15.127    -5.782    -9.345    -2.154   -20.094    -8.939
  33      -9.345    -5.782    15.127    -8.943   -20.093    -2.150
  34      15.126    -5.782    -9.344     2.144    20.095    -8.941
  35      15.125    -5.780    -9.345    -2.154    20.098     8.940
  36      -5.781    -9.345    15.126     8.932     2.149   -20.097
  37      -5.780    -9.345    15.126     8.936    -2.150    20.098
  38      -9.344    15.126    -5.782    20.092    -8.942     2.148
  39      -9.345    15.126    -5.781   -20.101     8.935     2.149
  40      15.125    -9.345    -5.780    20.094    -2.150     8.941
  41      -5.781    15.126    -9.345     2.145     8.936   -20.097
  42      15.126    -9.345    -5.781   -20.101     2.149     8.935
  43      -5.782    15.126    -9.344     2.144    -8.941    20.095
  44      15.127    -9.345    -5.782   -20.097    -2.150    -8.938
  45      -5.782    15.127    -9.345    -2.154    -8.939   -20.094
  46      -5.780    15.125    -9.345    -2.154     8.940    20.098
  47      15.126    -9.344    -5.782    20.092     2.148    -8.942
  48      -5.781    -9.345    15.126     8.932     2.149   -20.097
  49     -17.075     8.537     8.537     0.002     0.002     0.003
  50     -17.075     8.537     8.537     0.002     0.002     0.003
  51       8.537     8.538   -17.075     0.002     0.003     0.002
  52       8.537   -17.075     8.537     0.002     0.003     0.003
  53       8.538     8.537   -17.075     0.002     0.002     0.003
  54       8.537   -17.075     8.537     0.002     0.003     0.002
  55     -17.075     8.537     8.537     0.002     0.003     0.003
  56       8.537   -17.075     8.537     0.002     0.003     0.003
  57       8.537   -17.075     8.537     0.002     0.003     0.002
  58       8.538     8.537   -17.075     0.002     0.002     0.003
  59       8.537     8.538   -17.075     0.002     0.003     0.002
  60     -17.075     8.537     8.537     0.002     0.003     0.003
  61      -0.000     0.000     0.000     0.965    -0.965     0.965
  62       0.000    -0.000     0.000    -0.965     0.965     0.965
  63       0.000    -0.000     0.000    -0.965    -0.965    -0.965
  64       0.000    -0.000     0.000     0.965     0.965    -0.965
  65      -0.000     0.000     0.000    -0.965    -0.965    -0.965
  66       0.000    -0.000    -0.000     0.965     0.965    -0.965
  67      -0.000     0.000     0.000    -0.965     0.965     0.965
  68      -0.000     0.000    -0.000     0.965    -0.965     0.965
  69     -78.475    39.237    39.237    -0.000    -0.000    19.550
  70      39.237   -78.475    39.237    -0.000   -19.551    -0.001
  71      39.237   -78.475    39.237    -0.000    19.550    -0.000
  72      39.238    39.238   -78.475   -19.551    -0.001    -0.001
  73      39.237    39.237   -78.475    19.550    -0.000    -0.000
  74     -78.475    39.237    39.237    -0.000    -0.001   -19.551
  75     -78.475    39.237    39.237    -0.000    -0.000    19.550
  76      39.237   -78.475    39.237    -0.000   -19.551    -0.001
  77      39.237   -78.475    39.237    -0.000    19.550    -0.000
  78      39.238    39.238   -78.475   -19.551    -0.001    -0.001
  79      39.237    39.237   -78.475    19.550    -0.000    -0.000
  80     -78.475    39.237    39.237    -0.000    -0.001   -19.551
```

At Al1, atom 49 of the table, the tensor's principal values are 8.71, 8.72 and -17.44 V/Å². As 1 V/Å² is 10²⁰ V/m², Vzz = -1.744×10²¹ V/m², and η = |0.871 − (0.872)|/1.744 = 0.00. Its coupling is C_Q = eQVzz/h = 0.02418 × (146.6) × (-1.744) = -6.180 MHz.

| Site | Atoms | Vzz (10²¹ V/m²) | η |
| --- | --- | --- | --- |
| O1 | 48 | +2.563 ± 0.099 | 0.90 ± 0.04 |
| Al1 | 12 | -1.744 ± 0.036 | 0.00 ± <0.01 |
| Al2 | 8 | -0.207 ± 0.014 | 0.00 ± <0.01 |
| Y1 | 12 | -6.828 ± 1.020 | 0.46 ± 0.03 |

| Site | Nucleus | C_Q (MHz) | Lines with no applied or hyperfine field (MHz) |
| --- | --- | --- | --- |
| O1 | ¹⁷O | -1.59 ± 0.06 | 0.39, 0.43 |
| Al1 | ²⁷Al | -6.18 ± 0.13 | 0.93, 1.85 |
| Al2 | ²⁷Al | -0.734 ± 0.050 | 0.110, 0.220 |

### Sc2O3, a competing phase

Within 0.02 Å its space group is Ia-3, and its cell of 40 atoms has these vectors in Å, which fix x, y and z: a₁ = (-4.9049, 4.9049, 4.9049); a₂ = (4.9049, -4.9049, 4.9049); a₃ = (4.9049, 4.9049, -4.9049). Each atom's number in VASP's tables for this cell (a supercell has its own), its site and its fractional coordinates are:

```
  1 O1    0.77353 0.72725 0.26288
  2 O1    0.77274 0.54628 0.53562
  3 O1    0.95372 0.72647 0.98934
  4 O1    0.72725 0.26288 0.77353
  5 O1    0.26288 0.77353 0.72725
  6 O1    0.51066 0.23712 0.96438
  7 O1    0.54628 0.53562 0.77274
  8 O1    0.23712 0.96438 0.51065
  9 O1    0.98934 0.95372 0.72647
 10 O1    0.96438 0.51066 0.23712
 11 O1    0.53562 0.77274 0.54628
 12 O1    0.72647 0.98934 0.95372
 13 O1    0.22647 0.27274 0.73712
 14 O1    0.22725 0.45372 0.46438
 15 O1    0.04628 0.27353 0.01065
 16 O1    0.27274 0.73712 0.22647
 17 O1    0.73712 0.22647 0.27274
 18 O1    0.48934 0.76288 0.03562
 19 O1    0.45372 0.46438 0.22725
 20 O1    0.76288 0.03562 0.48935
 21 O1    0.01065 0.04628 0.27353
 22 O1    0.03562 0.48934 0.76288
 23 O1    0.46438 0.22726 0.45372
 24 O1    0.27353 0.01065 0.04628
 25 Sc1   0.00000 0.00000 0.50000
 26 Sc1   0.50000 0.50000 0.50000
 27 Sc1   0.00000 0.50000 0.00000
 28 Sc1   0.50000 0.00000 0.00000
 29 Sc2   0.75000 0.28582 0.53582
 30 Sc2   0.21418 0.96418 0.25000
 31 Sc2   0.53582 0.75000 0.28582
 32 Sc2   0.28582 0.53582 0.75000
 33 Sc2   0.96418 0.25000 0.21418
 34 Sc2   0.25000 0.21418 0.96418
 35 Sc2   0.25000 0.71418 0.46418
 36 Sc2   0.78582 0.03582 0.75000
 37 Sc2   0.46418 0.25000 0.71418
 38 Sc2   0.71418 0.46418 0.25000
 39 Sc2   0.03582 0.75000 0.78582
 40 Sc2   0.75000 0.78582 0.03582
```

(This table is printed above, under “NMR shieldings of YScAl16Hg2O28, polymorph F2”.)

The main run is in r²SCAN, on a 4×4×4 mesh of k-points. Its settings, its last cycles and its gradients are:

```
ENCUT = 600
LASPH = True
EDIFF = 8e-06
ISMEAR = 0
SIGMA = 0.03
METAGGA = R2SCAN
LEFG = True

       N       E                     dE             d eps       ncg     rms          rms(c)
DAV:   9    -0.520806613627E+03    0.29692E-03   -0.52810E-04  5664   0.119E-01    0.713E-02
DAV:  10    -0.520806516149E+03    0.97478E-04   -0.75884E-04  5568   0.117E-01    0.653E-03
DAV:  11    -0.520806516950E+03   -0.80105E-06   -0.19817E-05  2728   0.477E-02
   1 F= -.52080652E+03 E0= -.52080652E+03  d E =-.428413E-11

Electric field gradients (V/A^2)
---------------------------------------------------------------------
 ion       V_xx      V_yy      V_zz      V_xy      V_xz      V_yz
---------------------------------------------------------------------
   1       0.776     6.133    -6.909     9.874     0.670    -7.365
   2       6.133    -6.907     0.774     7.359    -9.879     0.671
   3      -6.909     0.776     6.133    -0.673    -7.362    -9.877
   4       6.133    -6.909     0.776    -7.367     9.875     0.670
   5      -6.909     0.776     6.133     0.668    -7.365     9.876
   6       6.134    -6.908     0.775     7.360     9.878    -0.672
   7      -6.907     0.774     6.133     0.669     7.361    -9.879
   8      -6.909     0.775     6.134    -0.674     7.362     9.878
   9       6.133    -6.909     0.776    -7.364    -9.877    -0.671
  10       0.775     6.134    -6.909     9.876    -0.672     7.362
  11       0.774     6.133    -6.908    -9.881     0.671     7.360
  12       0.776     6.133    -6.908    -9.879    -0.672    -7.362
  13       0.776     6.133    -6.909     9.874     0.670    -7.365
  14       6.133    -6.907     0.774     7.359    -9.879     0.671
  15      -6.909     0.776     6.133    -0.673    -7.362    -9.877
  16       6.133    -6.909     0.776    -7.367     9.875     0.670
  17      -6.909     0.776     6.133     0.668    -7.365     9.876
  18       6.134    -6.908     0.775     7.360     9.878    -0.672
  19      -6.907     0.774     6.133     0.669     7.361    -9.879
  20      -6.909     0.775     6.134    -0.674     7.362     9.878
  21       6.133    -6.909     0.776    -7.364    -9.877    -0.671
  22       0.775     6.134    -6.909     9.876    -0.672     7.362
  23       0.774     6.133    -6.908    -9.881     0.671     7.360
  24       0.776     6.133    -6.908    -9.879    -0.672    -7.362
  25      -0.000     0.000    -0.000   -23.643    23.646   -23.646
  26      -0.000    -0.000     0.000    23.649    23.646    23.646
  27       0.000     0.000    -0.000   -23.643   -23.646    23.646
  28      -0.000    -0.000     0.000    23.649   -23.645   -23.645
  29       6.643   -13.340     6.696     0.003     0.001    24.229
  30     -13.339     6.695     6.643   -24.230     0.000    -0.001
  31       6.696     6.643   -13.340     0.002    24.229     0.001
  32     -13.340     6.697     6.643    24.231     0.001     0.000
  33       6.696     6.643   -13.339     0.000   -24.231     0.000
  34       6.643   -13.339     6.696     0.002    -0.001   -24.231
  35       6.643   -13.340     6.696     0.003     0.001    24.229
  36     -13.339     6.695     6.643   -24.230     0.000    -0.001
  37       6.696     6.643   -13.340     0.002    24.229     0.001
  38     -13.340     6.697     6.643    24.231     0.001     0.000
  39       6.696     6.643   -13.339     0.000   -24.231     0.000
  40       6.643   -13.339     6.696     0.002    -0.001   -24.231
```

For an error bar it is repeated in LAK, on a 4×4×4 mesh of k-points. Its settings, its last cycles and its gradients are:

```
ENCUT = 600
LASPH = True
EDIFF = 8e-06
ISMEAR = 0
SIGMA = 0.03
METAGGA = LAK
LEFG = True

       N       E                     dE             d eps       ncg     rms          rms(c)
DAV:  12    -0.326207563873E+03    0.23480E-03   -0.92286E-04  5520   0.150E-01    0.833E-03
DAV:  13    -0.326207570612E+03   -0.67397E-05   -0.11218E-04  4544   0.717E-02    0.331E-03
DAV:  14    -0.326207573716E+03   -0.31037E-05   -0.76090E-06  2432   0.368E-02
   1 F= -.32620757E+03 E0= -.32620757E+03  d E =-.367043E-41

Electric field gradients (V/A^2)
---------------------------------------------------------------------
 ion       V_xx      V_yy      V_zz      V_xy      V_xz      V_yz
---------------------------------------------------------------------
   1       1.187     6.385    -7.572    10.412     0.417    -6.948
   2       6.385    -7.570     1.185     6.943   -10.417     0.418
   3      -7.572     1.186     6.385    -0.419    -6.946   -10.415
   4       6.385    -7.572     1.187    -6.950    10.413     0.416
   5      -7.572     1.187     6.385     0.415    -6.948    10.414
   6       6.386    -7.572     1.185     6.945    10.416    -0.418
   7      -7.570     1.185     6.385     0.416     6.945   -10.416
   8      -7.572     1.186     6.386    -0.419     6.946    10.416
   9       6.385    -7.572     1.187    -6.948   -10.414    -0.418
  10       1.186     6.386    -7.572    10.414    -0.418     6.947
  11       1.185     6.386    -7.571   -10.418     0.417     6.945
  12       1.186     6.385    -7.571   -10.416    -0.418    -6.946
  13       1.187     6.385    -7.572    10.412     0.417    -6.948
  14       6.385    -7.570     1.185     6.943   -10.417     0.418
  15      -7.572     1.186     6.385    -0.419    -6.946   -10.415
  16       6.385    -7.572     1.187    -6.950    10.413     0.416
  17      -7.572     1.187     6.385     0.415    -6.948    10.414
  18       6.386    -7.572     1.185     6.945    10.416    -0.418
  19      -7.570     1.185     6.385     0.416     6.945   -10.416
  20      -7.572     1.186     6.386    -0.419     6.946    10.416
  21       6.385    -7.572     1.187    -6.948   -10.414    -0.418
  22       1.186     6.386    -7.572    10.414    -0.418     6.947
  23       1.185     6.386    -7.571   -10.418     0.417     6.945
  24       1.186     6.385    -7.571   -10.416    -0.418    -6.946
  25      -0.000     0.000    -0.000   -24.145    24.149   -24.148
  26      -0.000    -0.000     0.000    24.151    24.148    24.148
  27       0.000     0.000    -0.000   -24.145   -24.148    24.148
  28      -0.000    -0.000     0.000    24.151   -24.147   -24.148
  29       6.907   -13.637     6.730     0.003     0.001    24.699
  30     -13.636     6.729     6.907   -24.699     0.000    -0.001
  31       6.730     6.907   -13.637     0.002    24.699     0.001
  32     -13.636     6.730     6.906    24.701     0.001     0.001
  33       6.729     6.907   -13.636     0.001   -24.700     0.000
  34       6.906   -13.636     6.729     0.002    -0.001   -24.700
  35       6.907   -13.637     6.730     0.003     0.001    24.699
  36     -13.636     6.729     6.907   -24.699     0.000    -0.001
  37       6.730     6.907   -13.637     0.002    24.699     0.001
  38     -13.636     6.730     6.906    24.701     0.001     0.001
  39       6.729     6.907   -13.636     0.001   -24.700     0.000
  40       6.906   -13.636     6.729     0.002    -0.001   -24.700
```

At Sc1, atom 25 of the table, the tensor's principal values are -23.64, -23.65 and 47.29 V/Å². As 1 V/Å² is 10²⁰ V/m², Vzz = 4.729×10²¹ V/m², and η = |-2.364 − (-2.365)|/4.729 = 0.00. Its coupling is C_Q = eQVzz/h = 0.02418 × (-220) × (4.729) = -25.157 MHz.

| Site | Atoms | Vzz (10²¹ V/m²) | η |
| --- | --- | --- | --- |
| O1 | 24 | +1.511 ± 0.063 | 0.65 ± 0.07 |
| Sc1 | 4 | +4.729 ± 0.100 | 0.00 ± <0.01 |
| Sc2 | 12 | -2.954 ± 0.063 | 0.55 ± 0.01 |

| Site | Nucleus | C_Q (MHz) | Lines with no applied or hyperfine field (MHz) |
| --- | --- | --- | --- |
| O1 | ¹⁷O | -0.935 ± 0.039 | 0.194, 0.262 |
| Sc1 | ⁴⁵Sc | -25.16 ± 0.53 | 1.80, 3.59, 5.39 |
| Sc2 | ⁴⁵Sc | +15.71 ± 0.33 | 1.97, 2.06, 3.26 |

### HgO, a competing phase

Within 0.02 Å its space group is Pnma, and its cell of 8 atoms has these vectors in Å, which fix x, y and z: a₁ = (0.0000, 0.0000, -3.5237); a₂ = (0.0000, -5.5005, 0.0000); a₃ = (-6.6407, 0.0000, 0.0000). Each atom's number in VASP's tables for this cell (a supercell has its own), its site and its fractional coordinates are:

```
  1 O1    0.41478 0.25000 0.36344
  2 O1    0.58522 0.75000 0.63656
  3 O1    0.91478 0.75000 0.13655
  4 O1    0.08522 0.25000 0.86345
  5 Hg1   0.25100 0.75000 0.38561
  6 Hg1   0.74900 0.25000 0.61439
  7 Hg1   0.24900 0.75000 0.88561
  8 Hg1   0.75100 0.25000 0.11439
```

| Site | Atoms in the cell | Neighbours (within 1.2 times either atom's nearest, as they are or scaled by covalent radii, with no atom but hydrogen between; a cation among anions lists only those) |
| --- | --- | --- |
| O1 | 4 | 2 Hg at 2.03–2.04 Å |
| Hg1 | 4 | 2 O at 2.03–2.04 Å |

The main run is in r²SCAN, on a 7×4×4 mesh of k-points. Its settings, its last cycles and its gradients are:

```
ENCUT = 600
LASPH = True
EDIFF = 1.6e-06
ISMEAR = 0
SIGMA = 0.03
METAGGA = R2SCAN
LEFG = True

       N       E                     dE             d eps       ncg     rms          rms(c)
DAV:   7    -0.224407338722E+03   -0.17801E-05   -0.27162E-06  2960   0.260E-02    0.341E-03
DAV:   8    -0.224407340414E+03   -0.16929E-05   -0.12689E-06  2604   0.117E-02    0.134E-03
DAV:   9    -0.224407340532E+03   -0.11755E-06   -0.56903E-07  2520   0.960E-03
   1 F= -.22440734E+03 E0= -.22440734E+03  d E =-.710438E-21

Electric field gradients (V/A^2)
---------------------------------------------------------------------
 ion       V_xx      V_yy      V_zz      V_xy      V_xz      V_yz
---------------------------------------------------------------------
   1      94.209  -125.025    30.816    -0.000    -1.228     0.000
   2      94.209  -125.025    30.816    -0.000    -1.228     0.000
   3      94.209  -125.025    30.816     0.000     1.228     0.000
   4      94.209  -125.025    30.816     0.000     1.228     0.000
   5    -330.127   262.282    67.845     0.000  -505.954     0.000
   6    -330.127   262.282    67.845     0.000  -505.954     0.000
   7    -330.127   262.282    67.845    -0.000   505.954    -0.000
   8    -330.127   262.282    67.845    -0.000   505.954    -0.000
```

For an error bar it is repeated in LAK, on a 7×4×4 mesh of k-points. Its settings, its last cycles and its gradients are:

```
ENCUT = 600
LASPH = True
EDIFF = 1.6e-06
ISMEAR = 0
SIGMA = 0.03
METAGGA = LAK
LEFG = True

       N       E                     dE             d eps       ncg     rms          rms(c)
DAV:   6     0.210506923204E+03   -0.23272E-05   -0.30494E-04  5976   0.130E-01    0.395E-02
DAV:   7     0.210506920334E+03   -0.28700E-05   -0.40105E-05  5000   0.843E-02    0.206E-02
DAV:   8     0.210506920213E+03   -0.12120E-06   -0.96663E-06  4168   0.430E-02
   1 F= 0.21050692E+03 E0= 0.21050692E+03  d E =-.501102E-40

Electric field gradients (V/A^2)
---------------------------------------------------------------------
 ion       V_xx      V_yy      V_zz      V_xy      V_xz      V_yz
---------------------------------------------------------------------
   1      91.652  -121.246    29.595    -0.000    -1.331     0.000
   2      91.652  -121.246    29.595    -0.000    -1.331     0.000
   3      91.652  -121.246    29.595     0.000     1.331    -0.000
   4      91.652  -121.246    29.595     0.000     1.331     0.000
   5    -334.201   269.130    65.071    -0.000  -511.274     0.000
   6    -334.201   269.130    65.071    -0.000  -511.274     0.000
   7    -334.201   269.130    65.071     0.000   511.274     0.000
   8    -334.201   269.130    65.071    -0.000   511.274    -0.000
```

At Hg1, atom 5 of the table, the tensor's principal values are 262.28, 412.54 and -674.82 V/Å². As 1 V/Å² is 10²⁰ V/m², Vzz = -67.482×10²¹ V/m², and η = |26.228 − (41.254)|/67.482 = 0.22. Its coupling is C_Q = eQVzz/h = 0.02418 × (387) × (-67.482) = -631.469 MHz.

| Site | Atoms | Vzz (10²¹ V/m²) | η |
| --- | --- | --- | --- |
| O1 | 4 | -12.503 ± 0.378 | 0.51 ± <0.01 |
| Hg1 | 4 | -67.482 ± 0.861 | 0.22 ± 0.01 |

| Site | Nucleus | C_Q (MHz) | Lines with no applied or hyperfine field (MHz) |
| --- | --- | --- | --- |
| O1 | ¹⁷O | +7.74 ± 0.23 | 1.45, 2.22 |
| Hg1 | ²⁰¹Hg | -631.5 ± 8.1 | 318.3 |

### Hg, a competing phase

Within 0.02 Å its space group is P-1, and its cell of 1 atom has these vectors in Å, which fix x, y and z: a₁ = (2.9774, 0.0190, 0.1037); a₂ = (0.1743, 3.0063, -0.2229); a₃ = (0.6405, 1.1978, 2.7279). Each atom's number in VASP's tables for this cell (a supercell has its own), its site and its fractional coordinates are:

```
  1 Hg1   0.00000 0.00000 0.00000
```

| Site | Atoms in the cell | Neighbours (within 1.2 times either atom's nearest, as they are or scaled by covalent radii, with no atom but hydrogen between; a cation among anions lists only those) |
| --- | --- | --- |
| Hg1 | 1 | 6 Hg at 2.98–3.05 Å; 2 Hg at 3.49 Å |

The main run is in r²SCAN, on a 14×14×15 mesh of k-points. Its settings, its last cycles and its gradients are:

```
ENCUT = 600
LASPH = True
EDIFF = 2e-07
ISMEAR = 0
SIGMA = 0.1
METAGGA = R2SCAN
LEFG = True

       N       E                     dE             d eps       ncg     rms          rms(c)
DAV:   7    -0.492703980591E+02   -0.93087E-06   -0.74824E-07 46858   0.926E-03    0.552E-03
DAV:   8    -0.492703987904E+02   -0.73128E-06   -0.80067E-08 36301   0.491E-03    0.205E-03
DAV:   9    -0.492703988301E+02   -0.39723E-07   -0.28534E-08 28411   0.209E-03
   1 F= -.49270399E+02 E0= -.49269677E+02  d E =-.144332E-02

Electric field gradients (V/A^2)
---------------------------------------------------------------------
 ion       V_xx      V_yy      V_zz      V_xy      V_xz      V_yz
---------------------------------------------------------------------
   1     -35.896   -20.365    56.261   -30.901   -54.388   -48.320
```

For an error bar it is repeated in LAK, on a 14×14×15 mesh of k-points. Its settings, its last cycles and its gradients are:

```
ENCUT = 600
LASPH = True
EDIFF = 2e-07
ISMEAR = 0
SIGMA = 0.1
METAGGA = LAK
LEFG = True

       N       E                     dE             d eps       ncg     rms          rms(c)
DAV:   9     0.583302399372E+02    0.54184E-06   -0.10348E-07 43736   0.355E-03    0.514E-04
DAV:  10     0.583302397291E+02   -0.20817E-06   -0.11898E-08 28415   0.211E-03    0.556E-04
DAV:  11     0.583302397866E+02    0.57494E-07   -0.32652E-09 27708   0.111E-03
   1 F= 0.58330240E+02 E0= 0.58330988E+02  d E =-.149674E-02

Electric field gradients (V/A^2)
---------------------------------------------------------------------
 ion       V_xx      V_yy      V_zz      V_xy      V_xz      V_yz
---------------------------------------------------------------------
   1     -43.145   -19.909    63.054   -29.140   -48.103   -38.431
```

At Hg1, atom 1 of the table, the tensor's principal values are 3.57, 91.34 and -94.91 V/Å². As 1 V/Å² is 10²⁰ V/m², Vzz = -9.491×10²¹ V/m², and η = |0.357 − (9.134)|/9.491 = 0.92. Its coupling is C_Q = eQVzz/h = 0.02418 × (387) × (-9.491) = -88.815 MHz.

| Site | Atoms | Vzz (10²¹ V/m²) | η |
| --- | --- | --- | --- |
| Hg1 | 1 | -9.491 ± 0.667 | 0.92 ± 0.07 |

| Site | Nucleus | C_Q (MHz) | Lines with no applied or hyperfine field (MHz) |
| --- | --- | --- | --- |
| Hg1 | ²⁰¹Hg | -88.8 ± 6.2 | 50.3 |

### Pictures

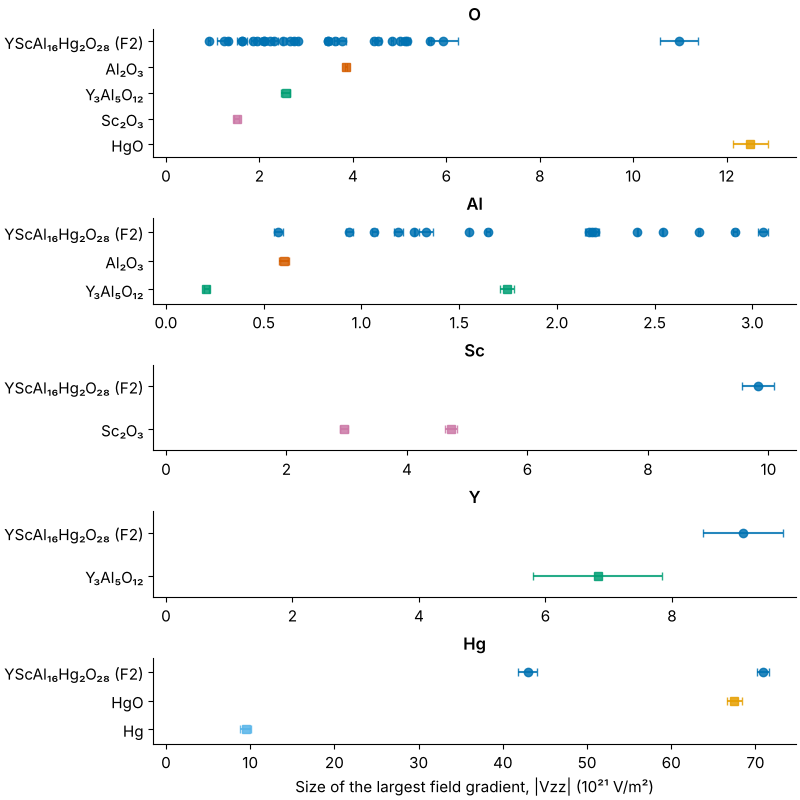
The size of the largest principal field gradient, |Vzz|, at each site of YScAl16Hg2O28 (F2), as circles, and of its competing phases, as squares, in VASP's r²SCAN. A bar is the change to LAK. Each element has its own scale.

### Wall times

Each is the whole time from the start to the converged result. Like runs can differ several times over from one machine to another.

```
VASP, r²SCAN, field gradients, YScAl16Hg2O28 (F2-1), 48 atoms, 600 eV, 4×3×3 k-points: 13.3 min on 16 virtual CPU cores (AMD EPYC)
VASP, LAK, field gradients, YScAl16Hg2O28 (F2-1), 48 atoms, 600 eV, 4×3×3 k-points: 16.8 min on 16 virtual CPU cores (AMD EPYC)
VASP, r²SCAN, field gradients, Al2O3, 10 atoms, 600 eV, 7×6×5 k-points: 1.1 min on 16 virtual CPU cores (AMD EPYC)
VASP, LAK, field gradients, Al2O3, 10 atoms, 600 eV, 7×6×5 k-points: 1.3 min on 16 virtual CPU cores (AMD EPYC)
VASP, r²SCAN, field gradients, Y3Al5O12, 80 atoms, 600 eV, 3×3×3 k-points: 13.9 min on 16 virtual CPU cores (Intel(R) Xeon(R) Processor)
VASP, LAK, field gradients, Y3Al5O12, 80 atoms, 600 eV, 3×3×3 k-points: 15.1 min on 16 virtual CPU cores (Intel(R) Xeon(R) Processor)
VASP, r²SCAN, field gradients, Sc2O3, 40 atoms, 600 eV, 4×4×4 k-points: 9.5 min on 16 virtual CPU cores (AMD EPYC)
VASP, LAK, field gradients, Sc2O3, 40 atoms, 600 eV, 4×4×4 k-points: 13.4 min on 16 virtual CPU cores (AMD EPYC)
VASP, r²SCAN, field gradients, HgO, 8 atoms, 600 eV, 7×4×4 k-points: 1.4 min on 16 virtual CPU cores (Intel(R) Xeon(R) Processor)
VASP, LAK, field gradients, HgO, 8 atoms, 600 eV, 7×4×4 k-points: 0.98 min on 16 virtual CPU cores (AMD EPYC)
VASP, r²SCAN, field gradients, Hg, 1 atoms, 600 eV, 14×14×15 k-points: 1.2 min on 16 virtual CPU cores (Intel(R) Xeon(R) Processor @ 2.80GHz)
VASP, LAK, field gradients, Hg, 1 atoms, 600 eV, 14×14×15 k-points: 1.5 min on 16 virtual CPU cores (AMD EPYC)
```

Further known sources of error: the PAW files or their frozen cores.

## Valence photoemission of YScAl16Hg2O28, polymorph F2

An X-ray ejects a valence electron from close to a nucleus, where its orbital is much as in the free atom. So the spectrum is the density of filled states, with each element's s, p, d and f parts weighted by that atomic shell's cross-section: I(E) = Σ (σ/s) × D(E), with s the share that is explained below. The weights fall at different rates as the photons harden, so two photon energies tell the orbitals apart.

The states are from r²SCAN, at a cutoff of 500 eV, on the structure that r²SCAN+rVV10 relaxed, and are repeated in LAK, a meta-GGA of another design, for an error bar. Their energies are Kohn–Sham levels, which put localised bands at too small a binding energy. Spin–orbit splitting, satellites, lifetimes and the angle of emission are left out. Spectra are broadened to 0.6 eV at half height.

A cross-section is for a whole electron, while D(E) counts only the part of each state that lies inside the atoms' spheres. So each cross-section is divided by the share of the free atom's orbital that lies inside the same sphere. That is rough where the share is small, as for a cation's empty outer shells.

Nothing bound by more than 34 eV is shown.

Ordering of polymorph F2: F2-1, P1, 48 atoms, standing for orderings with 99% of the polymorph's weight at 300 K. Taken as metals: Hg.

For reference, Al2O3, Y3Al5O12, Sc2O3, HgO and Hg are relaxed in the same way and put through the same calculation. They made up the lowest mixture of competing phases at 0 K in the learned potential of the structure search. DFT may favour another mixture, so a sample that split could hold other phases, with other spectra.

The cross-sections are calculated for free atoms in their ground configurations, in the Hartree–Fock–Slater model, without relativity. For each electron of a shell l they are σ = (4π²αω/3)[l R(l − 1)² + (l + 1) R(l + 1)²]/(2l + 1), with R the radial dipole integral to the continuum. Each orbital is given the cross-section of the element's outermost shell of that kind. Where the filled s or p shell beneath is in the valence too, states within 6 eV of that deep band's peak are given the deep shell's cross-section instead. A d or f part with no such shell in the valence is mostly the neighbours' tails, and gets no weight.

| Shell | Level in the free atom (eV) | Barns per electron at 1.5 keV | Barns per electron at 6 keV | Radius set for the sphere (Å) | Share inside it |
| --- | --- | --- | --- | --- | --- |
| O 2s | -29.2 | 934 | 18.3 | 0.85 | 0.85 |
| O 2p | -14.2 | 63.5 | 0.31 | 0.85 | 0.778 |
| Al 3s | -10.1 | 357 | 10.2 | 1.21 | 0.498 |
| Al 3p | -4.9 | 43.9 | 0.338 | 1.21 | 0.254 |
| Sc 4p | -3.3 | 49.7 | 0.668 | 1.45 | 0.0837 |
| Sc 3p | -39.2 | 1440 | 19 | 1.45 | 0.995 |
| Sc 3d | -7.2 | 56.9 | 0.169 | 1.45 | 0.907 |
| Y 5p | -3.1 | 89.2 | 2.83 | 1.45 | 0.0513 |
| Y 4p | -32.6 | 2000 | 63.6 | 1.45 | 0.981 |
| Y 4d | -5.6 | 428 | 3.37 | 1.45 | 0.743 |
| Hg 6s | -7.7 | 355 | 27.6 | 1.32 | 0.361 |
| Hg 5d | -17.3 | 2990 | 113 | 1.32 | 0.955 |
| Y 5s | -5.5 | 206 | 13 | 1.45 | 0.189 |
| Sc 4s | -5.9 | 209 | 8.92 | 1.45 | 0.264 |
| Hg 6p | -3.6 | 130 | 9.32 | 1.32 | 0.107 |

### YScAl16Hg2O28, polymorph F2, ordering F2-1

In r²SCAN, on a 4×4×3 mesh, the highest filled level is at 5.5821 eV. The settings and the last cycles are below, and then, as a sample of VASP's projections, those of the highest filled band at the first k-point. The atoms are 28 O, 16 Al, 1 Sc, 1 Y, 2 Hg, in that order.

```
ENCUT = 500
ISMEAR = 0
SIGMA = 0.03
METAGGA = R2SCAN
LORBIT = 1
RWIGS = 0.85 1.21 1.45 1.45 1.32

       N       E                     dE             d eps       ncg     rms          rms(c)
DAV:   6    -0.558315347043E+03   -0.88001E-04   -0.10478E-03 14008   0.194E-01    0.187E-01
DAV:   7    -0.558315324869E+03    0.22174E-04   -0.17602E-04 10272   0.860E-02
   1 F= -.55831532E+03 E0= -.55831532E+03  d E =-.111096E-40

band   139 # energy    5.38390374 # occ.  2.00000000
ion      s     py     pz     px    dxy    dyz    dz2    dxz  x2-y2  fy3x2   fxyz   fyz2    fz3   fxz2   fzx2    fx3    tot
    1  0.000  0.001  0.020  0.000  0.000  0.000  0.000  0.000  0.000  0.000  0.000  0.000  0.000  0.000  0.000  0.000  0.022
    2  0.001  0.001  0.000  0.012  0.000  0.000  0.000  0.000  0.000  0.000  0.000  0.000  0.000  0.000  0.000  0.000  0.014
    3  0.000  0.000  0.000  0.000  0.000  0.000  0.000  0.000  0.000  0.000  0.000  0.000  0.000  0.000  0.000  0.000  0.000
    4  0.000  0.000  0.001  0.000  0.000  0.000  0.000  0.000  0.000  0.000  0.000  0.000  0.000  0.000  0.000  0.000  0.001
    5  0.000  0.000  0.001  0.000  0.000  0.000  0.000  0.000  0.000  0.000  0.000  0.000  0.000  0.000  0.000  0.000  0.001
    6  0.000  0.000  0.001  0.000  0.000  0.000  0.000  0.000  0.000  0.000  0.000  0.000  0.000  0.000  0.000  0.000  0.002
    7  0.000  0.000  0.004  0.003  0.000  0.000  0.000  0.000  0.000  0.000  0.000  0.000  0.000  0.000  0.000  0.000  0.007
    8  0.000  0.002  0.005  0.001  0.000  0.000  0.000  0.000  0.000  0.000  0.000  0.000  0.000  0.000  0.000  0.000  0.008
    9  0.001  0.001  0.074  0.001  0.000  0.000  0.000  0.000  0.000  0.000  0.000  0.000  0.000  0.000  0.000  0.000  0.078
   10  0.000  0.000  0.006  0.001  0.000  0.000  0.000  0.000  0.000  0.000  0.000  0.000  0.000  0.000  0.000  0.000  0.007
   11  0.000  0.084  0.234  0.028  0.000  0.000  0.000  0.000  0.000  0.000  0.000  0.000  0.000  0.000  0.000  0.000  0.347
   12  0.000  0.004  0.005  0.000  0.000  0.000  0.000  0.000  0.000  0.000  0.000  0.000  0.000  0.000  0.000  0.000  0.010
   13  0.000  0.000  0.002  0.002  0.000  0.000  0.000  0.000  0.000  0.000  0.000  0.000  0.000  0.000  0.000  0.000  0.004
   14  0.000  0.001  0.000  0.000  0.000  0.000  0.000  0.000  0.000  0.000  0.000  0.000  0.000  0.000  0.000  0.000  0.001
   15  0.000  0.000  0.002  0.000  0.000  0.000  0.000  0.000  0.000  0.000  0.000  0.000  0.000  0.000  0.000  0.000  0.002
   16  0.000  0.000  0.000  0.000  0.000  0.000  0.000  0.000  0.000  0.000  0.000  0.000  0.000  0.000  0.000  0.000  0.001
   17  0.000  0.001  0.004  0.000  0.000  0.000  0.000  0.000  0.000  0.000  0.000  0.000  0.000  0.000  0.000  0.000  0.005
   18  0.000  0.002  0.005  0.003  0.000  0.000  0.000  0.000  0.000  0.000  0.000  0.000  0.000  0.000  0.000  0.000  0.010
   19  0.000  0.000  0.000  0.000  0.000  0.000  0.000  0.000  0.000  0.000  0.000  0.000  0.000  0.000  0.000  0.000  0.001
   20  0.000  0.000  0.007  0.003  0.000  0.000  0.000  0.000  0.000  0.000  0.000  0.000  0.000  0.000  0.000  0.000  0.010
   21  0.000  0.000  0.000  0.001  0.000  0.000  0.000  0.000  0.000  0.000  0.000  0.000  0.000  0.000  0.000  0.000  0.002
   22  0.000  0.000  0.000  0.000  0.000  0.000  0.000  0.000  0.000  0.000  0.000  0.000  0.000  0.000  0.000  0.000  0.000
   23  0.001  0.009  0.001  0.033  0.000  0.000  0.000  0.000  0.000  0.000  0.000  0.000  0.000  0.000  0.000  0.000  0.044
   24  0.000  0.000  0.002  0.000  0.000  0.000  0.000  0.000  0.000  0.000  0.000  0.000  0.000  0.000  0.000  0.000  0.002
   25  0.000  0.000  0.000  0.000  0.000  0.000  0.000  0.000  0.000  0.000  0.000  0.000  0.000  0.000  0.000  0.000  0.001
   26  0.000  0.000  0.001  0.000  0.000  0.000  0.000  0.000  0.000  0.000  0.000  0.000  0.000  0.000  0.000  0.000  0.001
   27  0.000  0.000  0.002  0.000  0.000  0.000  0.000  0.000  0.000  0.000  0.000  0.000  0.000  0.000  0.000  0.000  0.003
   28  0.000  0.004  0.000  0.001  0.000  0.000  0.000  0.000  0.000  0.000  0.000  0.000  0.000  0.000  0.000  0.000  0.004
   29  0.000  0.000  0.000  0.000  0.000  0.000  0.000  0.000  0.000  0.000  0.000  0.000  0.000  0.000  0.000  0.000  0.000
   30  0.000  0.000  0.000  0.000  0.000  0.000  0.000  0.000  0.000  0.000  0.000  0.000  0.000  0.000  0.000  0.000  0.001
   31  0.000  0.000  0.000  0.000  0.000  0.000  0.000  0.001  0.000  0.000  0.000  0.000  0.000  0.000  0.000  0.000  0.001
   32  0.000  0.000  0.000  0.000  0.000  0.000  0.000  0.000  0.000  0.000  0.000  0.000  0.000  0.000  0.000  0.000  0.002
   33  0.000  0.000  0.000  0.000  0.000  0.000  0.001  0.000  0.000  0.000  0.000  0.000  0.000  0.000  0.000  0.000  0.002
   34  0.000  0.000  0.000  0.000  0.000  0.000  0.001  0.000  0.000  0.000  0.000  0.000  0.000  0.000  0.000  0.000  0.002
   35  0.001  0.000  0.000  0.000  0.000  0.000  0.000  0.000  0.000  0.000  0.000  0.000  0.000  0.000  0.000  0.000  0.001
   36  0.000  0.000  0.000  0.001  0.000  0.000  0.000  0.000  0.000  0.000  0.000  0.000  0.000  0.000  0.000  0.000  0.001
   37  0.001  0.000  0.000  0.001  0.000  0.000  0.001  0.000  0.000  0.000  0.000  0.000  0.000  0.000  0.000  0.000  0.003
   38  0.000  0.000  0.000  0.000  0.000  0.000  0.000  0.000  0.000  0.000  0.000  0.000  0.000  0.000  0.000  0.000  0.000
   39  0.000  0.000  0.000  0.001  0.001  0.000  0.000  0.000  0.001  0.000  0.000  0.000  0.000  0.001  0.000  0.000  0.005
   40  0.000  0.000  0.000  0.000  0.000  0.000  0.000  0.000  0.000  0.000  0.000  0.000  0.000  0.000  0.000  0.000  0.001
   41  0.000  0.000  0.000  0.000  0.000  0.000  0.000  0.000  0.000  0.000  0.000  0.000  0.000  0.000  0.000  0.000  0.001
   42  0.000  0.000  0.000  0.000  0.000  0.000  0.000  0.000  0.000  0.000  0.000  0.000  0.000  0.000  0.000  0.000  0.001
   43  0.000  0.000  0.000  0.000  0.000  0.000  0.000  0.000  0.000  0.000  0.000  0.000  0.000  0.000  0.000  0.000  0.001
   44  0.000  0.000  0.000  0.000  0.000  0.000  0.000  0.000  0.000  0.000  0.000  0.000  0.000  0.000  0.000  0.000  0.001
   45  0.001  0.000  0.000  0.000  0.000  0.000  0.000  0.000  0.001  0.000  0.000  0.000  0.000  0.000  0.000  0.000  0.002
   46  0.000  0.000  0.000  0.002  0.001  0.000  0.002  0.000  0.000  0.000  0.000  0.000  0.000  0.001  0.000  0.000  0.007
   47  0.033  0.001  0.000  0.001  0.004  0.000  0.001  0.000  0.000  0.000  0.000  0.000  0.000  0.000  0.000  0.000  0.041
   48  0.007  0.004  0.000  0.000  0.003  0.028  0.017  0.002  0.002  0.000  0.000  0.000  0.000  0.000  0.000  0.000  0.065
tot    0.051  0.118  0.381  0.097  0.010  0.030  0.023  0.004  0.004  0.001  0.001  0.001  0.001  0.002  0.001  0.002  0.728
```

In LAK, on a 4×4×3 mesh, the highest filled level is at 5.7472 eV. The settings and the last cycles are below, and then, as a sample of VASP's projections, those of the highest filled band at the first k-point. The atoms are 28 O, 16 Al, 1 Sc, 1 Y, 2 Hg, in that order.

```
ENCUT = 500
ISMEAR = 0
SIGMA = 0.03
METAGGA = LAK
LORBIT = 1
RWIGS = 0.85 1.21 1.45 1.45 1.32

       N       E                     dE             d eps       ncg     rms          rms(c)
DAV:   7    -0.197575883798E+03    0.52256E-04   -0.53249E-04 14720   0.138E-01    0.737E-02
DAV:   8    -0.197575875985E+03    0.78126E-05   -0.79719E-05  8368   0.591E-02
   1 F= -.19757588E+03 E0= -.19757588E+03  d E =-.480289-105

band   139 # energy    5.54539356 # occ.  2.00000000
ion      s     py     pz     px    dxy    dyz    dz2    dxz  x2-y2  fy3x2   fxyz   fyz2    fz3   fxz2   fzx2    fx3    tot
    1  0.000  0.001  0.021  0.000  0.000  0.000  0.000  0.000  0.000  0.000  0.000  0.000  0.000  0.000  0.000  0.000  0.022
    2  0.000  0.001  0.000  0.012  0.000  0.000  0.000  0.000  0.000  0.000  0.000  0.000  0.000  0.000  0.000  0.000  0.014
    3  0.000  0.000  0.000  0.000  0.000  0.000  0.000  0.000  0.000  0.000  0.000  0.000  0.000  0.000  0.000  0.000  0.000
    4  0.000  0.000  0.001  0.000  0.000  0.000  0.000  0.000  0.000  0.000  0.000  0.000  0.000  0.000  0.000  0.000  0.001
    5  0.000  0.000  0.001  0.000  0.000  0.000  0.000  0.000  0.000  0.000  0.000  0.000  0.000  0.000  0.000  0.000  0.001
    6  0.000  0.000  0.001  0.000  0.000  0.000  0.000  0.000  0.000  0.000  0.000  0.000  0.000  0.000  0.000  0.000  0.002
    7  0.000  0.000  0.003  0.002  0.000  0.000  0.000  0.000  0.000  0.000  0.000  0.000  0.000  0.000  0.000  0.000  0.006
    8  0.000  0.002  0.005  0.001  0.000  0.000  0.000  0.000  0.000  0.000  0.000  0.000  0.000  0.000  0.000  0.000  0.008
    9  0.001  0.001  0.068  0.001  0.000  0.000  0.000  0.000  0.000  0.000  0.000  0.000  0.000  0.000  0.000  0.000  0.071
   10  0.000  0.000  0.006  0.000  0.000  0.000  0.000  0.000  0.000  0.000  0.000  0.000  0.000  0.000  0.000  0.000  0.006
   11  0.000  0.088  0.240  0.030  0.000  0.000  0.000  0.000  0.000  0.000  0.000  0.000  0.000  0.000  0.000  0.000  0.358
   12  0.000  0.004  0.004  0.000  0.000  0.000  0.000  0.000  0.000  0.000  0.000  0.000  0.000  0.000  0.000  0.000  0.009
   13  0.000  0.000  0.002  0.001  0.000  0.000  0.000  0.000  0.000  0.000  0.000  0.000  0.000  0.000  0.000  0.000  0.004
   14  0.000  0.001  0.000  0.000  0.000  0.000  0.000  0.000  0.000  0.000  0.000  0.000  0.000  0.000  0.000  0.000  0.001
   15  0.000  0.000  0.002  0.000  0.000  0.000  0.000  0.000  0.000  0.000  0.000  0.000  0.000  0.000  0.000  0.000  0.002
   16  0.000  0.000  0.000  0.001  0.000  0.000  0.000  0.000  0.000  0.000  0.000  0.000  0.000  0.000  0.000  0.000  0.001
   17  0.000  0.001  0.004  0.000  0.000  0.000  0.000  0.000  0.000  0.000  0.000  0.000  0.000  0.000  0.000  0.000  0.005
   18  0.000  0.002  0.005  0.003  0.000  0.000  0.000  0.000  0.000  0.000  0.000  0.000  0.000  0.000  0.000  0.000  0.010
   19  0.000  0.000  0.000  0.000  0.000  0.000  0.000  0.000  0.000  0.000  0.000  0.000  0.000  0.000  0.000  0.000  0.001
   20  0.000  0.000  0.007  0.002  0.000  0.000  0.000  0.000  0.000  0.000  0.000  0.000  0.000  0.000  0.000  0.000  0.010
   21  0.000  0.000  0.000  0.001  0.000  0.000  0.000  0.000  0.000  0.000  0.000  0.000  0.000  0.000  0.000  0.000  0.002
   22  0.000  0.000  0.000  0.000  0.000  0.000  0.000  0.000  0.000  0.000  0.000  0.000  0.000  0.000  0.000  0.000  0.000
   23  0.001  0.008  0.001  0.034  0.000  0.000  0.000  0.000  0.000  0.000  0.000  0.000  0.000  0.000  0.000  0.000  0.044
   24  0.000  0.000  0.002  0.000  0.000  0.000  0.000  0.000  0.000  0.000  0.000  0.000  0.000  0.000  0.000  0.000  0.002
   25  0.000  0.000  0.000  0.000  0.000  0.000  0.000  0.000  0.000  0.000  0.000  0.000  0.000  0.000  0.000  0.000  0.001
   26  0.000  0.000  0.001  0.000  0.000  0.000  0.000  0.000  0.000  0.000  0.000  0.000  0.000  0.000  0.000  0.000  0.001
   27  0.000  0.000  0.002  0.000  0.000  0.000  0.000  0.000  0.000  0.000  0.000  0.000  0.000  0.000  0.000  0.000  0.003
   28  0.000  0.003  0.000  0.000  0.000  0.000  0.000  0.000  0.000  0.000  0.000  0.000  0.000  0.000  0.000  0.000  0.004
   29  0.000  0.000  0.000  0.000  0.000  0.000  0.000  0.000  0.000  0.000  0.000  0.000  0.000  0.000  0.000  0.000  0.000
   30  0.000  0.000  0.000  0.000  0.000  0.000  0.000  0.000  0.000  0.000  0.000  0.000  0.000  0.000  0.000  0.000  0.001
   31  0.000  0.000  0.000  0.000  0.000  0.000  0.000  0.000  0.000  0.000  0.000  0.000  0.000  0.000  0.000  0.000  0.001
   32  0.000  0.000  0.000  0.000  0.000  0.000  0.000  0.000  0.000  0.000  0.000  0.000  0.000  0.000  0.000  0.000  0.002
   33  0.000  0.000  0.000  0.000  0.000  0.000  0.000  0.000  0.000  0.000  0.000  0.000  0.000  0.000  0.000  0.000  0.002
   34  0.000  0.000  0.000  0.000  0.000  0.000  0.001  0.000  0.000  0.000  0.000  0.000  0.000  0.000  0.000  0.000  0.002
   35  0.001  0.000  0.000  0.000  0.000  0.000  0.000  0.000  0.000  0.000  0.000  0.000  0.000  0.000  0.000  0.000  0.001
   36  0.000  0.000  0.000  0.001  0.000  0.000  0.000  0.000  0.000  0.000  0.000  0.000  0.000  0.000  0.000  0.000  0.001
   37  0.001  0.000  0.000  0.001  0.000  0.000  0.001  0.000  0.000  0.000  0.000  0.000  0.000  0.000  0.000  0.000  0.003
   38  0.000  0.000  0.000  0.000  0.000  0.000  0.000  0.000  0.000  0.000  0.000  0.000  0.000  0.000  0.000  0.000  0.000
   39  0.000  0.000  0.000  0.001  0.001  0.000  0.000  0.000  0.001  0.000  0.000  0.000  0.000  0.001  0.000  0.000  0.005
   40  0.000  0.000  0.000  0.000  0.000  0.000  0.000  0.000  0.000  0.000  0.000  0.000  0.000  0.000  0.000  0.000  0.001
   41  0.000  0.000  0.000  0.000  0.000  0.000  0.000  0.000  0.000  0.000  0.000  0.000  0.000  0.000  0.000  0.000  0.001
   42  0.000  0.000  0.000  0.000  0.000  0.000  0.000  0.000  0.000  0.000  0.000  0.000  0.000  0.000  0.000  0.000  0.001
   43  0.000  0.000  0.000  0.000  0.000  0.000  0.000  0.000  0.000  0.000  0.000  0.000  0.000  0.000  0.000  0.000  0.001
   44  0.000  0.000  0.000  0.000  0.000  0.000  0.000  0.000  0.000  0.000  0.000  0.000  0.000  0.000  0.000  0.000  0.001
   45  0.001  0.000  0.000  0.000  0.000  0.000  0.000  0.000  0.001  0.000  0.000  0.000  0.000  0.000  0.000  0.000  0.002
   46  0.000  0.000  0.000  0.002  0.001  0.000  0.002  0.000  0.000  0.000  0.000  0.000  0.000  0.001  0.000  0.000  0.007
   47  0.033  0.001  0.000  0.001  0.004  0.000  0.001  0.000  0.000  0.000  0.000  0.000  0.000  0.000  0.000  0.000  0.041
   48  0.007  0.004  0.000  0.000  0.003  0.028  0.017  0.002  0.002  0.000  0.000  0.000  0.000  0.000  0.000  0.000  0.063
tot    0.050  0.119  0.379  0.099  0.010  0.029  0.022  0.004  0.004  0.001  0.001  0.000  0.001  0.002  0.001  0.002  0.725
```

The filled states of r²SCAN, per eV and atom, summed from VASP's projections with a Gaussian of standard deviation 0.15 eV, and the two spectra in barns per eV and atom, are below. Rows with next to no filled states are left out.

| Binding energy (eV) | O s | O p | Al s | Al p | Al d | Al f | Sc p | Sc d | Y p | Y d | Hg s | Hg d | At 1.5 keV | At 6 keV |
| --- | --- | --- | --- | --- | --- | --- | --- | --- | --- | --- | --- | --- | --- | --- |
| -0.4 | 0.000 | 0.001 | 0.000 | 0.000 | 0.000 | 0.000 | 0.000 | 0.000 | 0.000 | 0.000 | 0.000 | 0.000 | 4.06 | 0.193 |
| -0.2 | 0.000 | 0.011 | 0.000 | 0.000 | 0.000 | 0.000 | 0.000 | 0.000 | 0.000 | 0.000 | 0.002 | 0.001 | 12.8 | 0.604 |
| 0.0 | 0.001 | 0.048 | 0.000 | 0.001 | 0.001 | 0.000 | 0.000 | 0.000 | 0.000 | 0.000 | 0.010 | 0.005 | 23.4 | 1.08 |
| 0.2 | 0.001 | 0.059 | 0.000 | 0.001 | 0.001 | 0.001 | 0.000 | 0.000 | 0.000 | 0.001 | 0.009 | 0.004 | 27.4 | 1.22 |
| 0.4 | 0.001 | 0.075 | 0.000 | 0.001 | 0.002 | 0.001 | 0.000 | 0.000 | 0.000 | 0.001 | 0.006 | 0.002 | 26.7 | 1.07 |
| 0.6 | 0.001 | 0.094 | 0.000 | 0.001 | 0.002 | 0.001 | 0.000 | 0.000 | 0.000 | 0.001 | 0.004 | 0.003 | 30.2 | 1.01 |
| 0.8 | 0.001 | 0.180 | 0.001 | 0.003 | 0.005 | 0.003 | 0.000 | 0.000 | 0.000 | 0.001 | 0.003 | 0.005 | 39.5 | 1.1 |
| 1.0 | 0.001 | 0.305 | 0.001 | 0.006 | 0.009 | 0.006 | 0.000 | 0.001 | 0.001 | 0.001 | 0.002 | 0.006 | 51.1 | 1.24 |
| 1.2 | 0.001 | 0.373 | 0.001 | 0.009 | 0.013 | 0.007 | 0.000 | 0.001 | 0.001 | 0.002 | 0.003 | 0.007 | 62.3 | 1.43 |
| 1.4 | 0.001 | 0.426 | 0.002 | 0.012 | 0.018 | 0.008 | 0.001 | 0.001 | 0.001 | 0.002 | 0.003 | 0.008 | 71.8 | 1.62 |
| 1.6 | 0.002 | 0.465 | 0.002 | 0.014 | 0.024 | 0.008 | 0.001 | 0.002 | 0.001 | 0.002 | 0.003 | 0.009 | 79.1 | 1.73 |
| 1.8 | 0.002 | 0.523 | 0.003 | 0.017 | 0.032 | 0.008 | 0.001 | 0.002 | 0.001 | 0.002 | 0.003 | 0.008 | 85.4 | 1.8 |
| 2.0 | 0.002 | 0.574 | 0.004 | 0.021 | 0.038 | 0.008 | 0.002 | 0.003 | 0.001 | 0.003 | 0.003 | 0.009 | 90.7 | 1.85 |
| 2.2 | 0.002 | 0.574 | 0.004 | 0.025 | 0.038 | 0.008 | 0.002 | 0.005 | 0.001 | 0.004 | 0.003 | 0.009 | 92.6 | 1.87 |
| 2.4 | 0.002 | 0.525 | 0.004 | 0.027 | 0.034 | 0.007 | 0.002 | 0.007 | 0.001 | 0.004 | 0.003 | 0.008 | 90.6 | 1.85 |
| 2.6 | 0.003 | 0.468 | 0.005 | 0.029 | 0.029 | 0.006 | 0.002 | 0.008 | 0.001 | 0.004 | 0.003 | 0.008 | 88.3 | 1.88 |
| 2.8 | 0.003 | 0.415 | 0.005 | 0.030 | 0.025 | 0.006 | 0.002 | 0.007 | 0.001 | 0.004 | 0.003 | 0.010 | 88.3 | 2 |
| 3.0 | 0.003 | 0.390 | 0.006 | 0.034 | 0.022 | 0.005 | 0.002 | 0.007 | 0.001 | 0.004 | 0.003 | 0.011 | 88.8 | 2.09 |
| 3.2 | 0.003 | 0.363 | 0.006 | 0.037 | 0.020 | 0.005 | 0.002 | 0.007 | 0.001 | 0.003 | 0.003 | 0.011 | 88.3 | 2.12 |
| 3.4 | 0.004 | 0.340 | 0.007 | 0.039 | 0.019 | 0.005 | 0.001 | 0.006 | 0.001 | 0.003 | 0.003 | 0.010 | 90 | 2.22 |
| 3.6 | 0.004 | 0.341 | 0.008 | 0.044 | 0.019 | 0.005 | 0.001 | 0.006 | 0.001 | 0.002 | 0.003 | 0.012 | 98.2 | 2.54 |
| 3.8 | 0.005 | 0.342 | 0.010 | 0.047 | 0.019 | 0.005 | 0.001 | 0.005 | 0.001 | 0.002 | 0.004 | 0.018 | 113 | 3.11 |
| 4.0 | 0.005 | 0.307 | 0.011 | 0.043 | 0.017 | 0.004 | 0.001 | 0.004 | 0.001 | 0.002 | 0.005 | 0.023 | 131 | 3.91 |
| 4.2 | 0.005 | 0.276 | 0.012 | 0.040 | 0.015 | 0.003 | 0.001 | 0.004 | 0.000 | 0.001 | 0.006 | 0.031 | 157 | 4.99 |
| 4.4 | 0.005 | 0.257 | 0.013 | 0.039 | 0.013 | 0.003 | 0.001 | 0.003 | 0.000 | 0.001 | 0.006 | 0.043 | 198 | 6.62 |
| 4.6 | 0.005 | 0.225 | 0.014 | 0.036 | 0.012 | 0.002 | 0.001 | 0.002 | 0.000 | 0.001 | 0.005 | 0.058 | 282 | 9.83 |
| 4.8 | 0.005 | 0.187 | 0.014 | 0.029 | 0.009 | 0.002 | 0.001 | 0.002 | 0.000 | 0.001 | 0.004 | 0.105 | 449 | 16.2 |
| 5.0 | 0.006 | 0.179 | 0.016 | 0.027 | 0.009 | 0.001 | 0.000 | 0.001 | 0.000 | 0.001 | 0.003 | 0.221 | 671 | 24.6 |
| 5.2 | 0.007 | 0.187 | 0.017 | 0.028 | 0.009 | 0.001 | 0.000 | 0.001 | 0.000 | 0.001 | 0.002 | 0.294 | 797 | 29.2 |
| 5.4 | 0.007 | 0.185 | 0.019 | 0.029 | 0.009 | 0.001 | 0.001 | 0.001 | 0.000 | 0.001 | 0.001 | 0.240 | 725 | 26.4 |
| 5.6 | 0.007 | 0.194 | 0.022 | 0.032 | 0.009 | 0.001 | 0.001 | 0.002 | 0.000 | 0.001 | 0.001 | 0.139 | 543 | 19.5 |
| 5.8 | 0.008 | 0.210 | 0.027 | 0.036 | 0.010 | 0.001 | 0.001 | 0.002 | 0.000 | 0.001 | 0.001 | 0.083 | 414 | 14.6 |
| 6.0 | 0.009 | 0.208 | 0.035 | 0.033 | 0.009 | 0.001 | 0.001 | 0.002 | 0.000 | 0.001 | 0.000 | 0.108 | 384 | 13.4 |
| 6.2 | 0.009 | 0.205 | 0.046 | 0.027 | 0.009 | 0.002 | 0.001 | 0.002 | 0.000 | 0.001 | 0.000 | 0.119 | 356 | 12.3 |
| 6.4 | 0.007 | 0.189 | 0.051 | 0.022 | 0.008 | 0.002 | 0.001 | 0.002 | 0.000 | 0.001 | 0.000 | 0.058 | 273 | 9.19 |
| 6.6 | 0.006 | 0.182 | 0.056 | 0.019 | 0.007 | 0.002 | 0.001 | 0.001 | 0.000 | 0.000 | 0.001 | 0.023 | 203 | 6.66 |
| 6.8 | 0.005 | 0.169 | 0.055 | 0.017 | 0.007 | 0.001 | 0.000 | 0.001 | 0.000 | 0.000 | 0.002 | 0.039 | 197 | 6.58 |
| 7.0 | 0.004 | 0.132 | 0.046 | 0.012 | 0.005 | 0.001 | 0.000 | 0.001 | 0.000 | 0.000 | 0.004 | 0.067 | 197 | 6.84 |
| 7.2 | 0.002 | 0.073 | 0.027 | 0.006 | 0.003 | 0.001 | 0.000 | 0.000 | 0.000 | 0.000 | 0.003 | 0.040 | 144 | 5.06 |
| 7.4 | 0.000 | 0.017 | 0.007 | 0.001 | 0.001 | 0.000 | 0.000 | 0.000 | 0.000 | 0.000 | 0.000 | 0.007 | 65.6 | 2.32 |
| 7.6 | 0.000 | 0.001 | 0.000 | 0.000 | 0.000 | 0.000 | 0.000 | 0.000 | 0.000 | 0.000 | 0.000 | 0.000 | 18 | 0.632 |
| 16.8 | 0.013 | 0.000 | 0.000 | 0.000 | 0.000 | 0.000 | 0.000 | 0.000 | 0.001 | 0.000 | 0.000 | 0.000 | 32.3 | 0.722 |
| 17.0 | 0.066 | 0.000 | 0.000 | 0.001 | 0.001 | 0.000 | 0.000 | 0.000 | 0.004 | 0.000 | 0.001 | 0.001 | 58.5 | 1.31 |
| 17.2 | 0.057 | 0.000 | 0.000 | 0.001 | 0.001 | 0.000 | 0.000 | 0.000 | 0.003 | 0.000 | 0.001 | 0.001 | 69.2 | 1.52 |
| 17.4 | 0.024 | 0.000 | 0.000 | 0.001 | 0.001 | 0.000 | 0.000 | 0.000 | 0.002 | 0.000 | 0.000 | 0.000 | 92.8 | 1.96 |
| 17.6 | 0.118 | 0.001 | 0.001 | 0.005 | 0.004 | 0.001 | 0.002 | 0.001 | 0.007 | 0.000 | 0.000 | 0.000 | 177 | 3.61 |
| 17.8 | 0.275 | 0.001 | 0.003 | 0.011 | 0.009 | 0.002 | 0.003 | 0.001 | 0.009 | 0.001 | 0.000 | 0.000 | 301 | 6.04 |
| 18.0 | 0.378 | 0.001 | 0.004 | 0.014 | 0.013 | 0.002 | 0.002 | 0.001 | 0.005 | 0.001 | 0.000 | 0.000 | 404 | 8.04 |
| 18.2 | 0.420 | 0.001 | 0.005 | 0.017 | 0.016 | 0.003 | 0.001 | 0.001 | 0.004 | 0.000 | 0.000 | 0.000 | 464 | 9.19 |
| 18.4 | 0.446 | 0.001 | 0.006 | 0.021 | 0.015 | 0.003 | 0.001 | 0.001 | 0.004 | 0.000 | 0.000 | 0.000 | 486 | 9.62 |
| 18.6 | 0.431 | 0.001 | 0.008 | 0.024 | 0.012 | 0.003 | 0.001 | 0.001 | 0.004 | 0.000 | 0.000 | 0.000 | 471 | 9.32 |
| 18.8 | 0.371 | 0.001 | 0.009 | 0.023 | 0.008 | 0.003 | 0.001 | 0.001 | 0.003 | 0.000 | 0.000 | 0.000 | 423 | 8.39 |
| 19.0 | 0.312 | 0.001 | 0.011 | 0.020 | 0.006 | 0.003 | 0.001 | 0.000 | 0.003 | 0.000 | 0.000 | 0.000 | 362 | 7.19 |
| 19.2 | 0.257 | 0.001 | 0.011 | 0.016 | 0.005 | 0.002 | 0.000 | 0.000 | 0.002 | 0.000 | 0.000 | 0.000 | 301 | 5.99 |
| 19.4 | 0.203 | 0.001 | 0.011 | 0.012 | 0.004 | 0.002 | 0.000 | 0.000 | 0.002 | 0.000 | 0.000 | 0.000 | 249 | 4.97 |
| 19.6 | 0.173 | 0.001 | 0.012 | 0.009 | 0.003 | 0.001 | 0.000 | 0.000 | 0.002 | 0.000 | 0.000 | 0.000 | 210 | 4.23 |
| 19.8 | 0.147 | 0.001 | 0.013 | 0.007 | 0.002 | 0.001 | 0.000 | 0.000 | 0.003 | 0.000 | 0.000 | 0.000 | 184 | 3.72 |
| 20.0 | 0.144 | 0.001 | 0.014 | 0.006 | 0.001 | 0.001 | 0.000 | 0.000 | 0.003 | 0.000 | 0.000 | 0.000 | 156 | 3.17 |
| 20.2 | 0.090 | 0.001 | 0.010 | 0.003 | 0.001 | 0.001 | 0.000 | 0.000 | 0.002 | 0.000 | 0.000 | 0.000 | 118 | 2.42 |
| 20.4 | 0.056 | 0.000 | 0.007 | 0.002 | 0.000 | 0.000 | 0.000 | 0.000 | 0.001 | 0.000 | 0.000 | 0.000 | 85 | 1.75 |
| 20.6 | 0.057 | 0.000 | 0.009 | 0.001 | 0.000 | 0.000 | 0.000 | 0.000 | 0.001 | 0.000 | 0.000 | 0.000 | 63.7 | 1.32 |
| 20.8 | 0.036 | 0.000 | 0.006 | 0.001 | 0.000 | 0.000 | 0.000 | 0.000 | 0.001 | 0.000 | 0.000 | 0.000 | 42.5 | 0.891 |
| 21.0 | 0.007 | 0.000 | 0.001 | 0.000 | 0.000 | 0.000 | 0.000 | 0.000 | 0.000 | 0.000 | 0.000 | 0.000 | 25.9 | 0.612 |
| 21.2 | 0.000 | 0.000 | 0.000 | 0.000 | 0.000 | 0.000 | 0.000 | 0.000 | 0.001 | 0.000 | 0.000 | 0.000 | 45.4 | 1.37 |
| 21.4 | 0.002 | 0.000 | 0.000 | 0.000 | 0.000 | 0.000 | 0.000 | 0.000 | 0.033 | 0.000 | 0.000 | 0.000 | 134 | 4.21 |
| 21.6 | 0.009 | 0.000 | 0.000 | 0.000 | 0.000 | 0.000 | 0.000 | 0.000 | 0.160 | 0.000 | 0.000 | 0.000 | 256 | 8.05 |
| 21.8 | 0.013 | 0.001 | 0.000 | 0.000 | 0.000 | 0.000 | 0.000 | 0.000 | 0.184 | 0.000 | 0.000 | 0.000 | 300 | 9.42 |
| 22.0 | 0.013 | 0.000 | 0.001 | 0.000 | 0.000 | 0.000 | 0.000 | 0.000 | 0.114 | 0.000 | 0.000 | 0.000 | 228 | 7.11 |
| 22.2 | 0.004 | 0.000 | 0.000 | 0.000 | 0.000 | 0.000 | 0.000 | 0.000 | 0.034 | 0.000 | 0.000 | 0.000 | 114 | 3.56 |
| 22.4 | 0.000 | 0.000 | 0.000 | 0.000 | 0.000 | 0.000 | 0.000 | 0.000 | 0.002 | 0.000 | 0.000 | 0.000 | 36.4 | 1.13 |
| 27.4 | 0.000 | 0.000 | 0.000 | 0.000 | 0.000 | 0.000 | 0.001 | 0.000 | 0.000 | 0.000 | 0.000 | 0.000 | 30.5 | 0.405 |
| 27.6 | 0.000 | 0.000 | 0.000 | 0.000 | 0.000 | 0.000 | 0.030 | 0.000 | 0.000 | 0.000 | 0.000 | 0.000 | 112 | 1.49 |
| 27.8 | 0.002 | 0.001 | 0.000 | 0.000 | 0.000 | 0.000 | 0.201 | 0.000 | 0.000 | 0.000 | 0.000 | 0.000 | 229 | 3.04 |
| 28.0 | 0.003 | 0.001 | 0.000 | 0.000 | 0.000 | 0.000 | 0.279 | 0.000 | 0.000 | 0.000 | 0.000 | 0.000 | 258 | 3.43 |
| 28.2 | 0.001 | 0.000 | 0.000 | 0.000 | 0.000 | 0.000 | 0.077 | 0.000 | 0.000 | 0.000 | 0.000 | 0.000 | 161 | 2.13 |
| 28.4 | 0.000 | 0.000 | 0.000 | 0.000 | 0.000 | 0.000 | 0.004 | 0.000 | 0.000 | 0.000 | 0.000 | 0.000 | 54.9 | 0.728 |

The peaks at 1.5 keV are below. A peak's place in LAK is the energy that has the same share of the electrons above it.

| Phase | Binding energy (eV) | In LAK (eV) | Height (b/eV per atom) | Made of |
| --- | --- | --- | --- | --- |
| F2-1 | 5.2 ± <0.1 | 5.2 | 797 | Hg d 94% |
| F2-1 | 18.4 ± 0.6 | 19.0 | 486 | O s 96% |
| F2-1 | 21.8 ± 0.2 | 22.0 | 300 | Y p 96% |
| F2-1 | 27.9 ± 0.4 | 28.3 | 262 | Sc p 99% |

### Al2O3, a competing phase

In r²SCAN, on a 8×7×6 mesh, the highest filled level is at 6.6347 eV. The settings and the last cycles are below, and then, as a sample of VASP's projections, those of the highest filled band at the first k-point. The atoms are 6 O, 4 Al, in that order.

```
ENCUT = 500
ISMEAR = 0
SIGMA = 0.03
METAGGA = R2SCAN
LORBIT = 1
RWIGS = 0.85 1.21

       N       E                     dE             d eps       ncg     rms          rms(c)
DAV:   5    -0.963256127573E+02    0.21317E-03   -0.32300E-03 18352   0.421E-01    0.257E-02
DAV:   6    -0.963256122540E+02    0.50328E-06   -0.62762E-05 13768   0.714E-02
   1 F= -.96325612E+02 E0= -.96325612E+02  d E =-.556199E-20

band    24 # energy    6.63474338 # occ.  2.00000000
ion      s     py     pz     px    dxy    dyz    dz2    dxz  x2-y2    tot
    1  0.000  0.000  0.124  0.000  0.000  0.000  0.000  0.000  0.000  0.124
    2  0.000  0.000  0.124  0.000  0.000  0.000  0.000  0.000  0.000  0.124
    3  0.000  0.000  0.124  0.000  0.000  0.000  0.000  0.000  0.000  0.124
    4  0.000  0.000  0.124  0.000  0.000  0.000  0.000  0.000  0.000  0.124
    5  0.000  0.000  0.124  0.000  0.000  0.000  0.000  0.000  0.000  0.124
    6  0.000  0.000  0.124  0.000  0.000  0.000  0.000  0.000  0.000  0.124
    7  0.003  0.000  0.007  0.000  0.000  0.000  0.002  0.000  0.000  0.012
    8  0.003  0.000  0.007  0.000  0.000  0.000  0.002  0.000  0.000  0.012
    9  0.003  0.000  0.007  0.000  0.000  0.000  0.002  0.000  0.000  0.012
   10  0.003  0.000  0.007  0.000  0.000  0.000  0.002  0.000  0.000  0.012
tot    0.012  0.001  0.770  0.001  0.000  0.000  0.009  0.000  0.000  0.793
```

In LAK, on a 8×7×6 mesh, the highest filled level is at 6.7391 eV. The settings and the last cycles are below, and then, as a sample of VASP's projections, those of the highest filled band at the first k-point. The atoms are 6 O, 4 Al, in that order.

```
ENCUT = 500
ISMEAR = 0
SIGMA = 0.03
METAGGA = LAK
LORBIT = 1
RWIGS = 0.85 1.21

       N       E                     dE             d eps       ncg     rms          rms(c)
DAV:   7    -0.727566444733E+02   -0.32435E-04   -0.38351E-05 12944   0.739E-02    0.791E-03
DAV:   8    -0.727566488248E+02   -0.43516E-05   -0.10749E-05 10200   0.251E-02
   1 F= -.72756649E+02 E0= -.72756649E+02  d E =-.269259E-13

band    24 # energy    6.73913830 # occ.  2.00000000
ion      s     py     pz     px    dxy    dyz    dz2    dxz  x2-y2    tot
    1  0.000  0.000  0.123  0.000  0.000  0.000  0.000  0.000  0.000  0.123
    2  0.000  0.000  0.123  0.000  0.000  0.000  0.000  0.000  0.000  0.123
    3  0.000  0.000  0.123  0.000  0.000  0.000  0.000  0.000  0.000  0.123
    4  0.000  0.000  0.124  0.000  0.000  0.000  0.000  0.000  0.000  0.124
    5  0.000  0.000  0.124  0.000  0.000  0.000  0.000  0.000  0.000  0.124
    6  0.000  0.000  0.123  0.000  0.000  0.000  0.000  0.000  0.000  0.123
    7  0.003  0.000  0.007  0.000  0.000  0.000  0.002  0.000  0.000  0.012
    8  0.003  0.000  0.007  0.000  0.000  0.000  0.002  0.000  0.000  0.012
    9  0.003  0.000  0.007  0.000  0.000  0.000  0.002  0.000  0.000  0.012
   10  0.003  0.000  0.007  0.000  0.000  0.000  0.002  0.000  0.000  0.012
tot    0.013  0.001  0.766  0.001  0.000  0.000  0.009  0.000  0.000  0.790
```

The filled states of r²SCAN, per eV and atom, summed from VASP's projections with a Gaussian of standard deviation 0.15 eV, and the two spectra in barns per eV and atom, are below. Rows with next to no filled states are left out.

| Binding energy (eV) | O s | O p | Al s | Al p | Al d | At 1.5 keV | At 6 keV |
| --- | --- | --- | --- | --- | --- | --- | --- |
| -0.2 | 0.000 | 0.016 | 0.000 | 0.000 | 0.000 | 6.09 | 0.0384 |
| 0.0 | 0.000 | 0.134 | 0.001 | 0.004 | 0.005 | 17.9 | 0.114 |
| 0.2 | 0.000 | 0.409 | 0.003 | 0.014 | 0.015 | 34.6 | 0.223 |
| 0.4 | 0.001 | 0.580 | 0.004 | 0.020 | 0.024 | 47.9 | 0.309 |
| 0.6 | 0.001 | 0.589 | 0.003 | 0.021 | 0.028 | 52.9 | 0.34 |
| 0.8 | 0.002 | 0.565 | 0.002 | 0.020 | 0.032 | 52.7 | 0.338 |
| 1.0 | 0.002 | 0.512 | 0.003 | 0.018 | 0.035 | 52.7 | 0.344 |
| 1.2 | 0.002 | 0.568 | 0.004 | 0.025 | 0.046 | 56.1 | 0.377 |
| 1.4 | 0.002 | 0.660 | 0.005 | 0.036 | 0.055 | 59.4 | 0.417 |
| 1.6 | 0.003 | 0.559 | 0.005 | 0.038 | 0.043 | 58.2 | 0.437 |
| 1.8 | 0.003 | 0.468 | 0.007 | 0.037 | 0.035 | 54.7 | 0.453 |
| 2.0 | 0.003 | 0.422 | 0.009 | 0.039 | 0.030 | 53.5 | 0.492 |
| 2.2 | 0.004 | 0.428 | 0.012 | 0.048 | 0.025 | 54.1 | 0.542 |
| 2.4 | 0.004 | 0.406 | 0.014 | 0.050 | 0.021 | 52.4 | 0.564 |
| 2.6 | 0.004 | 0.312 | 0.014 | 0.039 | 0.016 | 47.1 | 0.541 |
| 2.8 | 0.004 | 0.250 | 0.013 | 0.032 | 0.013 | 41 | 0.496 |
| 3.0 | 0.004 | 0.215 | 0.011 | 0.028 | 0.012 | 37 | 0.463 |
| 3.2 | 0.006 | 0.208 | 0.011 | 0.028 | 0.012 | 35.4 | 0.452 |
| 3.4 | 0.006 | 0.199 | 0.010 | 0.029 | 0.012 | 34.8 | 0.446 |
| 3.6 | 0.006 | 0.183 | 0.008 | 0.028 | 0.011 | 35.5 | 0.455 |
| 3.8 | 0.007 | 0.204 | 0.010 | 0.032 | 0.012 | 39.3 | 0.507 |
| 4.0 | 0.008 | 0.259 | 0.014 | 0.043 | 0.016 | 44.1 | 0.57 |
| 4.2 | 0.008 | 0.279 | 0.015 | 0.049 | 0.017 | 44.2 | 0.565 |
| 4.4 | 0.005 | 0.207 | 0.010 | 0.038 | 0.012 | 38.7 | 0.489 |
| 4.6 | 0.004 | 0.167 | 0.008 | 0.034 | 0.010 | 35.2 | 0.459 |
| 4.8 | 0.005 | 0.175 | 0.013 | 0.038 | 0.009 | 39 | 0.559 |
| 5.0 | 0.008 | 0.215 | 0.023 | 0.044 | 0.012 | 46.6 | 0.738 |
| 5.2 | 0.009 | 0.210 | 0.030 | 0.039 | 0.012 | 52 | 0.901 |
| 5.4 | 0.008 | 0.162 | 0.035 | 0.024 | 0.009 | 56.3 | 1.06 |
| 5.6 | 0.008 | 0.186 | 0.048 | 0.026 | 0.010 | 64.8 | 1.3 |
| 5.8 | 0.008 | 0.230 | 0.065 | 0.031 | 0.012 | 75.3 | 1.56 |
| 6.0 | 0.008 | 0.237 | 0.074 | 0.030 | 0.011 | 80 | 1.69 |
| 6.2 | 0.006 | 0.220 | 0.074 | 0.027 | 0.010 | 72.9 | 1.56 |
| 6.4 | 0.003 | 0.143 | 0.051 | 0.016 | 0.006 | 54.6 | 1.19 |
| 6.6 | 0.001 | 0.074 | 0.030 | 0.007 | 0.003 | 33.3 | 0.74 |
| 6.8 | 0.000 | 0.029 | 0.013 | 0.002 | 0.001 | 16.5 | 0.376 |
| 7.0 | 0.000 | 0.007 | 0.003 | 0.000 | 0.000 | 6.37 | 0.148 |
| 7.2 | 0.000 | 0.001 | 0.000 | 0.000 | 0.000 | 1.79 | 0.0424 |
| 16.8 | 0.001 | 0.000 | 0.000 | 0.000 | 0.000 | 31.3 | 0.611 |
| 17.0 | 0.032 | 0.000 | 0.000 | 0.001 | 0.002 | 135 | 2.65 |
| 17.2 | 0.281 | 0.000 | 0.002 | 0.008 | 0.015 | 351 | 6.85 |
| 17.4 | 0.641 | 0.000 | 0.006 | 0.021 | 0.030 | 580 | 11.3 |
| 17.6 | 0.687 | 0.001 | 0.008 | 0.030 | 0.026 | 680 | 13.3 |
| 17.8 | 0.588 | 0.001 | 0.008 | 0.035 | 0.015 | 632 | 12.3 |
| 18.0 | 0.463 | 0.001 | 0.008 | 0.032 | 0.008 | 510 | 9.96 |
| 18.2 | 0.311 | 0.001 | 0.009 | 0.022 | 0.004 | 376 | 7.35 |
| 18.4 | 0.207 | 0.001 | 0.008 | 0.014 | 0.003 | 272 | 5.35 |
| 18.6 | 0.171 | 0.001 | 0.010 | 0.011 | 0.002 | 221 | 4.35 |
| 18.8 | 0.177 | 0.001 | 0.013 | 0.010 | 0.002 | 205 | 4.07 |
| 19.0 | 0.177 | 0.001 | 0.016 | 0.009 | 0.002 | 195 | 3.88 |
| 19.2 | 0.149 | 0.001 | 0.016 | 0.006 | 0.001 | 172 | 3.44 |
| 19.4 | 0.115 | 0.001 | 0.014 | 0.004 | 0.001 | 141 | 2.83 |
| 19.6 | 0.090 | 0.000 | 0.012 | 0.003 | 0.000 | 110 | 2.22 |
| 19.8 | 0.067 | 0.000 | 0.010 | 0.002 | 0.000 | 82.1 | 1.67 |
| 20.0 | 0.046 | 0.000 | 0.008 | 0.001 | 0.000 | 55 | 1.12 |
| 20.2 | 0.020 | 0.000 | 0.004 | 0.000 | 0.000 | 29.7 | 0.606 |
| 20.4 | 0.004 | 0.000 | 0.001 | 0.000 | 0.000 | 11.6 | 0.237 |

The peaks at 1.5 keV are below. A peak's place in LAK is the energy that has the same share of the electrons above it.

| Phase | Binding energy (eV) | In LAK (eV) | Height (b/eV per atom) | Made of |
| --- | --- | --- | --- | --- |
| Al2O3 | 1.4 ± <0.1 | 1.4 | 59.4 | O p 81% |
| Al2O3 | 4.1 ± <0.1 | 4.1 | 45.1 | O p 45%, Al s 20%, O s 19%, Al p 16% |
| Al2O3 | 6.0 ± 0.1 | 5.9 | 80 | Al s 61%, O p 23%, O s 10% |
| Al2O3 | 17.6 ± 0.5 | 18.1 | 680 | O s 99% |

### Y3Al5O12, a competing phase

In r²SCAN, on a 3×3×3 mesh, the highest filled level is at 4.0391 eV. The settings and the last cycles are below, and then, as a sample of VASP's projections, those of the highest filled band at the first k-point. The atoms are 48 O, 20 Al, 12 Y, in that order.

```
ENCUT = 500
ISMEAR = 0
SIGMA = 0.03
METAGGA = R2SCAN
LORBIT = 1
RWIGS = 0.85 1.21 1.45

       N       E                     dE             d eps       ncg     rms          rms(c)
DAV:   8    -0.954533837897E+03   -0.10137E-03   -0.16249E-05  1728   0.186E-02    0.276E-02
DAV:   9    -0.954533817989E+03    0.19907E-04   -0.80899E-06  1680   0.121E-02
   1 F= -.95453382E+03 E0= -.95453382E+03  d E =-.262668E-43

band   240 # energy    4.03913721 # occ.  2.00000000
ion      s     py     pz     px    dxy    dyz    dz2    dxz  x2-y2  fy3x2   fxyz   fyz2    fz3   fxz2   fzx2    fx3    tot
    1  0.000  0.004  0.015  0.016  0.000  0.000  0.000  0.000  0.000  0.000  0.000  0.000  0.000  0.000  0.000  0.000  0.035
    2  0.000  0.016  0.004  0.015  0.000  0.000  0.000  0.000  0.000  0.000  0.000  0.000  0.000  0.000  0.000  0.000  0.035
    3  0.000  0.001  0.001  0.000  0.000  0.000  0.000  0.000  0.000  0.000  0.000  0.000  0.000  0.000  0.000  0.000  0.003
    4  0.000  0.008  0.001  0.000  0.000  0.000  0.000  0.000  0.000  0.000  0.000  0.000  0.000  0.000  0.000  0.000  0.009
    5  0.000  0.001  0.008  0.000  0.000  0.000  0.000  0.000  0.000  0.000  0.000  0.000  0.000  0.000  0.000  0.000  0.009
    6  0.000  0.007  0.002  0.003  0.000  0.000  0.000  0.000  0.000  0.000  0.000  0.000  0.000  0.000  0.000  0.000  0.012
    7  0.000  0.003  0.002  0.007  0.000  0.000  0.000  0.000  0.000  0.000  0.000  0.000  0.000  0.000  0.000  0.000  0.012
    8  0.000  0.015  0.016  0.004  0.000  0.000  0.000  0.000  0.000  0.000  0.000  0.000  0.000  0.000  0.000  0.000  0.035
    9  0.000  0.001  0.000  0.001  0.000  0.000  0.000  0.000  0.000  0.000  0.000  0.000  0.000  0.000  0.000  0.000  0.003
   10  0.000  0.007  0.003  0.002  0.000  0.000  0.000  0.000  0.000  0.000  0.000  0.000  0.000  0.000  0.000  0.000  0.012
   11  0.000  0.009  0.000  0.001  0.000  0.000  0.000  0.000  0.000  0.000  0.000  0.000  0.000  0.000  0.000  0.000  0.010
   12  0.000  0.004  0.016  0.015  0.000  0.000  0.000  0.000  0.000  0.000  0.000  0.000  0.000  0.000  0.000  0.000  0.035
   13  0.000  0.016  0.015  0.004  0.000  0.000  0.000  0.000  0.000  0.000  0.000  0.000  0.000  0.000  0.000  0.000  0.035
   14  0.000  0.002  0.007  0.003  0.000  0.000  0.000  0.000  0.000  0.000  0.000  0.000  0.000  0.000  0.000  0.000  0.012
   15  0.000  0.001  0.001  0.000  0.000  0.000  0.000  0.000  0.000  0.000  0.000  0.000  0.000  0.000  0.000  0.000  0.003
   16  0.000  0.000  0.001  0.001  0.000  0.000  0.000  0.000  0.000  0.000  0.000  0.000  0.000  0.000  0.000  0.000  0.003
   17  0.000  0.000  0.001  0.008  0.000  0.000  0.000  0.000  0.000  0.000  0.000  0.000  0.000  0.000  0.000  0.000  0.009
   18  0.000  0.000  0.001  0.001  0.000  0.000  0.000  0.000  0.000  0.000  0.000  0.000  0.000  0.000  0.000  0.000  0.003
   19  0.000  0.002  0.003  0.007  0.000  0.000  0.000  0.000  0.000  0.000  0.000  0.000  0.000  0.000  0.000  0.000  0.012
   20  0.000  0.001  0.000  0.001  0.000  0.000  0.000  0.000  0.000  0.000  0.000  0.000  0.000  0.000  0.000  0.000  0.003
   21  0.000  0.000  0.008  0.001  0.000  0.000  0.000  0.000  0.000  0.000  0.000  0.000  0.000  0.000  0.000  0.000  0.009
   22  0.000  0.001  0.000  0.009  0.000  0.000  0.000  0.000  0.000  0.000  0.000  0.000  0.000  0.000  0.000  0.000  0.010
   23  0.000  0.003  0.007  0.002  0.000  0.000  0.000  0.000  0.000  0.000  0.000  0.000  0.000  0.000  0.000  0.000  0.012
   24  0.000  0.015  0.004  0.016  0.000  0.000  0.000  0.000  0.000  0.000  0.000  0.000  0.000  0.000  0.000  0.000  0.035
   25  0.000  0.004  0.015  0.016  0.000  0.000  0.000  0.000  0.000  0.000  0.000  0.000  0.000  0.000  0.000  0.000  0.035
   26  0.000  0.016  0.004  0.015  0.000  0.000  0.000  0.000  0.000  0.000  0.000  0.000  0.000  0.000  0.000  0.000  0.035
   27  0.000  0.001  0.001  0.000  0.000  0.000  0.000  0.000  0.000  0.000  0.000  0.000  0.000  0.000  0.000  0.000  0.003
   28  0.000  0.008  0.001  0.000  0.000  0.000  0.000  0.000  0.000  0.000  0.000  0.000  0.000  0.000  0.000  0.000  0.009
   29  0.000  0.001  0.008  0.000  0.000  0.000  0.000  0.000  0.000  0.000  0.000  0.000  0.000  0.000  0.000  0.000  0.009
   30  0.000  0.007  0.002  0.003  0.000  0.000  0.000  0.000  0.000  0.000  0.000  0.000  0.000  0.000  0.000  0.000  0.012
   31  0.000  0.003  0.002  0.007  0.000  0.000  0.000  0.000  0.000  0.000  0.000  0.000  0.000  0.000  0.000  0.000  0.012
   32  0.000  0.015  0.016  0.004  0.000  0.000  0.000  0.000  0.000  0.000  0.000  0.000  0.000  0.000  0.000  0.000  0.035
   33  0.000  0.015  0.004  0.016  0.000  0.000  0.000  0.000  0.000  0.000  0.000  0.000  0.000  0.000  0.000  0.000  0.035
   34  0.000  0.003  0.007  0.002  0.000  0.000  0.000  0.000  0.000  0.000  0.000  0.000  0.000  0.000  0.000  0.000  0.012
   35  0.000  0.001  0.000  0.009  0.000  0.000  0.000  0.000  0.000  0.000  0.000  0.000  0.000  0.000  0.000  0.000  0.010
   36  0.000  0.001  0.000  0.001  0.000  0.000  0.000  0.000  0.000  0.000  0.000  0.000  0.000  0.000  0.000  0.000  0.003
   37  0.000  0.000  0.008  0.001  0.000  0.000  0.000  0.000  0.000  0.000  0.000  0.000  0.000  0.000  0.000  0.000  0.009
   38  0.000  0.002  0.003  0.007  0.000  0.000  0.000  0.000  0.000  0.000  0.000  0.000  0.000  0.000  0.000  0.000  0.012
   39  0.000  0.000  0.001  0.001  0.000  0.000  0.000  0.000  0.000  0.000  0.000  0.000  0.000  0.000  0.000  0.000  0.003
   40  0.000  0.000  0.001  0.008  0.000  0.000  0.000  0.000  0.000  0.000  0.000  0.000  0.000  0.000  0.000  0.000  0.009
   41  0.000  0.000  0.001  0.001  0.000  0.000  0.000  0.000  0.000  0.000  0.000  0.000  0.000  0.000  0.000  0.000  0.003
   42  0.000  0.001  0.001  0.000  0.000  0.000  0.000  0.000  0.000  0.000  0.000  0.000  0.000  0.000  0.000  0.000  0.003
   43  0.000  0.002  0.007  0.003  0.000  0.000  0.000  0.000  0.000  0.000  0.000  0.000  0.000  0.000  0.000  0.000  0.012
   44  0.000  0.016  0.015  0.004  0.000  0.000  0.000  0.000  0.000  0.000  0.000  0.000  0.000  0.000  0.000  0.000  0.035
   45  0.000  0.004  0.016  0.015  0.000  0.000  0.000  0.000  0.000  0.000  0.000  0.000  0.000  0.000  0.000  0.000  0.035
   46  0.000  0.009  0.000  0.001  0.000  0.000  0.000  0.000  0.000  0.000  0.000  0.000  0.000  0.000  0.000  0.000  0.010
   47  0.000  0.007  0.003  0.002  0.000  0.000  0.000  0.000  0.000  0.000  0.000  0.000  0.000  0.000  0.000  0.000  0.012
   48  0.000  0.001  0.000  0.001  0.000  0.000  0.000  0.000  0.000  0.000  0.000  0.000  0.000  0.000  0.000  0.000  0.003
   49  0.000  0.000  0.000  0.000  0.001  0.001  0.000  0.000  0.000  0.000  0.000  0.000  0.000  0.000  0.000  0.000  0.002
   50  0.000  0.000  0.000  0.000  0.001  0.001  0.000  0.000  0.000  0.000  0.000  0.000  0.000  0.000  0.000  0.000  0.002
   51  0.000  0.000  0.000  0.000  0.001  0.001  0.000  0.000  0.000  0.000  0.000  0.000  0.000  0.000  0.000  0.000  0.002
   52  0.000  0.000  0.000  0.000  0.000  0.001  0.000  0.001  0.000  0.000  0.000  0.000  0.000  0.000  0.000  0.000  0.002
   53  0.000  0.000  0.000  0.000  0.001  0.000  0.000  0.001  0.000  0.000  0.000  0.000  0.000  0.000  0.000  0.000  0.002
   54  0.000  0.000  0.000  0.000  0.001  0.000  0.000  0.001  0.000  0.000  0.000  0.000  0.000  0.000  0.000  0.000  0.002
   55  0.000  0.000  0.000  0.000  0.000  0.001  0.000  0.001  0.000  0.000  0.000  0.000  0.000  0.000  0.000  0.000  0.002
   56  0.000  0.000  0.000  0.000  0.000  0.001  0.000  0.001  0.000  0.000  0.000  0.000  0.000  0.000  0.000  0.000  0.002
   57  0.000  0.000  0.000  0.000  0.001  0.000  0.000  0.001  0.000  0.000  0.000  0.000  0.000  0.000  0.000  0.000  0.002
   58  0.000  0.000  0.000  0.000  0.001  0.000  0.000  0.001  0.000  0.000  0.000  0.000  0.000  0.000  0.000  0.000  0.002
   59  0.000  0.000  0.000  0.000  0.001  0.001  0.000  0.000  0.000  0.000  0.000  0.000  0.000  0.000  0.000  0.000  0.002
   60  0.000  0.000  0.000  0.000  0.000  0.001  0.000  0.001  0.000  0.000  0.000  0.000  0.000  0.000  0.000  0.000  0.002
   61  0.000  0.000  0.000  0.000  0.000  0.000  0.000  0.000  0.000  0.000  0.000  0.000  0.001  0.000  0.000  0.001  0.002
   62  0.000  0.000  0.000  0.000  0.000  0.000  0.000  0.000  0.000  0.000  0.000  0.000  0.000  0.000  0.000  0.000  0.002
   63  0.000  0.000  0.000  0.000  0.000  0.000  0.000  0.000  0.000  0.000  0.000  0.000  0.000  0.000  0.000  0.000  0.000
   64  0.000  0.000  0.000  0.000  0.000  0.000  0.000  0.000  0.000  0.001  0.000  0.000  0.001  0.000  0.000  0.000  0.002
   65  0.000  0.000  0.000  0.000  0.000  0.000  0.000  0.000  0.000  0.000  0.000  0.000  0.000  0.000  0.000  0.000  0.000
   66  0.000  0.000  0.000  0.000  0.000  0.000  0.000  0.000  0.000  0.000  0.000  0.000  0.001  0.000  0.000  0.000  0.002
   67  0.000  0.000  0.000  0.000  0.000  0.000  0.000  0.000  0.000  0.000  0.000  0.000  0.000  0.000  0.000  0.000  0.002
   68  0.000  0.000  0.000  0.000  0.000  0.000  0.000  0.000  0.000  0.000  0.000  0.000  0.001  0.000  0.000  0.000  0.002
   69  0.000  0.000  0.000  0.000  0.000  0.000  0.000  0.000  0.000  0.000  0.000  0.000  0.000  0.000  0.000  0.000  0.001
   70  0.000  0.000  0.001  0.001  0.001  0.001  0.000  0.000  0.000  0.000  0.000  0.000  0.000  0.000  0.001  0.000  0.005
   71  0.000  0.000  0.000  0.000  0.000  0.000  0.000  0.000  0.000  0.000  0.000  0.000  0.000  0.000  0.000  0.000  0.001
   72  0.000  0.001  0.000  0.001  0.000  0.001  0.000  0.001  0.000  0.000  0.000  0.000  0.000  0.000  0.000  0.000  0.005
   73  0.000  0.000  0.000  0.000  0.000  0.000  0.000  0.000  0.000  0.000  0.000  0.000  0.000  0.000  0.000  0.000  0.001
   74  0.000  0.001  0.001  0.000  0.001  0.000  0.000  0.001  0.000  0.000  0.000  0.000  0.000  0.000  0.001  0.000  0.005
   75  0.000  0.000  0.000  0.000  0.000  0.000  0.000  0.000  0.000  0.000  0.000  0.000  0.000  0.000  0.000  0.000  0.001
   76  0.000  0.000  0.001  0.001  0.001  0.001  0.000  0.000  0.000  0.000  0.000  0.000  0.000  0.000  0.001  0.000  0.005
   77  0.000  0.000  0.000  0.000  0.000  0.000  0.000  0.000  0.000  0.000  0.000  0.000  0.000  0.000  0.000  0.000  0.001
   78  0.000  0.001  0.000  0.001  0.000  0.001  0.000  0.001  0.000  0.000  0.000  0.000  0.000  0.000  0.000  0.000  0.005
   79  0.000  0.000  0.000  0.000  0.000  0.000  0.000  0.000  0.000  0.000  0.000  0.000  0.000  0.000  0.000  0.000  0.001
   80  0.000  0.001  0.001  0.000  0.001  0.000  0.000  0.001  0.000  0.000  0.000  0.000  0.000  0.000  0.001  0.000  0.005
tot    0.001  0.245  0.242  0.245  0.008  0.008  0.000  0.008  0.000  0.003  0.001  0.003  0.003  0.003  0.003  0.003  0.778
```

In LAK, on a 3×3×3 mesh, the highest filled level is at 4.1978 eV. The settings and the last cycles are below, and then, as a sample of VASP's projections, those of the highest filled band at the first k-point. The atoms are 48 O, 20 Al, 12 Y, in that order.

```
ENCUT = 500
ISMEAR = 0
SIGMA = 0.03
METAGGA = LAK
LORBIT = 1
RWIGS = 0.85 1.21 1.45

       N       E                     dE             d eps       ncg     rms          rms(c)
DAV:   8    -0.374577357453E+03    0.30117E-03   -0.10413E-04  1824   0.465E-02    0.246E-02
DAV:   9    -0.374577321044E+03    0.36409E-04   -0.58076E-05  1728   0.281E-02
   1 F= -.37457732E+03 E0= -.37457732E+03  d E =-.117445E-37

band   240 # energy    4.19775626 # occ.  2.00000000
ion      s     py     pz     px    dxy    dyz    dz2    dxz  x2-y2  fy3x2   fxyz   fyz2    fz3   fxz2   fzx2    fx3    tot
    1  0.000  0.007  0.000  0.002  0.000  0.000  0.000  0.000  0.000  0.000  0.000  0.000  0.000  0.000  0.000  0.000  0.009
    2  0.000  0.000  0.002  0.000  0.000  0.000  0.000  0.000  0.000  0.000  0.000  0.000  0.000  0.000  0.000  0.000  0.002
    3  0.000  0.009  0.008  0.009  0.000  0.000  0.000  0.000  0.000  0.000  0.000  0.000  0.000  0.000  0.000  0.000  0.025
    4  0.000  0.002  0.010  0.010  0.000  0.000  0.000  0.000  0.000  0.000  0.000  0.000  0.000  0.000  0.000  0.000  0.022
    5  0.000  0.012  0.000  0.016  0.000  0.000  0.000  0.000  0.000  0.000  0.000  0.000  0.000  0.000  0.000  0.000  0.029
    6  0.000  0.000  0.002  0.000  0.000  0.000  0.000  0.000  0.000  0.000  0.000  0.000  0.000  0.000  0.000  0.000  0.002
    7  0.000  0.000  0.002  0.000  0.000  0.000  0.000  0.000  0.000  0.000  0.000  0.000  0.000  0.000  0.000  0.000  0.002
    8  0.000  0.000  0.001  0.001  0.000  0.000  0.000  0.000  0.000  0.000  0.000  0.000  0.000  0.000  0.000  0.000  0.002
    9  0.000  0.012  0.000  0.016  0.000  0.000  0.000  0.000  0.000  0.000  0.000  0.000  0.000  0.000  0.000  0.000  0.029
   10  0.000  0.010  0.010  0.002  0.000  0.000  0.000  0.000  0.000  0.000  0.000  0.000  0.000  0.000  0.000  0.000  0.022
   11  0.000  0.001  0.001  0.000  0.000  0.000  0.000  0.000  0.000  0.000  0.000  0.000  0.000  0.000  0.000  0.000  0.002
   12  0.000  0.001  0.001  0.000  0.000  0.000  0.000  0.000  0.000  0.000  0.000  0.000  0.000  0.000  0.000  0.000  0.002
   13  0.000  0.002  0.000  0.007  0.000  0.000  0.000  0.000  0.000  0.000  0.000  0.000  0.000  0.000  0.000  0.000  0.009
   14  0.000  0.009  0.008  0.009  0.000  0.000  0.000  0.000  0.000  0.000  0.000  0.000  0.000  0.000  0.000  0.000  0.025
   15  0.000  0.002  0.000  0.007  0.000  0.000  0.000  0.000  0.000  0.000  0.000  0.000  0.000  0.000  0.000  0.000  0.009
   16  0.000  0.009  0.008  0.009  0.000  0.000  0.000  0.000  0.000  0.000  0.000  0.000  0.000  0.000  0.000  0.000  0.025
   17  0.000  0.010  0.010  0.002  0.000  0.000  0.000  0.000  0.000  0.000  0.000  0.000  0.000  0.000  0.000  0.000  0.022
   18  0.000  0.007  0.000  0.002  0.000  0.000  0.000  0.000  0.000  0.000  0.000  0.000  0.000  0.000  0.000  0.000  0.009
   19  0.000  0.002  0.010  0.010  0.000  0.000  0.000  0.000  0.000  0.000  0.000  0.000  0.000  0.000  0.000  0.000  0.022
   20  0.000  0.012  0.000  0.016  0.000  0.000  0.000  0.000  0.000  0.000  0.000  0.000  0.000  0.000  0.000  0.000  0.029
   21  0.000  0.016  0.000  0.012  0.000  0.000  0.000  0.000  0.000  0.000  0.000  0.000  0.000  0.000  0.000  0.000  0.029
   22  0.000  0.000  0.001  0.001  0.000  0.000  0.000  0.000  0.000  0.000  0.000  0.000  0.000  0.000  0.000  0.000  0.002
   23  0.000  0.009  0.008  0.009  0.000  0.000  0.000  0.000  0.000  0.000  0.000  0.000  0.000  0.000  0.000  0.000  0.025
   24  0.000  0.000  0.002  0.000  0.000  0.000  0.000  0.000  0.000  0.000  0.000  0.000  0.000  0.000  0.000  0.000  0.002
   25  0.000  0.007  0.000  0.002  0.000  0.000  0.000  0.000  0.000  0.000  0.000  0.000  0.000  0.000  0.000  0.000  0.009
   26  0.000  0.000  0.002  0.000  0.000  0.000  0.000  0.000  0.000  0.000  0.000  0.000  0.000  0.000  0.000  0.000  0.002
   27  0.000  0.009  0.008  0.009  0.000  0.000  0.000  0.000  0.000  0.000  0.000  0.000  0.000  0.000  0.000  0.000  0.025
   28  0.000  0.002  0.010  0.010  0.000  0.000  0.000  0.000  0.000  0.000  0.000  0.000  0.000  0.000  0.000  0.000  0.022
   29  0.000  0.012  0.000  0.016  0.000  0.000  0.000  0.000  0.000  0.000  0.000  0.000  0.000  0.000  0.000  0.000  0.029
   30  0.000  0.000  0.002  0.000  0.000  0.000  0.000  0.000  0.000  0.000  0.000  0.000  0.000  0.000  0.000  0.000  0.002
   31  0.000  0.000  0.002  0.000  0.000  0.000  0.000  0.000  0.000  0.000  0.000  0.000  0.000  0.000  0.000  0.000  0.002
   32  0.000  0.000  0.001  0.001  0.000  0.000  0.000  0.000  0.000  0.000  0.000  0.000  0.000  0.000  0.000  0.000  0.002
   33  0.000  0.000  0.002  0.000  0.000  0.000  0.000  0.000  0.000  0.000  0.000  0.000  0.000  0.000  0.000  0.000  0.002
   34  0.000  0.009  0.008  0.009  0.000  0.000  0.000  0.000  0.000  0.000  0.000  0.000  0.000  0.000  0.000  0.000  0.025
   35  0.000  0.000  0.001  0.001  0.000  0.000  0.000  0.000  0.000  0.000  0.000  0.000  0.000  0.000  0.000  0.000  0.002
   36  0.000  0.016  0.000  0.012  0.000  0.000  0.000  0.000  0.000  0.000  0.000  0.000  0.000  0.000  0.000  0.000  0.029
   37  0.000  0.016  0.000  0.012  0.000  0.000  0.000  0.000  0.000  0.000  0.000  0.000  0.000  0.000  0.000  0.000  0.029
   38  0.000  0.002  0.010  0.010  0.000  0.000  0.000  0.000  0.000  0.000  0.000  0.000  0.000  0.000  0.000  0.000  0.022
   39  0.000  0.007  0.000  0.002  0.000  0.000  0.000  0.000  0.000  0.000  0.000  0.000  0.000  0.000  0.000  0.000  0.009
   40  0.000  0.010  0.010  0.002  0.000  0.000  0.000  0.000  0.000  0.000  0.000  0.000  0.000  0.000  0.000  0.000  0.022
   41  0.000  0.009  0.008  0.009  0.000  0.000  0.000  0.000  0.000  0.000  0.000  0.000  0.000  0.000  0.000  0.000  0.025
   42  0.000  0.002  0.000  0.007  0.000  0.000  0.000  0.000  0.000  0.000  0.000  0.000  0.000  0.000  0.000  0.000  0.009
   43  0.000  0.009  0.008  0.009  0.000  0.000  0.000  0.000  0.000  0.000  0.000  0.000  0.000  0.000  0.000  0.000  0.025
   44  0.000  0.002  0.000  0.007  0.000  0.000  0.000  0.000  0.000  0.000  0.000  0.000  0.000  0.000  0.000  0.000  0.009
   45  0.000  0.001  0.001  0.000  0.000  0.000  0.000  0.000  0.000  0.000  0.000  0.000  0.000  0.000  0.000  0.000  0.002
   46  0.000  0.001  0.001  0.000  0.000  0.000  0.000  0.000  0.000  0.000  0.000  0.000  0.000  0.000  0.000  0.000  0.002
   47  0.000  0.010  0.010  0.002  0.000  0.000  0.000  0.000  0.000  0.000  0.000  0.000  0.000  0.000  0.000  0.000  0.022
   48  0.000  0.016  0.000  0.012  0.000  0.000  0.000  0.000  0.000  0.000  0.000  0.000  0.000  0.000  0.000  0.000  0.029
   49  0.000  0.000  0.000  0.000  0.000  0.001  0.000  0.000  0.000  0.000  0.000  0.000  0.000  0.000  0.000  0.000  0.002
   50  0.000  0.000  0.000  0.000  0.000  0.001  0.000  0.000  0.000  0.000  0.000  0.000  0.000  0.000  0.000  0.000  0.002
   51  0.000  0.000  0.000  0.000  0.000  0.000  0.000  0.001  0.000  0.000  0.000  0.000  0.000  0.000  0.000  0.000  0.001
   52  0.000  0.000  0.000  0.000  0.000  0.000  0.000  0.001  0.000  0.000  0.000  0.000  0.000  0.000  0.000  0.000  0.002
   53  0.000  0.000  0.000  0.000  0.000  0.001  0.000  0.000  0.000  0.000  0.000  0.000  0.000  0.000  0.000  0.000  0.001
   54  0.000  0.000  0.000  0.000  0.000  0.000  0.000  0.001  0.000  0.000  0.000  0.000  0.000  0.000  0.000  0.000  0.002
   55  0.000  0.000  0.000  0.000  0.000  0.001  0.000  0.000  0.000  0.000  0.000  0.000  0.000  0.000  0.000  0.000  0.002
   56  0.000  0.000  0.000  0.000  0.000  0.000  0.000  0.001  0.000  0.000  0.000  0.000  0.000  0.000  0.000  0.000  0.002
   57  0.000  0.000  0.000  0.000  0.000  0.000  0.000  0.001  0.000  0.000  0.000  0.000  0.000  0.000  0.000  0.000  0.002
   58  0.000  0.000  0.000  0.000  0.000  0.001  0.000  0.000  0.000  0.000  0.000  0.000  0.000  0.000  0.000  0.000  0.001
   59  0.000  0.000  0.000  0.000  0.000  0.000  0.000  0.001  0.000  0.000  0.000  0.000  0.000  0.000  0.000  0.000  0.001
   60  0.000  0.000  0.000  0.000  0.000  0.001  0.000  0.000  0.000  0.000  0.000  0.000  0.000  0.000  0.000  0.000  0.002
   61  0.000  0.000  0.000  0.000  0.000  0.000  0.000  0.000  0.000  0.000  0.000  0.000  0.000  0.000  0.000  0.000  0.001
   62  0.000  0.000  0.000  0.000  0.000  0.000  0.000  0.000  0.000  0.000  0.000  0.000  0.001  0.000  0.000  0.000  0.002
   63  0.000  0.000  0.000  0.000  0.000  0.000  0.000  0.000  0.000  0.000  0.000  0.000  0.001  0.000  0.000  0.000  0.002
   64  0.000  0.000  0.000  0.000  0.000  0.000  0.000  0.000  0.000  0.000  0.000  0.000  0.000  0.000  0.000  0.000  0.001
   65  0.000  0.000  0.000  0.000  0.000  0.000  0.000  0.000  0.000  0.000  0.000  0.000  0.001  0.000  0.000  0.000  0.002
   66  0.000  0.000  0.000  0.000  0.000  0.000  0.000  0.000  0.000  0.000  0.000  0.000  0.000  0.000  0.000  0.000  0.001
   67  0.000  0.000  0.000  0.000  0.000  0.000  0.000  0.000  0.000  0.000  0.000  0.000  0.001  0.000  0.000  0.000  0.002
   68  0.000  0.000  0.000  0.000  0.000  0.000  0.000  0.000  0.000  0.000  0.000  0.000  0.000  0.000  0.000  0.000  0.001
   69  0.000  0.000  0.000  0.001  0.000  0.000  0.000  0.000  0.000  0.000  0.000  0.000  0.000  0.000  0.000  0.000  0.002
   70  0.000  0.001  0.000  0.000  0.000  0.000  0.000  0.000  0.000  0.000  0.000  0.000  0.000  0.000  0.000  0.000  0.002
   71  0.000  0.001  0.000  0.000  0.000  0.000  0.000  0.000  0.000  0.000  0.000  0.000  0.000  0.000  0.000  0.000  0.002
   72  0.000  0.000  0.000  0.000  0.000  0.000  0.000  0.000  0.000  0.000  0.000  0.000  0.000  0.000  0.000  0.000  0.000
   73  0.000  0.001  0.000  0.001  0.000  0.001  0.000  0.001  0.000  0.000  0.000  0.001  0.000  0.001  0.000  0.000  0.006
   74  0.000  0.000  0.000  0.001  0.000  0.000  0.000  0.000  0.000  0.000  0.000  0.000  0.000  0.000  0.000  0.000  0.002
   75  0.000  0.000  0.000  0.001  0.000  0.000  0.000  0.000  0.000  0.000  0.000  0.000  0.000  0.000  0.000  0.000  0.002
   76  0.000  0.001  0.000  0.000  0.000  0.000  0.000  0.000  0.000  0.000  0.000  0.000  0.000  0.000  0.000  0.000  0.002
   77  0.000  0.001  0.000  0.000  0.000  0.000  0.000  0.000  0.000  0.000  0.000  0.000  0.000  0.000  0.000  0.000  0.002
   78  0.000  0.000  0.000  0.000  0.000  0.000  0.000  0.000  0.000  0.000  0.000  0.000  0.000  0.000  0.000  0.000  0.000
   79  0.000  0.001  0.000  0.001  0.000  0.001  0.000  0.001  0.000  0.000  0.000  0.001  0.000  0.001  0.000  0.000  0.006
   80  0.000  0.000  0.000  0.001  0.000  0.000  0.000  0.000  0.000  0.000  0.000  0.000  0.000  0.000  0.000  0.000  0.002
tot    0.001  0.279  0.172  0.279  0.004  0.010  0.000  0.010  0.000  0.003  0.001  0.003  0.004  0.003  0.002  0.003  0.775
```

The filled states of r²SCAN, per eV and atom, summed from VASP's projections with a Gaussian of standard deviation 0.15 eV, and the two spectra in barns per eV and atom, are below. Rows with next to no filled states are left out.

| Binding energy (eV) | O s | O p | Al s | Al p | Al d | Al f | Y s | Y p | Y d | Y f | At 1.5 keV | At 6 keV |
| --- | --- | --- | --- | --- | --- | --- | --- | --- | --- | --- | --- | --- |
| -0.4 | 0.000 | 0.001 | 0.000 | 0.000 | 0.000 | 0.000 | 0.000 | 0.000 | 0.000 | 0.000 | 2.92 | 0.0375 |
| -0.2 | 0.000 | 0.024 | 0.000 | 0.000 | 0.001 | 0.000 | 0.000 | 0.001 | 0.000 | 0.000 | 13.1 | 0.164 |
| 0.0 | 0.000 | 0.210 | 0.000 | 0.002 | 0.005 | 0.002 | 0.000 | 0.004 | 0.005 | 0.002 | 36.4 | 0.449 |
| 0.2 | 0.001 | 0.558 | 0.001 | 0.007 | 0.013 | 0.006 | 0.000 | 0.010 | 0.015 | 0.007 | 68.5 | 0.832 |
| 0.4 | 0.001 | 0.771 | 0.001 | 0.012 | 0.020 | 0.009 | 0.001 | 0.013 | 0.024 | 0.008 | 95.8 | 1.17 |
| 0.6 | 0.002 | 0.840 | 0.002 | 0.016 | 0.024 | 0.010 | 0.001 | 0.015 | 0.030 | 0.007 | 109 | 1.35 |
| 0.8 | 0.002 | 0.741 | 0.002 | 0.016 | 0.025 | 0.008 | 0.002 | 0.013 | 0.033 | 0.005 | 109 | 1.37 |
| 1.0 | 0.002 | 0.690 | 0.003 | 0.017 | 0.029 | 0.007 | 0.002 | 0.012 | 0.033 | 0.004 | 102 | 1.3 |
| 1.2 | 0.002 | 0.599 | 0.005 | 0.017 | 0.030 | 0.006 | 0.002 | 0.010 | 0.028 | 0.003 | 90.6 | 1.17 |
| 1.4 | 0.002 | 0.441 | 0.004 | 0.014 | 0.024 | 0.004 | 0.002 | 0.007 | 0.022 | 0.002 | 79.6 | 1.06 |
| 1.6 | 0.003 | 0.434 | 0.004 | 0.021 | 0.024 | 0.004 | 0.004 | 0.005 | 0.021 | 0.002 | 77.2 | 1.06 |
| 1.8 | 0.004 | 0.518 | 0.004 | 0.035 | 0.027 | 0.004 | 0.005 | 0.006 | 0.026 | 0.002 | 80.6 | 1.13 |
| 2.0 | 0.004 | 0.496 | 0.004 | 0.040 | 0.025 | 0.004 | 0.004 | 0.006 | 0.026 | 0.001 | 80 | 1.14 |
| 2.2 | 0.004 | 0.400 | 0.005 | 0.036 | 0.019 | 0.003 | 0.004 | 0.006 | 0.018 | 0.001 | 73.8 | 1.1 |
| 2.4 | 0.004 | 0.351 | 0.007 | 0.031 | 0.016 | 0.002 | 0.004 | 0.006 | 0.015 | 0.001 | 67.9 | 1.07 |
| 2.6 | 0.004 | 0.311 | 0.008 | 0.029 | 0.014 | 0.002 | 0.003 | 0.006 | 0.014 | 0.001 | 65.2 | 1.08 |
| 2.8 | 0.005 | 0.307 | 0.009 | 0.029 | 0.013 | 0.002 | 0.004 | 0.006 | 0.014 | 0.001 | 66 | 1.15 |
| 3.0 | 0.006 | 0.322 | 0.008 | 0.030 | 0.014 | 0.001 | 0.006 | 0.007 | 0.014 | 0.001 | 69.1 | 1.27 |
| 3.2 | 0.005 | 0.330 | 0.007 | 0.034 | 0.014 | 0.001 | 0.007 | 0.007 | 0.014 | 0.001 | 73.2 | 1.36 |
| 3.4 | 0.006 | 0.354 | 0.012 | 0.042 | 0.013 | 0.001 | 0.006 | 0.007 | 0.018 | 0.001 | 76.3 | 1.37 |
| 3.6 | 0.006 | 0.323 | 0.016 | 0.046 | 0.010 | 0.001 | 0.003 | 0.006 | 0.018 | 0.001 | 75.4 | 1.3 |
| 3.8 | 0.005 | 0.303 | 0.019 | 0.050 | 0.007 | 0.001 | 0.002 | 0.005 | 0.016 | 0.001 | 69.9 | 1.2 |
| 4.0 | 0.004 | 0.236 | 0.024 | 0.037 | 0.006 | 0.001 | 0.002 | 0.004 | 0.011 | 0.001 | 59.5 | 1.06 |
| 4.2 | 0.004 | 0.153 | 0.026 | 0.020 | 0.004 | 0.001 | 0.001 | 0.002 | 0.006 | 0.000 | 44.3 | 0.831 |
| 4.4 | 0.002 | 0.069 | 0.013 | 0.010 | 0.002 | 0.001 | 0.000 | 0.001 | 0.003 | 0.000 | 29.3 | 0.568 |
| 4.6 | 0.001 | 0.039 | 0.008 | 0.006 | 0.001 | 0.000 | 0.000 | 0.000 | 0.002 | 0.000 | 25.1 | 0.497 |
| 4.8 | 0.002 | 0.095 | 0.023 | 0.013 | 0.002 | 0.001 | 0.000 | 0.001 | 0.004 | 0.000 | 36 | 0.732 |
| 5.0 | 0.004 | 0.162 | 0.046 | 0.020 | 0.003 | 0.001 | 0.000 | 0.001 | 0.005 | 0.001 | 51.1 | 1.07 |
| 5.2 | 0.004 | 0.176 | 0.059 | 0.019 | 0.004 | 0.001 | 0.000 | 0.001 | 0.005 | 0.001 | 55.4 | 1.18 |
| 5.4 | 0.003 | 0.110 | 0.040 | 0.010 | 0.002 | 0.001 | 0.000 | 0.000 | 0.003 | 0.001 | 45.2 | 0.979 |
| 5.6 | 0.001 | 0.060 | 0.025 | 0.004 | 0.001 | 0.001 | 0.000 | 0.000 | 0.002 | 0.000 | 30.5 | 0.674 |
| 5.8 | 0.001 | 0.039 | 0.018 | 0.002 | 0.001 | 0.000 | 0.000 | 0.000 | 0.002 | 0.000 | 19.4 | 0.437 |
| 6.0 | 0.000 | 0.022 | 0.011 | 0.001 | 0.000 | 0.000 | 0.000 | 0.000 | 0.001 | 0.000 | 11.8 | 0.271 |
| 6.2 | 0.000 | 0.011 | 0.006 | 0.000 | 0.000 | 0.000 | 0.000 | 0.000 | 0.001 | 0.000 | 6.27 | 0.145 |
| 6.4 | 0.000 | 0.002 | 0.001 | 0.000 | 0.000 | 0.000 | 0.000 | 0.000 | 0.000 | 0.000 | 2.53 | 0.059 |
| 16.0 | 0.003 | 0.000 | 0.000 | 0.000 | 0.000 | 0.000 | 0.000 | 0.001 | 0.000 | 0.000 | 62.2 | 1.45 |
| 16.2 | 0.061 | 0.000 | 0.001 | 0.003 | 0.002 | 0.000 | 0.000 | 0.015 | 0.000 | 0.000 | 227 | 5.25 |
| 16.4 | 0.331 | 0.001 | 0.003 | 0.013 | 0.009 | 0.001 | 0.000 | 0.078 | 0.001 | 0.000 | 515 | 11.8 |
| 16.6 | 0.609 | 0.001 | 0.006 | 0.024 | 0.016 | 0.002 | 0.000 | 0.118 | 0.002 | 0.001 | 787 | 17.7 |
| 16.8 | 0.718 | 0.001 | 0.007 | 0.030 | 0.018 | 0.003 | 0.000 | 0.099 | 0.005 | 0.002 | 893 | 19.7 |
| 17.0 | 0.633 | 0.001 | 0.008 | 0.027 | 0.014 | 0.003 | 0.001 | 0.069 | 0.006 | 0.001 | 835 | 18.2 |
| 17.2 | 0.502 | 0.001 | 0.014 | 0.019 | 0.008 | 0.003 | 0.001 | 0.054 | 0.005 | 0.000 | 714 | 15.5 |
| 17.4 | 0.466 | 0.001 | 0.023 | 0.014 | 0.006 | 0.003 | 0.002 | 0.056 | 0.005 | 0.000 | 578 | 12.6 |
| 17.6 | 0.274 | 0.001 | 0.016 | 0.007 | 0.003 | 0.002 | 0.002 | 0.034 | 0.003 | 0.000 | 410 | 9.03 |
| 17.8 | 0.144 | 0.000 | 0.010 | 0.004 | 0.001 | 0.001 | 0.002 | 0.018 | 0.001 | 0.000 | 254 | 5.65 |
| 18.0 | 0.095 | 0.000 | 0.007 | 0.002 | 0.001 | 0.001 | 0.001 | 0.014 | 0.000 | 0.000 | 152 | 3.42 |
| 18.2 | 0.052 | 0.000 | 0.005 | 0.001 | 0.000 | 0.000 | 0.001 | 0.008 | 0.000 | 0.000 | 89 | 2.03 |
| 18.4 | 0.028 | 0.000 | 0.003 | 0.000 | 0.000 | 0.000 | 0.001 | 0.003 | 0.000 | 0.000 | 48 | 1.09 |
| 18.6 | 0.012 | 0.000 | 0.001 | 0.000 | 0.000 | 0.000 | 0.000 | 0.001 | 0.000 | 0.000 | 22.1 | 0.501 |
| 18.8 | 0.002 | 0.000 | 0.000 | 0.000 | 0.000 | 0.000 | 0.000 | 0.000 | 0.000 | 0.000 | 7.8 | 0.175 |
| 19.6 | 0.000 | 0.000 | 0.000 | 0.000 | 0.000 | 0.000 | 0.000 | 0.004 | 0.000 | 0.000 | 130 | 4.11 |
| 19.8 | 0.003 | 0.000 | 0.000 | 0.000 | 0.000 | 0.000 | 0.000 | 0.099 | 0.000 | 0.000 | 470 | 14.9 |
| 20.0 | 0.019 | 0.001 | 0.000 | 0.000 | 0.000 | 0.000 | 0.000 | 0.545 | 0.000 | 0.000 | 1010 | 32 |
| 20.2 | 0.046 | 0.002 | 0.001 | 0.001 | 0.000 | 0.000 | 0.000 | 0.871 | 0.000 | 0.000 | 1390 | 43.8 |
| 20.4 | 0.053 | 0.002 | 0.001 | 0.001 | 0.000 | 0.000 | 0.000 | 0.614 | 0.000 | 0.000 | 1420 | 44.3 |
| 20.6 | 0.083 | 0.002 | 0.003 | 0.002 | 0.000 | 0.000 | 0.000 | 0.581 | 0.000 | 0.000 | 1330 | 41.2 |
| 20.8 | 0.112 | 0.003 | 0.005 | 0.003 | 0.001 | 0.000 | 0.000 | 0.681 | 0.000 | 0.000 | 1130 | 35 |
| 21.0 | 0.047 | 0.001 | 0.002 | 0.001 | 0.000 | 0.000 | 0.000 | 0.271 | 0.000 | 0.000 | 697 | 21.5 |
| 21.2 | 0.004 | 0.000 | 0.000 | 0.000 | 0.000 | 0.000 | 0.000 | 0.025 | 0.000 | 0.000 | 264 | 8.15 |
| 21.4 | 0.000 | 0.000 | 0.000 | 0.000 | 0.000 | 0.000 | 0.000 | 0.000 | 0.000 | 0.000 | 58.1 | 1.79 |

The peaks at 1.5 keV are below. A peak's place in LAK is the energy that has the same share of the electrons above it.

| Phase | Binding energy (eV) | In LAK (eV) | Height (b/eV per atom) | Made of |
| --- | --- | --- | --- | --- |
| Y3Al5O12 | 0.7 ± <0.1 | 0.7 | 111 | O p 56%, Y p 21%, Y d 16% |
| Y3Al5O12 | 3.5 ± <0.1 | 3.5 | 76.4 | O p 35%, Y p 14%, Al s 13%, Y d 13% |
| Y3Al5O12 | 5.2 ± <0.1 | 5.2 | 55.4 | Al s 60%, O p 21% |
| Y3Al5O12 | 16.8 ± 0.5 | 17.3 | 893 | O s 78%, Y p 21% |
| Y3Al5O12 | 20.3 ± 0.2 | 20.5 | 1440 | Y p 96% |

### Sc2O3, a competing phase

In r²SCAN, on a 4×4×4 mesh, the highest filled level is at 4.7238 eV. The settings and the last cycles are below, and then, as a sample of VASP's projections, those of the highest filled band at the first k-point. The atoms are 24 O, 16 Sc, in that order.

```
ENCUT = 500
ISMEAR = 0
SIGMA = 0.03
METAGGA = R2SCAN
LORBIT = 1
RWIGS = 0.85 1.45

       N       E                     dE             d eps       ncg     rms          rms(c)
DAV:   7    -0.520708936544E+03   -0.34477E-03   -0.37406E-03  5312   0.339E-01    0.645E-02
DAV:   8    -0.520708935054E+03    0.14892E-05   -0.34734E-04  3992   0.106E-01
   1 F= -.52070894E+03 E0= -.52070894E+03  d E =-.386983E-40

band   160 # energy    4.72382241 # occ.  2.00000000
ion      s     py     pz     px    dxy    dyz    dz2    dxz  x2-y2  fy3x2   fxyz   fyz2    fz3   fxz2   fzx2    fx3    tot
    1  0.000  0.002  0.019  0.001  0.000  0.000  0.000  0.000  0.000  0.000  0.000  0.000  0.000  0.000  0.000  0.000  0.022
    2  0.000  0.005  0.014  0.012  0.000  0.000  0.000  0.000  0.000  0.000  0.000  0.000  0.000  0.000  0.000  0.000  0.031
    3  0.000  0.018  0.028  0.015  0.000  0.000  0.000  0.000  0.000  0.000  0.000  0.000  0.000  0.000  0.000  0.000  0.061
    4  0.000  0.019  0.001  0.002  0.000  0.000  0.000  0.000  0.000  0.000  0.000  0.000  0.000  0.000  0.000  0.000  0.022
    5  0.000  0.001  0.002  0.019  0.000  0.000  0.000  0.000  0.000  0.000  0.000  0.000  0.000  0.000  0.000  0.000  0.022
    6  0.000  0.003  0.002  0.000  0.000  0.000  0.000  0.000  0.000  0.000  0.000  0.000  0.000  0.000  0.000  0.000  0.006
    7  0.000  0.014  0.012  0.005  0.000  0.000  0.000  0.000  0.000  0.000  0.000  0.000  0.000  0.000  0.000  0.000  0.031
    8  0.000  0.002  0.000  0.003  0.000  0.000  0.000  0.000  0.000  0.000  0.000  0.000  0.000  0.000  0.000  0.000  0.006
    9  0.000  0.015  0.018  0.028  0.000  0.000  0.000  0.000  0.000  0.000  0.000  0.000  0.000  0.000  0.000  0.000  0.061
   10  0.000  0.000  0.003  0.002  0.000  0.000  0.000  0.000  0.000  0.000  0.000  0.000  0.000  0.000  0.000  0.000  0.006
   11  0.000  0.012  0.005  0.014  0.000  0.000  0.000  0.000  0.000  0.000  0.000  0.000  0.000  0.000  0.000  0.000  0.031
   12  0.000  0.028  0.015  0.018  0.000  0.000  0.000  0.000  0.000  0.000  0.000  0.000  0.000  0.000  0.000  0.000  0.061
   13  0.000  0.002  0.019  0.001  0.000  0.000  0.000  0.000  0.000  0.000  0.000  0.000  0.000  0.000  0.000  0.000  0.022
   14  0.000  0.005  0.014  0.012  0.000  0.000  0.000  0.000  0.000  0.000  0.000  0.000  0.000  0.000  0.000  0.000  0.031
   15  0.000  0.018  0.028  0.015  0.000  0.000  0.000  0.000  0.000  0.000  0.000  0.000  0.000  0.000  0.000  0.000  0.061
   16  0.000  0.019  0.001  0.002  0.000  0.000  0.000  0.000  0.000  0.000  0.000  0.000  0.000  0.000  0.000  0.000  0.022
   17  0.000  0.001  0.002  0.019  0.000  0.000  0.000  0.000  0.000  0.000  0.000  0.000  0.000  0.000  0.000  0.000  0.022
   18  0.000  0.003  0.002  0.000  0.000  0.000  0.000  0.000  0.000  0.000  0.000  0.000  0.000  0.000  0.000  0.000  0.006
   19  0.000  0.014  0.012  0.005  0.000  0.000  0.000  0.000  0.000  0.000  0.000  0.000  0.000  0.000  0.000  0.000  0.031
   20  0.000  0.002  0.000  0.003  0.000  0.000  0.000  0.000  0.000  0.000  0.000  0.000  0.000  0.000  0.000  0.000  0.006
   21  0.000  0.015  0.018  0.028  0.000  0.000  0.000  0.000  0.000  0.000  0.000  0.000  0.000  0.000  0.000  0.000  0.061
   22  0.000  0.000  0.003  0.002  0.000  0.000  0.000  0.000  0.000  0.000  0.000  0.000  0.000  0.000  0.000  0.000  0.006
   23  0.000  0.012  0.005  0.014  0.000  0.000  0.000  0.000  0.000  0.000  0.000  0.000  0.000  0.000  0.000  0.000  0.031
   24  0.000  0.028  0.015  0.018  0.000  0.000  0.000  0.000  0.000  0.000  0.000  0.000  0.000  0.000  0.000  0.000  0.061
   25  0.000  0.000  0.000  0.001  0.000  0.000  0.000  0.000  0.000  0.000  0.000  0.001  0.001  0.000  0.001  0.000  0.004
   26  0.000  0.000  0.000  0.000  0.000  0.000  0.000  0.000  0.000  0.000  0.002  0.000  0.000  0.000  0.000  0.000  0.003
   27  0.000  0.000  0.001  0.000  0.000  0.000  0.000  0.000  0.000  0.000  0.000  0.001  0.000  0.000  0.000  0.001  0.004
   28  0.000  0.001  0.000  0.000  0.000  0.000  0.000  0.000  0.000  0.000  0.000  0.000  0.001  0.000  0.000  0.001  0.004
   29  0.000  0.000  0.000  0.000  0.000  0.000  0.000  0.002  0.000  0.000  0.001  0.000  0.000  0.000  0.000  0.000  0.004
   30  0.000  0.002  0.000  0.001  0.000  0.000  0.000  0.000  0.000  0.000  0.001  0.000  0.000  0.001  0.000  0.001  0.008
   31  0.000  0.000  0.000  0.000  0.002  0.000  0.000  0.000  0.000  0.000  0.001  0.000  0.000  0.000  0.000  0.000  0.004
   32  0.000  0.000  0.000  0.000  0.000  0.002  0.000  0.000  0.000  0.000  0.001  0.000  0.000  0.000  0.000  0.000  0.004
   33  0.000  0.000  0.001  0.002  0.000  0.000  0.000  0.000  0.000  0.000  0.001  0.000  0.002  0.000  0.000  0.001  0.008
   34  0.000  0.001  0.002  0.000  0.000  0.000  0.000  0.000  0.000  0.002  0.001  0.000  0.001  0.000  0.000  0.000  0.008
   35  0.000  0.000  0.000  0.000  0.000  0.000  0.000  0.002  0.000  0.000  0.001  0.000  0.000  0.000  0.000  0.000  0.004
   36  0.000  0.002  0.000  0.001  0.000  0.000  0.000  0.000  0.000  0.000  0.001  0.000  0.000  0.001  0.000  0.001  0.008
   37  0.000  0.000  0.000  0.000  0.002  0.000  0.000  0.000  0.000  0.000  0.001  0.000  0.000  0.000  0.000  0.000  0.004
   38  0.000  0.000  0.000  0.000  0.000  0.002  0.000  0.000  0.000  0.000  0.001  0.000  0.000  0.000  0.000  0.000  0.004
   39  0.000  0.000  0.001  0.002  0.000  0.000  0.000  0.000  0.000  0.000  0.001  0.000  0.002  0.000  0.000  0.001  0.008
   40  0.000  0.001  0.002  0.000  0.000  0.000  0.000  0.000  0.000  0.002  0.001  0.000  0.001  0.000  0.000  0.000  0.008
tot    0.001  0.246  0.246  0.246  0.005  0.005  0.001  0.005  0.001  0.006  0.017  0.004  0.008  0.004  0.002  0.005  0.802
```

In LAK, on a 4×4×4 mesh, the highest filled level is at 4.8914 eV. The settings and the last cycles are below, and then, as a sample of VASP's projections, those of the highest filled band at the first k-point. The atoms are 24 O, 16 Sc, in that order.

```
ENCUT = 500
ISMEAR = 0
SIGMA = 0.03
METAGGA = LAK
LORBIT = 1
RWIGS = 0.85 1.45

       N       E                     dE             d eps       ncg     rms          rms(c)
DAV:   9    -0.326047451690E+03   -0.13600E-03   -0.15154E-03  5184   0.303E-01    0.495E-02
DAV:  10    -0.326047443963E+03    0.77267E-05   -0.47663E-05  2480   0.745E-02
   1 F= -.32604744E+03 E0= -.32604744E+03  d E =-.554808E-49

band   160 # energy    4.89136859 # occ.  2.00000000
ion      s     py     pz     px    dxy    dyz    dz2    dxz  x2-y2  fy3x2   fxyz   fyz2    fz3   fxz2   fzx2    fx3    tot
    1  0.000  0.001  0.010  0.002  0.000  0.000  0.000  0.000  0.000  0.000  0.000  0.000  0.000  0.000  0.000  0.000  0.013
    2  0.000  0.001  0.007  0.002  0.000  0.000  0.000  0.000  0.000  0.000  0.000  0.000  0.000  0.000  0.000  0.000  0.010
    3  0.000  0.000  0.001  0.001  0.000  0.000  0.000  0.000  0.000  0.000  0.000  0.000  0.000  0.000  0.000  0.000  0.002
    4  0.000  0.007  0.023  0.027  0.000  0.000  0.000  0.000  0.000  0.000  0.000  0.000  0.000  0.000  0.000  0.000  0.058
    5  0.000  0.013  0.016  0.001  0.000  0.000  0.000  0.000  0.000  0.000  0.000  0.000  0.000  0.000  0.000  0.000  0.030
    6  0.000  0.003  0.020  0.015  0.000  0.000  0.000  0.000  0.000  0.000  0.000  0.000  0.000  0.000  0.000  0.000  0.038
    7  0.000  0.000  0.007  0.016  0.000  0.000  0.000  0.000  0.000  0.000  0.000  0.000  0.000  0.000  0.000  0.000  0.023
    8  0.000  0.016  0.030  0.013  0.000  0.000  0.000  0.000  0.000  0.000  0.000  0.000  0.000  0.000  0.000  0.000  0.059
    9  0.000  0.011  0.005  0.000  0.000  0.000  0.000  0.000  0.000  0.000  0.000  0.000  0.000  0.000  0.000  0.000  0.016
   10  0.000  0.002  0.026  0.000  0.000  0.000  0.000  0.000  0.000  0.000  0.000  0.000  0.000  0.000  0.000  0.000  0.029
   11  0.000  0.020  0.022  0.012  0.000  0.000  0.000  0.000  0.000  0.000  0.000  0.000  0.000  0.000  0.000  0.000  0.055
   12  0.000  0.004  0.013  0.007  0.000  0.000  0.000  0.000  0.000  0.000  0.000  0.000  0.000  0.000  0.000  0.000  0.024
   13  0.000  0.001  0.010  0.002  0.000  0.000  0.000  0.000  0.000  0.000  0.000  0.000  0.000  0.000  0.000  0.000  0.013
   14  0.000  0.001  0.007  0.002  0.000  0.000  0.000  0.000  0.000  0.000  0.000  0.000  0.000  0.000  0.000  0.000  0.010
   15  0.000  0.000  0.001  0.001  0.000  0.000  0.000  0.000  0.000  0.000  0.000  0.000  0.000  0.000  0.000  0.000  0.002
   16  0.000  0.007  0.023  0.027  0.000  0.000  0.000  0.000  0.000  0.000  0.000  0.000  0.000  0.000  0.000  0.000  0.058
   17  0.000  0.013  0.016  0.001  0.000  0.000  0.000  0.000  0.000  0.000  0.000  0.000  0.000  0.000  0.000  0.000  0.030
   18  0.000  0.003  0.020  0.015  0.000  0.000  0.000  0.000  0.000  0.000  0.000  0.000  0.000  0.000  0.000  0.000  0.038
   19  0.000  0.000  0.007  0.016  0.000  0.000  0.000  0.000  0.000  0.000  0.000  0.000  0.000  0.000  0.000  0.000  0.023
   20  0.000  0.016  0.030  0.013  0.000  0.000  0.000  0.000  0.000  0.000  0.000  0.000  0.000  0.000  0.000  0.000  0.059
   21  0.000  0.011  0.005  0.000  0.000  0.000  0.000  0.000  0.000  0.000  0.000  0.000  0.000  0.000  0.000  0.000  0.016
   22  0.000  0.002  0.026  0.000  0.000  0.000  0.000  0.000  0.000  0.000  0.000  0.000  0.000  0.000  0.000  0.000  0.029
   23  0.000  0.020  0.022  0.012  0.000  0.000  0.000  0.000  0.000  0.000  0.000  0.000  0.000  0.000  0.000  0.000  0.055
   24  0.000  0.004  0.013  0.007  0.000  0.000  0.000  0.000  0.000  0.000  0.000  0.000  0.000  0.000  0.000  0.000  0.024
   25  0.000  0.000  0.001  0.000  0.000  0.000  0.000  0.000  0.000  0.000  0.000  0.001  0.000  0.000  0.000  0.001  0.004
   26  0.000  0.001  0.000  0.000  0.000  0.000  0.000  0.000  0.000  0.000  0.000  0.000  0.001  0.000  0.000  0.001  0.004
   27  0.000  0.001  0.000  0.001  0.000  0.000  0.000  0.000  0.000  0.000  0.001  0.000  0.001  0.000  0.000  0.000  0.004
   28  0.000  0.000  0.000  0.000  0.000  0.000  0.000  0.000  0.000  0.000  0.002  0.000  0.000  0.000  0.000  0.000  0.003
   29  0.000  0.001  0.002  0.000  0.000  0.000  0.000  0.001  0.000  0.001  0.001  0.000  0.001  0.000  0.000  0.000  0.007
   30  0.000  0.001  0.000  0.000  0.000  0.000  0.000  0.000  0.000  0.000  0.002  0.000  0.000  0.001  0.000  0.000  0.007
   31  0.000  0.000  0.001  0.002  0.000  0.000  0.000  0.000  0.000  0.000  0.001  0.000  0.002  0.000  0.000  0.001  0.008
   32  0.000  0.000  0.000  0.000  0.000  0.001  0.000  0.000  0.000  0.000  0.002  0.000  0.000  0.000  0.000  0.000  0.005
   33  0.000  0.000  0.000  0.000  0.002  0.000  0.000  0.000  0.000  0.000  0.001  0.000  0.001  0.000  0.000  0.000  0.004
   34  0.000  0.000  0.000  0.000  0.000  0.000  0.000  0.002  0.000  0.000  0.001  0.000  0.000  0.000  0.000  0.000  0.004
   35  0.000  0.001  0.002  0.000  0.000  0.000  0.000  0.001  0.000  0.001  0.001  0.000  0.001  0.000  0.000  0.000  0.007
   36  0.000  0.001  0.000  0.000  0.000  0.000  0.000  0.000  0.000  0.000  0.002  0.000  0.000  0.001  0.000  0.000  0.007
   37  0.000  0.000  0.001  0.002  0.000  0.000  0.000  0.000  0.000  0.000  0.001  0.000  0.002  0.000  0.000  0.001  0.008
   38  0.000  0.000  0.000  0.000  0.000  0.001  0.000  0.000  0.000  0.000  0.002  0.000  0.000  0.000  0.000  0.000  0.005
   39  0.000  0.000  0.000  0.000  0.002  0.000  0.000  0.000  0.000  0.000  0.001  0.000  0.001  0.000  0.000  0.000  0.004
   40  0.000  0.000  0.000  0.000  0.000  0.000  0.000  0.002  0.000  0.000  0.001  0.000  0.000  0.000  0.000  0.000  0.004
tot    0.001  0.166  0.371  0.200  0.006  0.003  0.001  0.006  0.000  0.004  0.017  0.002  0.013  0.003  0.001  0.005  0.800
```

The filled states of r²SCAN, per eV and atom, summed from VASP's projections with a Gaussian of standard deviation 0.15 eV, and the two spectra in barns per eV and atom, are below. Rows with next to no filled states are left out.

| Binding energy (eV) | O s | O p | Sc s | Sc p | Sc d | Sc f | At 1.5 keV | At 6 keV |
| --- | --- | --- | --- | --- | --- | --- | --- | --- |
| -0.4 | 0.000 | 0.001 | 0.000 | 0.000 | 0.000 | 0.000 | 2.31 | 0.0175 |
| -0.2 | 0.000 | 0.031 | 0.000 | 0.001 | 0.001 | 0.002 | 9.11 | 0.0702 |
| 0.0 | 0.000 | 0.176 | 0.001 | 0.007 | 0.008 | 0.009 | 23.6 | 0.186 |
| 0.2 | 0.001 | 0.371 | 0.001 | 0.017 | 0.021 | 0.019 | 44.3 | 0.361 |
| 0.4 | 0.001 | 0.557 | 0.002 | 0.029 | 0.041 | 0.027 | 66.9 | 0.567 |
| 0.6 | 0.001 | 0.708 | 0.004 | 0.040 | 0.064 | 0.032 | 85.7 | 0.763 |
| 0.8 | 0.002 | 0.786 | 0.007 | 0.047 | 0.083 | 0.034 | 94.3 | 0.891 |
| 1.0 | 0.002 | 0.675 | 0.009 | 0.041 | 0.080 | 0.028 | 89.9 | 0.911 |
| 1.2 | 0.002 | 0.511 | 0.010 | 0.030 | 0.068 | 0.020 | 80.2 | 0.879 |
| 1.4 | 0.002 | 0.466 | 0.011 | 0.026 | 0.076 | 0.016 | 76.8 | 0.894 |
| 1.6 | 0.002 | 0.544 | 0.013 | 0.030 | 0.107 | 0.016 | 82.3 | 0.979 |
| 1.8 | 0.002 | 0.610 | 0.016 | 0.036 | 0.128 | 0.016 | 90.2 | 1.07 |
| 2.0 | 0.002 | 0.592 | 0.015 | 0.035 | 0.143 | 0.013 | 97.4 | 1.16 |
| 2.2 | 0.002 | 0.687 | 0.017 | 0.041 | 0.190 | 0.012 | 105 | 1.27 |
| 2.4 | 0.002 | 0.697 | 0.021 | 0.050 | 0.194 | 0.011 | 110 | 1.37 |
| 2.6 | 0.002 | 0.603 | 0.021 | 0.050 | 0.167 | 0.009 | 107 | 1.41 |
| 2.8 | 0.002 | 0.518 | 0.021 | 0.048 | 0.139 | 0.006 | 102 | 1.48 |
| 3.0 | 0.002 | 0.487 | 0.029 | 0.044 | 0.122 | 0.005 | 100 | 1.67 |
| 3.2 | 0.003 | 0.472 | 0.045 | 0.035 | 0.113 | 0.005 | 97.8 | 1.87 |
| 3.4 | 0.002 | 0.402 | 0.049 | 0.024 | 0.096 | 0.004 | 85 | 1.81 |
| 3.6 | 0.001 | 0.249 | 0.036 | 0.012 | 0.058 | 0.002 | 60.6 | 1.38 |
| 3.8 | 0.000 | 0.109 | 0.018 | 0.004 | 0.025 | 0.001 | 33.7 | 0.812 |
| 4.0 | 0.000 | 0.031 | 0.006 | 0.001 | 0.007 | 0.000 | 14.2 | 0.356 |
| 4.2 | 0.000 | 0.003 | 0.001 | 0.000 | 0.001 | 0.000 | 4.27 | 0.111 |
| 16.0 | 0.024 | 0.000 | 0.000 | 0.003 | 0.001 | 0.000 | 158 | 3.05 |
| 16.2 | 0.283 | 0.000 | 0.001 | 0.031 | 0.008 | 0.006 | 461 | 8.89 |
| 16.4 | 0.881 | 0.000 | 0.004 | 0.085 | 0.031 | 0.017 | 839 | 16.2 |
| 16.6 | 1.063 | 0.000 | 0.009 | 0.081 | 0.051 | 0.017 | 1030 | 20 |
| 16.8 | 0.873 | 0.000 | 0.015 | 0.051 | 0.049 | 0.010 | 941 | 18.4 |
| 17.0 | 0.605 | 0.000 | 0.020 | 0.031 | 0.031 | 0.005 | 692 | 13.7 |
| 17.2 | 0.311 | 0.000 | 0.017 | 0.016 | 0.011 | 0.002 | 424 | 8.48 |
| 17.4 | 0.143 | 0.000 | 0.011 | 0.006 | 0.002 | 0.001 | 222 | 4.52 |
| 17.6 | 0.067 | 0.000 | 0.007 | 0.002 | 0.000 | 0.000 | 104 | 2.15 |
| 17.8 | 0.021 | 0.000 | 0.002 | 0.000 | 0.000 | 0.000 | 42.1 | 0.879 |
| 18.0 | 0.002 | 0.000 | 0.000 | 0.000 | 0.000 | 0.000 | 13 | 0.274 |
| 25.8 | 0.000 | 0.000 | 0.000 | 0.001 | 0.000 | 0.000 | 132 | 1.74 |
| 26.0 | 0.000 | 0.000 | 0.000 | 0.063 | 0.000 | 0.000 | 684 | 9.04 |
| 26.2 | 0.001 | 0.002 | 0.000 | 0.960 | 0.000 | 0.000 | 2050 | 27.1 |
| 26.4 | 0.008 | 0.009 | 0.000 | 3.322 | 0.000 | 0.000 | 3670 | 48.5 |
| 26.6 | 0.027 | 0.009 | 0.000 | 3.564 | 0.000 | 0.000 | 4170 | 55.2 |
| 26.8 | 0.047 | 0.004 | 0.000 | 2.332 | 0.000 | 0.000 | 3230 | 42.9 |
| 27.0 | 0.028 | 0.001 | 0.000 | 0.991 | 0.000 | 0.000 | 1770 | 23.6 |
| 27.2 | 0.004 | 0.000 | 0.000 | 0.132 | 0.000 | 0.000 | 662 | 8.82 |
| 27.4 | 0.000 | 0.000 | 0.000 | 0.004 | 0.000 | 0.000 | 156 | 2.08 |

The peaks at 1.5 keV are below. A peak's place in LAK is the energy that has the same share of the electrons above it.

| Phase | Binding energy (eV) | In LAK (eV) | Height (b/eV per atom) | Made of |
| --- | --- | --- | --- | --- |
| Sc2O3 | 0.8 ± <0.1 | 0.8 | 94.3 | O p 61%, Sc p 26% |
| Sc2O3 | 2.4 ± <0.1 | 2.4 | 110 | O p 49%, Sc p 25%, Sc s 14%, Sc d 10% |
| Sc2O3 | 16.6 ± 0.5 | 17.1 | 1030 | O s 95% |
| Sc2O3 | 26.6 ± 0.4 | 27.0 | 4170 | Sc p 99% |

### HgO, a competing phase

In r²SCAN, on a 8×5×4 mesh, the highest filled level is at 3.6822 eV. The settings and the last cycles are below, and then, as a sample of VASP's projections, those of the highest filled band at the first k-point. The atoms are 4 O, 4 Hg, in that order.

```
ENCUT = 500
ISMEAR = 0
SIGMA = 0.03
METAGGA = R2SCAN
LORBIT = 1
RWIGS = 0.85 1.32

       N       E                     dE             d eps       ncg     rms          rms(c)
DAV:   5    -0.224380997609E+03    0.24191E-04   -0.23080E-04  7900   0.208E-01    0.582E-02
DAV:   6    -0.224381003412E+03   -0.58030E-05   -0.39160E-05  4976   0.645E-02
   1 F= -.22438100E+03 E0= -.22438100E+03  d E =-.124733E-16

band    52 # energy    2.89675688 # occ.  2.00000000
ion      s     py     pz     px    dxy    dyz    dz2    dxz  x2-y2  fy3x2   fxyz   fyz2    fz3   fxz2   fzx2    fx3    tot
    1  0.000  0.130  0.000  0.000  0.000  0.000  0.000  0.000  0.000  0.000  0.000  0.000  0.000  0.000  0.000  0.000  0.130
    2  0.000  0.130  0.000  0.000  0.000  0.000  0.000  0.000  0.000  0.000  0.000  0.000  0.000  0.000  0.000  0.000  0.130
    3  0.000  0.130  0.000  0.000  0.000  0.000  0.000  0.000  0.000  0.000  0.000  0.000  0.000  0.000  0.000  0.000  0.130
    4  0.000  0.130  0.000  0.000  0.000  0.000  0.000  0.000  0.000  0.000  0.000  0.000  0.000  0.000  0.000  0.000  0.130
    5  0.000  0.004  0.000  0.000  0.036  0.015  0.000  0.000  0.000  0.000  0.000  0.000  0.000  0.000  0.000  0.000  0.054
    6  0.000  0.004  0.000  0.000  0.036  0.015  0.000  0.000  0.000  0.000  0.000  0.000  0.000  0.000  0.000  0.000  0.054
    7  0.000  0.004  0.000  0.000  0.036  0.015  0.000  0.000  0.000  0.000  0.000  0.000  0.000  0.000  0.000  0.000  0.054
    8  0.000  0.004  0.000  0.000  0.036  0.015  0.000  0.000  0.000  0.000  0.000  0.000  0.000  0.000  0.000  0.000  0.054
tot    0.000  0.535  0.000  0.000  0.144  0.059  0.000  0.000  0.000  0.001  0.000  0.000  0.000  0.000  0.000  0.000  0.738
```

In LAK, on a 8×5×4 mesh, the highest filled level is at 3.8913 eV. The settings and the last cycles are below, and then, as a sample of VASP's projections, those of the highest filled band at the first k-point. The atoms are 4 O, 4 Hg, in that order.

```
ENCUT = 500
ISMEAR = 0
SIGMA = 0.03
METAGGA = LAK
LORBIT = 1
RWIGS = 0.85 1.32

       N       E                     dE             d eps       ncg     rms          rms(c)
DAV:  10     0.210524769527E+03    0.99998E-05   -0.36806E-06  3024   0.220E-02    0.990E-03
DAV:  11     0.210524769913E+03    0.38548E-06   -0.12135E-06  2988   0.123E-02
   1 F= 0.21052477E+03 E0= 0.21052477E+03  d E =-.249318E-67

band    52 # energy    3.10922064 # occ.  2.00000000
ion      s     py     pz     px    dxy    dyz    dz2    dxz  x2-y2  fy3x2   fxyz   fyz2    fz3   fxz2   fzx2    fx3    tot
    1  0.000  0.131  0.000  0.000  0.000  0.000  0.000  0.000  0.000  0.000  0.000  0.000  0.000  0.000  0.000  0.000  0.131
    2  0.000  0.131  0.000  0.000  0.000  0.000  0.000  0.000  0.000  0.000  0.000  0.000  0.000  0.000  0.000  0.000  0.131
    3  0.000  0.131  0.000  0.000  0.000  0.000  0.000  0.000  0.000  0.000  0.000  0.000  0.000  0.000  0.000  0.000  0.131
    4  0.000  0.131  0.000  0.000  0.000  0.000  0.000  0.000  0.000  0.000  0.000  0.000  0.000  0.000  0.000  0.000  0.131
    5  0.000  0.004  0.000  0.000  0.034  0.014  0.000  0.000  0.000  0.000  0.000  0.000  0.000  0.000  0.000  0.000  0.052
    6  0.000  0.004  0.000  0.000  0.034  0.014  0.000  0.000  0.000  0.000  0.000  0.000  0.000  0.000  0.000  0.000  0.052
    7  0.000  0.004  0.000  0.000  0.034  0.014  0.000  0.000  0.000  0.000  0.000  0.000  0.000  0.000  0.000  0.000  0.052
    8  0.000  0.004  0.000  0.000  0.034  0.014  0.000  0.000  0.000  0.000  0.000  0.000  0.000  0.000  0.000  0.000  0.052
tot    0.000  0.540  0.000  0.000  0.138  0.056  0.000  0.000  0.000  0.001  0.000  0.000  0.000  0.000  0.000  0.000  0.735
```

The filled states of r²SCAN, per eV and atom, summed from VASP's projections with a Gaussian of standard deviation 0.15 eV, and the two spectra in barns per eV and atom, are below. Rows with next to no filled states are left out.

| Binding energy (eV) | O s | O p | Hg s | Hg p | Hg d | Hg f | At 1.5 keV | At 6 keV |
| --- | --- | --- | --- | --- | --- | --- | --- | --- |
| -0.4 | 0.000 | 0.001 | 0.000 | 0.000 | 0.000 | 0.000 | 20.8 | 0.777 |
| -0.2 | 0.000 | 0.029 | 0.001 | 0.000 | 0.010 | 0.000 | 77.6 | 2.9 |
| 0.0 | 0.000 | 0.147 | 0.008 | 0.001 | 0.048 | 0.000 | 188 | 7.08 |
| 0.2 | 0.001 | 0.287 | 0.017 | 0.002 | 0.092 | 0.001 | 330 | 12.5 |
| 0.4 | 0.002 | 0.434 | 0.030 | 0.006 | 0.135 | 0.003 | 458 | 17.5 |
| 0.6 | 0.002 | 0.516 | 0.040 | 0.009 | 0.158 | 0.004 | 519 | 20.1 |
| 0.8 | 0.003 | 0.421 | 0.041 | 0.010 | 0.135 | 0.004 | 494 | 19.4 |
| 1.0 | 0.003 | 0.311 | 0.037 | 0.011 | 0.104 | 0.003 | 439 | 17.5 |
| 1.2 | 0.004 | 0.286 | 0.038 | 0.014 | 0.095 | 0.003 | 425 | 17.1 |
| 1.4 | 0.006 | 0.369 | 0.034 | 0.022 | 0.112 | 0.005 | 476 | 19.1 |
| 1.6 | 0.008 | 0.536 | 0.027 | 0.036 | 0.150 | 0.008 | 546 | 21.7 |
| 1.8 | 0.008 | 0.584 | 0.028 | 0.042 | 0.159 | 0.009 | 559 | 22.2 |
| 2.0 | 0.006 | 0.439 | 0.027 | 0.032 | 0.115 | 0.008 | 515 | 20.7 |
| 2.2 | 0.005 | 0.352 | 0.037 | 0.029 | 0.115 | 0.006 | 478 | 19.7 |
| 2.4 | 0.005 | 0.274 | 0.048 | 0.024 | 0.119 | 0.005 | 473 | 19.8 |
| 2.6 | 0.004 | 0.183 | 0.052 | 0.016 | 0.108 | 0.003 | 515 | 21.9 |
| 2.8 | 0.006 | 0.189 | 0.083 | 0.015 | 0.159 | 0.003 | 636 | 27.2 |
| 3.0 | 0.009 | 0.204 | 0.110 | 0.015 | 0.217 | 0.003 | 792 | 33.9 |
| 3.2 | 0.011 | 0.224 | 0.121 | 0.019 | 0.246 | 0.004 | 901 | 38.6 |
| 3.4 | 0.012 | 0.259 | 0.130 | 0.025 | 0.261 | 0.005 | 903 | 38.8 |
| 3.6 | 0.012 | 0.229 | 0.120 | 0.023 | 0.217 | 0.005 | 744 | 32.1 |
| 3.8 | 0.008 | 0.112 | 0.066 | 0.011 | 0.104 | 0.003 | 457 | 19.9 |
| 4.0 | 0.002 | 0.023 | 0.015 | 0.002 | 0.021 | 0.001 | 198 | 8.64 |
| 4.2 | 0.000 | 0.001 | 0.001 | 0.000 | 0.002 | 0.000 | 89.5 | 3.7 |
| 4.4 | 0.001 | 0.001 | 0.000 | 0.000 | 0.013 | 0.000 | 216 | 8.18 |
| 4.6 | 0.004 | 0.004 | 0.000 | 0.000 | 0.089 | 0.000 | 908 | 34.2 |
| 4.8 | 0.007 | 0.009 | 0.001 | 0.000 | 0.455 | 0.000 | 2850 | 107 |
| 5.0 | 0.011 | 0.022 | 0.002 | 0.002 | 2.058 | 0.000 | 5940 | 224 |
| 5.2 | 0.013 | 0.039 | 0.004 | 0.003 | 3.365 | 0.001 | 8110 | 306 |
| 5.4 | 0.008 | 0.055 | 0.005 | 0.005 | 2.633 | 0.001 | 7940 | 300 |
| 5.6 | 0.005 | 0.083 | 0.008 | 0.009 | 1.885 | 0.001 | 6670 | 252 |
| 5.8 | 0.005 | 0.123 | 0.014 | 0.012 | 1.869 | 0.001 | 5580 | 211 |
| 6.0 | 0.004 | 0.121 | 0.012 | 0.010 | 1.491 | 0.001 | 4530 | 171 |
| 6.2 | 0.002 | 0.099 | 0.007 | 0.007 | 0.901 | 0.001 | 3580 | 135 |
| 6.4 | 0.003 | 0.131 | 0.009 | 0.006 | 0.982 | 0.001 | 3190 | 120 |
| 6.6 | 0.012 | 0.197 | 0.016 | 0.007 | 1.040 | 0.001 | 3080 | 116 |
| 6.8 | 0.022 | 0.254 | 0.025 | 0.008 | 0.979 | 0.001 | 2610 | 98.6 |
| 7.0 | 0.011 | 0.124 | 0.015 | 0.004 | 0.466 | 0.001 | 1750 | 66.1 |
| 7.2 | 0.003 | 0.052 | 0.007 | 0.001 | 0.156 | 0.000 | 1110 | 42 |
| 7.4 | 0.004 | 0.145 | 0.021 | 0.003 | 0.350 | 0.001 | 985 | 37.5 |
| 7.6 | 0.003 | 0.150 | 0.023 | 0.002 | 0.358 | 0.000 | 922 | 35.2 |
| 7.8 | 0.000 | 0.082 | 0.015 | 0.000 | 0.191 | 0.000 | 629 | 24 |
| 8.0 | 0.000 | 0.021 | 0.005 | 0.000 | 0.048 | 0.000 | 287 | 11 |
| 8.2 | 0.000 | 0.001 | 0.000 | 0.000 | 0.003 | 0.000 | 84.9 | 3.26 |
| 17.4 | 0.001 | 0.000 | 0.000 | 0.000 | 0.000 | 0.000 | 34.5 | 0.764 |
| 17.6 | 0.028 | 0.000 | 0.000 | 0.001 | 0.000 | 0.000 | 159 | 3.54 |
| 17.8 | 0.305 | 0.002 | 0.001 | 0.011 | 0.003 | 0.003 | 433 | 9.7 |
| 18.0 | 0.767 | 0.004 | 0.005 | 0.026 | 0.013 | 0.008 | 745 | 16.9 |
| 18.2 | 0.766 | 0.005 | 0.012 | 0.019 | 0.029 | 0.005 | 924 | 21.5 |
| 18.4 | 0.782 | 0.006 | 0.022 | 0.010 | 0.050 | 0.003 | 922 | 21.9 |
| 18.6 | 0.621 | 0.005 | 0.023 | 0.004 | 0.047 | 0.001 | 723 | 17.5 |
| 18.8 | 0.219 | 0.002 | 0.010 | 0.001 | 0.016 | 0.000 | 401 | 9.78 |
| 19.0 | 0.029 | 0.000 | 0.002 | 0.000 | 0.002 | 0.000 | 145 | 3.56 |
| 19.2 | 0.001 | 0.000 | 0.000 | 0.000 | 0.000 | 0.000 | 33 | 0.811 |

The peaks at 1.5 keV are below. A peak's place in LAK is the energy that has the same share of the electrons above it.

| Phase | Binding energy (eV) | In LAK (eV) | Height (b/eV per atom) | Made of |
| --- | --- | --- | --- | --- |
| HgO | 3.3 ± <0.1 | 3.3 | 920 | Hg d 81%, Hg s 13% |
| HgO | 5.3 ± 0.1 | 5.4 | 8290 | Hg d 100% |
| HgO | 18.3 ± 0.4 | 18.7 | 946 | O s 85%, Hg d 12% |

### Hg, a competing phase

In r²SCAN, on a 13×13×13 mesh, the Fermi level is at 5.4330 eV. The settings and the last cycles are below, and then, as a sample of VASP's projections, those of the highest filled band at the first k-point. The atoms are 1 Hg, in that order.

```
ENCUT = 500
ISMEAR = 0
SIGMA = 0.1
METAGGA = R2SCAN
LORBIT = 1
RWIGS = 1.32

       N       E                     dE             d eps       ncg     rms          rms(c)
DAV:   5    -0.492649777614E+02    0.22422E-04   -0.20815E-05 55793   0.552E-02    0.128E-02
DAV:   6    -0.492649783015E+02   -0.54013E-06   -0.64516E-07 29060   0.847E-03
   1 F= -.49264978E+02 E0= -.49264264E+02  d E =-.142830E-02

band    10 # energy   -0.92385304 # occ.  2.00000000
ion      s     py     pz     px    dxy    dyz    dz2    dxz  x2-y2  fy3x2   fxyz   fyz2    fz3   fxz2   fzx2    fx3    tot
    1  0.000  0.000  0.000  0.000  0.928  0.002  0.000  0.008  0.004  0.000  0.000  0.000  0.000  0.000  0.000  0.000  0.941
```

In LAK, on a 13×13×13 mesh, the Fermi level is at 5.9499 eV. The settings and the last cycles are below, and then, as a sample of VASP's projections, those of the highest filled band at the first k-point. The atoms are 1 Hg, in that order.

```
ENCUT = 500
ISMEAR = 0
SIGMA = 0.1
METAGGA = LAK
LORBIT = 1
RWIGS = 1.32

       N       E                     dE             d eps       ncg     rms          rms(c)
DAV:   8     0.583335183475E+02   -0.13118E-05   -0.19413E-07 27350   0.591E-03    0.107E-03
DAV:   9     0.583335176664E+02   -0.68112E-06   -0.33623E-08 21049   0.277E-03
   1 F= 0.58333518E+02 E0= 0.58334077E+02  d E =-.111805E-02

band    10 # energy   -0.69666850 # occ.  2.00000000
ion      s     py     pz     px    dxy    dyz    dz2    dxz  x2-y2  fy3x2   fxyz   fyz2    fz3   fxz2   fzx2    fx3    tot
    1  0.000  0.000  0.000  0.000  0.926  0.002  0.000  0.009  0.003  0.000  0.000  0.000  0.000  0.000  0.000  0.000  0.941
```

The filled states of r²SCAN, per eV and atom, summed from VASP's projections with a Gaussian of standard deviation 0.15 eV, and the two spectra in barns per eV and atom, are below. Rows with next to no filled states are left out.

| Binding energy (eV) | Hg s | Hg p | Hg d | At 1.5 keV | At 6 keV |
| --- | --- | --- | --- | --- | --- |
| -0.4 | 0.000 | 0.000 | 0.000 | 11.2 | 0.696 |
| -0.2 | 0.007 | 0.005 | 0.002 | 38.1 | 2.37 |
| 0.0 | 0.034 | 0.019 | 0.010 | 81.7 | 5.08 |
| 0.2 | 0.056 | 0.028 | 0.015 | 122 | 7.6 |
| 0.4 | 0.059 | 0.029 | 0.017 | 150 | 9.27 |
| 0.6 | 0.071 | 0.032 | 0.021 | 173 | 10.6 |
| 0.8 | 0.085 | 0.033 | 0.024 | 192 | 11.8 |
| 1.0 | 0.089 | 0.033 | 0.025 | 203 | 12.4 |
| 1.2 | 0.089 | 0.031 | 0.027 | 210 | 12.7 |
| 1.4 | 0.092 | 0.025 | 0.029 | 217 | 13 |
| 1.6 | 0.104 | 0.021 | 0.032 | 230 | 13.6 |
| 1.8 | 0.108 | 0.019 | 0.037 | 251 | 14.6 |
| 2.0 | 0.117 | 0.018 | 0.045 | 278 | 15.8 |
| 2.2 | 0.122 | 0.019 | 0.052 | 308 | 17.2 |
| 2.4 | 0.132 | 0.019 | 0.063 | 326 | 18 |
| 2.6 | 0.120 | 0.019 | 0.060 | 322 | 17.6 |
| 2.8 | 0.106 | 0.019 | 0.054 | 309 | 16.7 |
| 3.0 | 0.101 | 0.020 | 0.055 | 306 | 16.4 |
| 3.2 | 0.103 | 0.020 | 0.062 | 313 | 16.6 |
| 3.4 | 0.098 | 0.020 | 0.065 | 311 | 16.3 |
| 3.6 | 0.091 | 0.018 | 0.061 | 288 | 15.1 |
| 3.8 | 0.079 | 0.016 | 0.047 | 248 | 13.1 |
| 4.0 | 0.065 | 0.013 | 0.037 | 216 | 11.4 |
| 4.2 | 0.060 | 0.012 | 0.037 | 212 | 11.1 |
| 4.4 | 0.069 | 0.014 | 0.048 | 238 | 12.2 |
| 4.6 | 0.077 | 0.015 | 0.059 | 272 | 13.7 |
| 4.8 | 0.076 | 0.015 | 0.071 | 291 | 14.4 |
| 5.0 | 0.066 | 0.012 | 0.070 | 280 | 13.6 |
| 5.2 | 0.054 | 0.009 | 0.053 | 265 | 12.6 |
| 5.4 | 0.046 | 0.007 | 0.047 | 359 | 15.8 |
| 5.6 | 0.047 | 0.007 | 0.126 | 757 | 30.7 |
| 5.8 | 0.051 | 0.008 | 0.422 | 1610 | 62.9 |
| 6.0 | 0.055 | 0.010 | 0.850 | 2980 | 115 |
| 6.2 | 0.055 | 0.011 | 1.298 | 5320 | 203 |
| 6.4 | 0.045 | 0.010 | 2.568 | 9230 | 350 |
| 6.6 | 0.040 | 0.012 | 4.982 | 13600 | 515 |
| 6.8 | 0.037 | 0.015 | 5.803 | 15600 | 592 |
| 7.0 | 0.044 | 0.018 | 4.717 | 14500 | 548 |
| 7.2 | 0.063 | 0.023 | 3.634 | 12000 | 456 |
| 7.4 | 0.068 | 0.023 | 2.909 | 10300 | 394 |
| 7.6 | 0.059 | 0.020 | 2.973 | 10300 | 391 |
| 7.8 | 0.086 | 0.022 | 3.797 | 11100 | 422 |
| 8.0 | 0.111 | 0.017 | 3.852 | 11000 | 420 |
| 8.2 | 0.152 | 0.010 | 3.204 | 9060 | 347 |
| 8.4 | 0.137 | 0.004 | 1.719 | 5710 | 220 |
| 8.6 | 0.071 | 0.002 | 0.395 | 2540 | 99.1 |
| 8.8 | 0.035 | 0.001 | 0.035 | 761 | 30.4 |
| 9.0 | 0.016 | 0.000 | 0.002 | 154 | 6.64 |
| 9.2 | 0.004 | 0.000 | 0.000 | 24.1 | 1.23 |

The peaks at 1.5 keV are below. A peak's place in LAK is the energy that has the same share of the electrons above it.

| Phase | Binding energy (eV) | In LAK (eV) | Height (b/eV per atom) | Made of |
| --- | --- | --- | --- | --- |
| Hg | 6.8 ± 0.3 | 7.1 | 15600 | Hg d 100% |
| Hg | 7.9 ± 0.2 | 8.1 | 11300 | Hg d 99% |

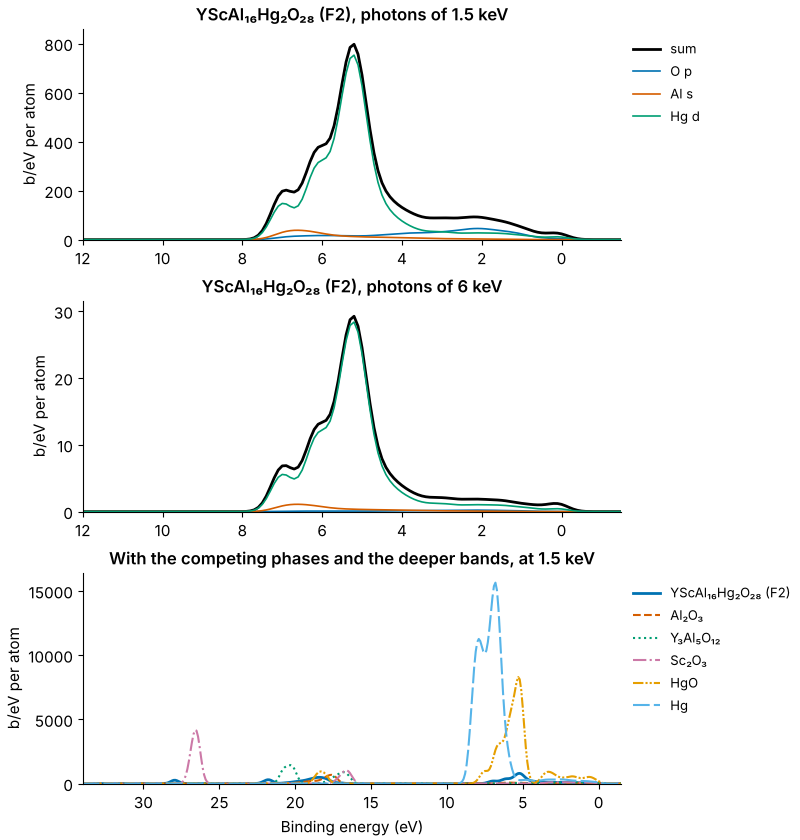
The valence photoemission of YScAl16Hg2O28 (F2) in r²SCAN without spin–orbit coupling, by orbital at two photon energies, and beside its competing phases. Each crystal's energies are counted from its own valence top, or Fermi level if it has no gap, and lines are drawn 0.6 eV wide. The first two panels are scaled to the upper band, so a deeper peak may run off them.

### Wall times

Each is the whole time from the start to the converged result. Like runs can differ several times over from one machine to another.

```
VASP, r²SCAN, valence states, YScAl16Hg2O28 (F2-1), 48 atoms, 500 eV, 4×4×3 k-points: 11.0 min on 16 virtual CPU cores (AMD EPYC)
VASP, LAK, valence states, YScAl16Hg2O28 (F2-1), 48 atoms, 500 eV, 4×4×3 k-points: 14.0 min on 16 virtual CPU cores (AMD EPYC)
VASP, r²SCAN, valence states, Al2O3, 10 atoms, 500 eV, 8×7×6 k-points: 1.2 min on 16 virtual CPU cores (AMD EPYC)
VASP, LAK, valence states, Al2O3, 10 atoms, 500 eV, 8×7×6 k-points: 1.4 min on 16 virtual CPU cores (AMD EPYC)
VASP, r²SCAN, valence states, Y3Al5O12, 80 atoms, 500 eV, 3×3×3 k-points: 6.8 min on 16 virtual CPU cores (AMD EPYC)
VASP, LAK, valence states, Y3Al5O12, 80 atoms, 500 eV, 3×3×3 k-points: 14.0 min on 16 virtual CPU cores (Intel(R) Xeon(R) Processor @ 2.80GHz)
VASP, r²SCAN, valence states, Sc2O3, 40 atoms, 500 eV, 4×4×4 k-points: 3.7 min on 16 virtual CPU cores (AMD EPYC)
VASP, LAK, valence states, Sc2O3, 40 atoms, 500 eV, 4×4×4 k-points: 4.7 min on 16 virtual CPU cores (AMD EPYC)
VASP, r²SCAN, valence states, HgO, 8 atoms, 500 eV, 8×5×4 k-points: 0.73 min on 16 virtual CPU cores (AMD EPYC)
VASP, LAK, valence states, HgO, 8 atoms, 500 eV, 8×5×4 k-points: 1.2 min on 16 virtual CPU cores (AMD EPYC)
VASP, r²SCAN, valence states, Hg, 1 atoms, 500 eV, 13×13×13 k-points: 0.58 min on 16 virtual CPU cores (AMD EPYC)
VASP, LAK, valence states, Hg, 1 atoms, 500 eV, 13×13×13 k-points: 0.73 min on 16 virtual CPU cores (AMD EPYC)
```

## X-ray absorption at the K edges of YScAl16Hg2O28, polymorph F2

At a K edge an X-ray lifts a 1s electron into the empty states that have p character at the same atom. The edge's place follows the atom's charge, and its shape the neighbours' arrangement, so it is a fingerprint of the site that needs no long-range order. An electron-loss spectrum at small angles has the same shape.

The hole pulls those states down, so it is put in. For each absorbing site a supercell is converged in r²SCAN at a cutoff of 450 eV, with the atoms held and one electron taken from that atom's 1s shell. With that density held, many more bands are found on a mesh at least as fine, and VASP sums the dipole transitions into the imaginary permittivity ε₂. It prints that multiplied by the factor CH_AMPLIFICATION, and the cross-section is σ = ωε₂V/c, with V the supercell's volume.

A transition's energy is the cost of making the hole, plus the empty level's own energy, which in a metal is counted from the Fermi level. That holds a constant of the absorber's PAW file, so only differences between crystals have meaning. The absorbing atom can have a fuller PAW file than the others, with its hole or without, so one supercell's energy and count of electrons can differ from one absorbing element to the next. The holes are made on sites that are picked to differ in the ground state's core levels and in neighbours, and each stands for the sites that are most like it in both. Quadrupole transitions, spin–orbit coupling, vibrations, multiplets and the hole's lifetime are left out.

Ordering of polymorph F2: F2-1, P1, 48 atoms, standing for orderings with 99% of the polymorph's weight at 300 K. Taken as metals: Hg.

For reference, Al2O3, Y3Al5O12, Sc2O3, HgO and Hg are relaxed in the same way and put through the same calculation. They made up the lowest mixture of competing phases at 0 K in the learned potential of the structure search. DFT may favour another mixture, so a sample that split could hold other phases, with other spectra.

### YScAl16Hg2O28, polymorph F2, ordering F2-1

Within 0.02 Å its space group is P1, and its cell of 48 atoms has these vectors in Å, which fix x, y and z: a₁ = (7.2049, 0.0022, -0.0114); a₂ = (-0.9495, 7.3514, 0.0041); a₃ = (-1.1097, -1.3065, 9.4514). Each atom's number in VASP's tables for this cell (a supercell has its own), its site and its fractional coordinates are:

(This output is printed above, under “Field gradients at the nuclei of YScAl16Hg2O28, polymorph F2”.)

(This table is printed above, under “NMR shieldings of YScAl16Hg2O28, polymorph F2”.)

Its holes are made in a supercell of 96 atoms, in which a hole's images lie at least 9.7 Å away. The electron leaves the cell, whose charge a uniform background cancels.

With this electronic permittivity, from r²SCAN for independent particles, the images' energy is 0.585 eV.

```
  frequency dependent      REAL DIELECTRIC FUNCTION (independent particle, no local field effects) density-density
     E(ev)        X           Y           Z
  ------------------------------------------------
    0.000000    3.330128    3.889712    3.372098
```

Only the diagonal is shown and used.

A hole in O1's 1s shell, on a 2×2×2 mesh. The settings with the hole are below, and then the last cycles without it and with it.

(This output is printed above, under “Core-level photoemission of YScAl16Hg2O28, polymorph F2”.)

The transitions use 832 bands on a 3×3×3 mesh, and are amplified 10000 times. These are VASP's rows round the strongest, with the energy in eV on its own scale and ε₂ along xx, yy and zz, cut of the off-diagonal columns, which aren't used:

```
    527.156673328967      0.828654621528      0.205354992052      0.320167757888
    527.182293812976      0.726003725596      0.245100323387      0.342640810693
    527.207914296984      0.725081377579      0.351420825380      0.406394349302
    527.233534780992      0.894475611525      0.497992964742      0.503992232214
    527.259155265000      1.120809833766      0.584822767555      0.579417945529
    527.284775749009      1.256654992682      0.602714200572      0.609162196837
    527.310396233017      1.231820652802      0.636957445273      0.629275960052
    527.336016717025      1.047226495416      0.674077267899      0.635465519190
    527.361637201033      0.845380078152      0.663601952948      0.604032792570
    527.387257685042      0.798999382290      0.675020628838      0.567931903388
    527.412878169050      0.843617947024      0.732950085806      0.531904244498
    527.438498653058      0.758378185484      0.721251768038      0.455577297476
    527.464119137066      0.521365896322      0.602305376600      0.367795472420
```

In the strongest row the mean of xx, yy and zz is 0.833, so before any further broadening σ = 527.3 eV × (0.833/10000) × 1001 Å³/(ħc = 1973.3 eV Å) = 2.23 Mb, as 1 Å² is 100 Mb. The table's scale differs from the bands' by a constant, and on theirs that row is at 12.61 eV.

With the PAW file's arbitrary constant, the hole changes the energy by (-1243.928) − (-1111.287) = -132.642 eV, and the lowest empty level is at 7.589 eV. So on the scale with that constant, which isn't the photon's energy, the transitions begin at -125.053 eV. This site stands for O1, O9, O28.

A hole in O4's 1s shell, on a 2×2×2 mesh. The settings with the hole are below, and then the last cycles without it and with it.

(This output is printed above, under “Core-level photoemission of YScAl16Hg2O28, polymorph F2”.)

The transitions use 832 bands on a 3×3×3 mesh, and are amplified 10000 times. These are VASP's rows round the strongest, with the energy in eV on its own scale and ε₂ along xx, yy and zz, cut of the off-diagonal columns, which aren't used:

```
    528.064054573523      0.502801853837      0.577375074098      0.394670832505
    528.089852619223      0.425070033314      0.434920457294      0.354270949912
    528.115650664924      0.407411526387      0.392916569150      0.368068592854
    528.141448710624      0.526886692687      0.521108336959      0.491392169019
    528.167246756324      0.751203117702      0.664266300257      0.716240431079
    528.193044802025      0.928340523335      0.681076171849      0.935365121598
    528.218842847725      0.979570431170      0.645971300790      1.017983924316
    528.244640893426      1.014879930324      0.658830887852      0.925530481559
    528.270438939126      1.147955993807      0.673209687541      0.756901647890
    528.296236984826      1.308159230151      0.615160165211      0.623585473425
    528.322035030527      1.338098669950      0.526518801931      0.562008939599
    528.347833076227      1.232492050602      0.528231259195      0.563910629288
    528.373631121928      1.095121963632      0.639033671179      0.579457432115
```

In the strongest row the mean of xx, yy and zz is 0.881, so before any further broadening σ = 528.2 eV × (0.881/10000) × 1001 Å³/(ħc = 1973.3 eV Å) = 2.36 Mb, as 1 Å² is 100 Mb. The table's scale differs from the bands' by a constant, and on theirs that row is at 13.51 eV.

With the PAW file's arbitrary constant, the hole changes the energy by (-1243.404) − (-1111.281) = -132.124 eV, and the lowest empty level is at 7.624 eV. So on the scale with that constant, which isn't the photon's energy, the transitions begin at -124.500 eV. This site stands for O4, O6, O8, O13, O22.

A hole in O11's 1s shell, on a 2×2×2 mesh. The settings with the hole are below, and then the last cycles without it and with it.

(This output is printed above, under “Core-level photoemission of YScAl16Hg2O28, polymorph F2”.)

The transitions use 832 bands on a 3×3×3 mesh, and are amplified 10000 times. These are VASP's rows round the strongest, with the energy in eV on its own scale and ε₂ along xx, yy and zz, cut of the off-diagonal columns, which aren't used:

```
    521.339073133909      0.000489100608      0.113267643962      0.015865467322
    521.364726779563      0.002123526060      0.527038768279      0.073197657491
    521.390380425216      0.005574665005      1.559809364700      0.213372082095
    521.416034070870      0.009228395414      3.101265196667      0.414259404739
    521.441687716524      0.011093966899      4.501213615657      0.584709647753
    521.467341362177      0.013248748644      5.300790282473      0.680048532553
    521.492995007831      0.018280845205      5.550990173080      0.729921285193
    521.518648653485      0.022323898889      5.156807400993      0.710163342164
    521.544302299138      0.019055243681      3.778006026095      0.539321113555
    521.569955944792      0.010319233067      1.910519321005      0.277856453000
    521.595609590446      0.003412467588      0.614071838331      0.089991577568
    521.621263236099      0.000677950010      0.120613737369      0.017716688071
    521.646916881753      0.000080339667      0.014232053943      0.002090464701
```

In the strongest row the mean of xx, yy and zz is 2.1, so before any further broadening σ = 521.5 eV × (2.1/10000) × 1001 Å³/(ħc = 1973.3 eV Å) = 5.56 Mb, as 1 Å² is 100 Mb. The table's scale differs from the bands' by a constant, and on theirs that row is at 6.79 eV.

With the PAW file's arbitrary constant, the hole changes the energy by (-1244.744) − (-1111.281) = -133.463 eV, and the lowest empty level is at 6.717 eV. So on the scale with that constant, which isn't the photon's energy, the transitions begin at -126.746 eV. This site stands for O11.

A hole in O16's 1s shell, on a 2×2×2 mesh. The settings with the hole are below, and then the last cycles without it and with it.

(This output is printed above, under “Core-level photoemission of YScAl16Hg2O28, polymorph F2”.)

The transitions use 832 bands on a 3×3×3 mesh, and are amplified 10000 times. These are VASP's rows round the strongest, with the energy in eV on its own scale and ε₂ along xx, yy and zz, cut of the off-diagonal columns, which aren't used:

```
    522.818194169018      0.550304733185      0.021297537962      0.051218375320
    522.844044333201      0.532929580278      0.057171865816      0.066116841054
    522.869894497383      0.763185705195      0.158404619693      0.137608240984
    522.895744661566      1.051788104770      0.376996688131      0.380608432167
    522.921594825748      1.177431475132      0.765452122800      0.876623772830
    522.947444989931      1.108426345589      1.249870237446      1.493521078450
    522.973295154113      0.918042899876      1.538085759302      1.854928410385
    522.999145318296      0.682676319042      1.346231537557      1.637647319008
    523.024995482478      0.451093410231      0.797200060487      0.999516197604
    523.050845646660      0.271659254496      0.314024429090      0.421187300991
    523.076695810843      0.156594031689      0.087380504461      0.127626912818
    523.102545975025      0.077410585455      0.020570878039      0.030408907493
    523.128396139208      0.027501970083      0.004711317645      0.006872812648
```

In the strongest row the mean of xx, yy and zz is 1.44, so before any further broadening σ = 523.0 eV × (1.44/10000) × 1001 Å³/(ħc = 1973.3 eV Å) = 3.81 Mb, as 1 Å² is 100 Mb. The table's scale differs from the bands' by a constant, and on theirs that row is at 8.27 eV.

With the PAW file's arbitrary constant, the hole changes the energy by (-1243.653) − (-1111.282) = -132.371 eV, and the lowest empty level is at 7.275 eV. So on the scale with that constant, which isn't the photon's energy, the transitions begin at -125.097 eV. This site stands for O2, O16.

A hole in O17's 1s shell, on a 2×2×2 mesh. The settings with the hole are below, and then the last cycles without it and with it.

(This output is printed above, under “Core-level photoemission of YScAl16Hg2O28, polymorph F2”.)

The transitions use 832 bands on a 3×3×3 mesh, and are amplified 10000 times. These are VASP's rows round the strongest, with the energy in eV on its own scale and ε₂ along xx, yy and zz, cut of the off-diagonal columns, which aren't used:

```
    527.165381002601      0.696376702073      1.765082893468      0.334052606656
    527.191015250907      0.749605349074      1.707716306870      0.325039848503
    527.216649499212      0.795198666725      1.672076663609      0.290928485953
    527.242283747518      0.885574959711      1.824279921118      0.259920788999
    527.267917995823      0.926154257866      2.042478269137      0.255719506697
    527.293552244129      0.855388004769      2.338231786323      0.300668588360
    527.319186492435      0.737702008365      2.727438258366      0.388324308605
    527.344820740740      0.606066010017      2.698282506896      0.477233984066
    527.370454989046      0.503834095154      2.118798832342      0.548940508781
    527.396089237352      0.512520343864      1.516065261671      0.584798161575
    527.421723485657      0.620117578611      1.133652748384      0.566335927264
    527.447357733963      0.740594143679      0.945146204565      0.523211740504
    527.472991982268      0.832628456956      0.902541820356      0.485424314829
```

In the strongest row the mean of xx, yy and zz is 1.28, so before any further broadening σ = 527.3 eV × (1.28/10000) × 1001 Å³/(ħc = 1973.3 eV Å) = 3.44 Mb, as 1 Å² is 100 Mb. The table's scale differs from the bands' by a constant, and on theirs that row is at 12.62 eV.

With the PAW file's arbitrary constant, the hole changes the energy by (-1243.088) − (-1111.278) = -131.811 eV, and the lowest empty level is at 7.691 eV. So on the scale with that constant, which isn't the photon's energy, the transitions begin at -124.119 eV. This site stands for O3, O10, O12, O14, O17, O21, O24.

A hole in O19's 1s shell, on a 2×2×2 mesh. The settings with the hole are below, and then the last cycles without it and with it.

(This output is printed above, under “Core-level photoemission of YScAl16Hg2O28, polymorph F2”.)

The transitions use 832 bands on a 3×3×3 mesh, and are amplified 10000 times. These are VASP's rows round the strongest, with the energy in eV on its own scale and ε₂ along xx, yy and zz, cut of the off-diagonal columns, which aren't used:

```
    527.118475060222      0.724409022733      0.888216988882      0.726921964986
    527.144090501013      0.765269019329      1.012274128733      0.738468533671
    527.169705941804      0.783431911504      1.105039290941      0.559943329773
    527.195321382594      0.903161751895      1.210068289251      0.400942347114
    527.220936823385      1.097917174163      1.361906712479      0.437903217912
    527.246552264176      1.205990938085      1.614381640831      0.584888661646
    527.272167704966      1.137005473071      1.981745872420      0.623591920499
    527.297783145757      0.942584765808      2.262234294827      0.516489408641
    527.323398586547      0.718417699247      2.109700362494      0.403416646621
    527.349014027338      0.539510959971      1.568196513407      0.371067754955
    527.374629468129      0.435461953064      1.094811166624      0.433226222226
    527.400244908919      0.407971640013      0.931828140273      0.550099895783
    527.425860349710      0.437208398618      0.916932201687      0.629716075645
```

In the strongest row the mean of xx, yy and zz is 1.25, so before any further broadening σ = 527.3 eV × (1.25/10000) × 1001 Å³/(ħc = 1973.3 eV Å) = 3.34 Mb, as 1 Å² is 100 Mb. The table's scale differs from the bands' by a constant, and on theirs that row is at 12.57 eV.

With the PAW file's arbitrary constant, the hole changes the energy by (-1242.489) − (-1111.278) = -131.212 eV, and the lowest empty level is at 7.502 eV. So on the scale with that constant, which isn't the photon's energy, the transitions begin at -123.709 eV. This site stands for O7, O15, O19, O23.

A hole in O25's 1s shell, on a 2×2×2 mesh. The settings with the hole are below, and then the last cycles without it and with it.

(This output is printed above, under “Core-level photoemission of YScAl16Hg2O28, polymorph F2”.)

The transitions use 832 bands on a 3×3×3 mesh, and are amplified 10000 times. These are VASP's rows round the strongest, with the energy in eV on its own scale and ε₂ along xx, yy and zz, cut of the off-diagonal columns, which aren't used:

```
    527.899866632310      0.224253725002      0.356282241650      0.503293740041
    527.925507512922      0.297621574812      0.343281418770      0.525964174870
    527.951148393534      0.451399890822      0.389217217635      0.568220515044
    527.976789274146      0.682037502833      0.524054147035      0.655238968150
    528.002430154758      0.949003720652      0.693739809107      0.701018987339
    528.028071035370      1.216917827580      0.805523417039      0.636230781250
    528.053711915983      1.365245001439      0.812344579171      0.533729532737
    528.079352796595      1.250932187605      0.772236914895      0.504919752822
    528.104993677207      0.980609893064      0.790128363508      0.575384491424
    528.130634557819      0.797248979106      0.852009286595      0.693846882892
    528.156275438431      0.733697305051      0.892617212090      0.814760761381
    528.181916319043      0.681032780397      0.930325376461      0.877511817730
    528.207557199656      0.616053878909      0.920851902088      0.821386644102
```

In the strongest row the mean of xx, yy and zz is 0.904, so before any further broadening σ = 528.1 eV × (0.904/10000) × 1001 Å³/(ħc = 1973.3 eV Å) = 2.42 Mb, as 1 Å² is 100 Mb. The table's scale differs from the bands' by a constant, and on theirs that row is at 13.35 eV.

With the PAW file's arbitrary constant, the hole changes the energy by (-1243.537) − (-1111.279) = -132.258 eV, and the lowest empty level is at 7.568 eV. So on the scale with that constant, which isn't the photon's energy, the transitions begin at -124.690 eV. This site stands for O5, O18, O20, O25, O27.

A hole in O26's 1s shell, on a 2×2×2 mesh. The settings with the hole are below, and then the last cycles without it and with it.

(This output is printed above, under “Core-level photoemission of YScAl16Hg2O28, polymorph F2”.)

The transitions use 832 bands on a 3×3×3 mesh, and are amplified 10000 times. These are VASP's rows round the strongest, with the energy in eV on its own scale and ε₂ along xx, yy and zz, cut of the off-diagonal columns, which aren't used:

```
    525.774335024225      0.393120138205      0.134465952930      1.679937862096
    525.799955986656      0.357656867768      0.111422941917      1.697718716301
    525.825576949088      0.279206830089      0.087657332927      1.685924311378
    525.851197911520      0.246247838400      0.093666035747      2.129768837722
    525.876818873951      0.266623441041      0.135724793020      3.047849590086
    525.902439836383      0.290436901221      0.187410773849      3.840067445096
    525.928060798815      0.279126330283      0.212480993703      3.845227922625
    525.953681761247      0.243140192188      0.207688659279      3.209033312389
    525.979302723678      0.215875922235      0.215034364142      2.643722736768
    526.004923686110      0.198314139236      0.274151477182      2.316862584398
    526.030544648542      0.173906808220      0.386042409561      1.934245110985
    526.056165610973      0.138049366998      0.513359976685      1.428324653825
    526.081786573405      0.107329641906      0.610014059403      1.009711052862
```

In the strongest row the mean of xx, yy and zz is 1.45, so before any further broadening σ = 525.9 eV × (1.45/10000) × 1001 Å³/(ħc = 1973.3 eV Å) = 3.86 Mb, as 1 Å² is 100 Mb. The table's scale differs from the bands' by a constant, and on theirs that row is at 11.22 eV.

With the PAW file's arbitrary constant, the hole changes the energy by (-1242.080) − (-1111.277) = -130.802 eV, and the lowest empty level is at 7.552 eV. So on the scale with that constant, which isn't the photon's energy, the transitions begin at -123.250 eV. This site stands for O26.

A hole in Al1's 1s shell, on a 2×2×2 mesh. The settings with the hole are below, and then the last cycles without it and with it.

```
ENCUT = 450
LREAL = Auto
NBANDS = 281
ISMEAR = 0
SIGMA = 0.03
NELECT = 532.0
METAGGA = R2SCAN
ICORELEVEL = 2
CLNT = 2
CLN = 1
CLL = 0
CLZ = 1

       N       E                     dE             d eps       ncg     rms          rms(c)
DAV:   7    -0.111119505592E+04   -0.69620E-04   -0.10705E-03  5384   0.112E-01    0.162E-01
DAV:   8    -0.111119514781E+04   -0.91889E-04   -0.38233E-04  3760   0.553E-02
   1 F= -.11111951E+04 E0= -.11111951E+04  d E =-.375588E-18
the core state eigenenergies are
  57-  1s  -1523.1411

       N       E                     dE             d eps       ncg     rms          rms(c)
DAV:  46    -0.150264618068E+04   -0.16289E-04   -0.21498E-03  3040   0.689E-02    0.155E+00
DAV:  47    -0.150264624845E+04   -0.67768E-04   -0.89049E-04  3048   0.712E-02
   1 F= -.15026462E+04 E0= -.15026462E+04  d E =-.799520E-33
```

The transitions use 832 bands on a 3×3×3 mesh, and are amplified 90000 times. These are VASP's rows round the strongest, with the energy in eV on its own scale and ε₂ along xx, yy and zz, cut of the off-diagonal columns, which aren't used:

```
   1521.436491195477      0.335826843784      0.952339658308      0.645810043100
   1521.471777731398      0.402009227973      1.175172279197      0.785056828434
   1521.507064267318      0.326949288333      0.873901378785      0.566999069079
   1521.542350803239      0.384597940961      0.600441886849      0.332241374264
   1521.577637339159      0.637734901645      0.974362679102      0.363190320966
   1521.612923875080      0.635081737935      1.794492448371      0.542350128036
   1521.648210411000      0.334955874859      2.133589796132      0.580942186488
   1521.683496946921      0.106711779758      1.384118024869      0.363868112366
   1521.718783482841      0.020958831725      0.401827954247      0.105993144595
   1521.754070018761      0.005940815975      0.056968018676      0.013448162001
   1521.789356554682      0.024430632754      0.065886044977      0.007090203734
   1521.824643090602      0.065389695893      0.177652172487      0.024724178581
   1521.859929626523      0.083769866550      0.266620884589      0.050661901754
```

In the strongest row the mean of xx, yy and zz is 1.02, so before any further broadening σ = 1521.6 eV × (1.02/90000) × 1001 Å³/(ħc = 1973.3 eV Å) = 0.872 Mb, as 1 Å² is 100 Mb. The table's scale differs from the bands' by a constant, and on theirs that row is at 10.11 eV.

With the PAW file's arbitrary constant, the hole changes the energy by (-1502.646) − (-1111.195) = -391.451 eV, and the lowest empty level is at 7.566 eV. So on the scale with that constant, which isn't the photon's energy, the transitions begin at -383.885 eV. This site stands for Al1, Al10, Al13.

The K edge of Al3 gave nothing, since the electrons didn't settle.

A hole in Al6's 1s shell, on a 2×2×2 mesh. The settings with the hole are below, and then the last cycles without it and with it.

```
ENCUT = 450
LREAL = Auto
NBANDS = 281
ISMEAR = 0
SIGMA = 0.03
NELECT = 532.0
METAGGA = R2SCAN
ICORELEVEL = 2
CLNT = 2
CLN = 1
CLL = 0
CLZ = 1

       N       E                     dE             d eps       ncg     rms          rms(c)
DAV:   8    -0.111123194840E+04   -0.33333E-03   -0.26044E-04  2952   0.490E-02    0.450E-02
DAV:   9    -0.111123198137E+04   -0.32976E-04   -0.62554E-05  2464   0.479E-02
   1 F= -.11112320E+04 E0= -.11112320E+04  d E =-.660918E-13
the core state eigenenergies are
  57-  1s  -1523.8922

       N       E                     dE             d eps       ncg     rms          rms(c)
DAV:  52    -0.150217877413E+04    0.19805E-03   -0.45288E-03  5776   0.182E-01    0.539E-01
DAV:  53    -0.150217885435E+04   -0.80217E-04   -0.75983E-04  4296   0.699E-02
   1 F= -.15021789E+04 E0= -.15021789E+04  d E =-.255453E-39
```

The transitions use 832 bands on a 3×3×3 mesh, and are amplified 90000 times. These are VASP's rows round the strongest, with the energy in eV on its own scale and ε₂ along xx, yy and zz, cut of the off-diagonal columns, which aren't used:

```
   1524.409905998832      0.704583883006      0.390930235880      1.096711455357
   1524.445186954897      0.544774920524      0.325211212833      0.733625433483
   1524.480467910961      0.322466980489      0.255215301218      0.427783804119
   1524.515748867026      0.359477491755      0.248295124928      0.371527518453
   1524.551029823090      0.736822506897      0.304062696024      0.621973332978
   1524.586310779155      1.064416846984      0.387812804277      1.034719746529
   1524.621591735220      1.001304311427      0.473880632909      1.120688327947
   1524.656872691284      0.755056170928      0.530097987413      0.811150418598
   1524.692153647349      0.584914955363      0.575528378906      0.582519467609
   1524.727434603413      0.448007911492      0.559851452667      0.500974451281
   1524.762715559478      0.378321147362      0.591939018792      0.516408888379
   1524.797996515543      0.475203188108      0.626634301629      0.624591486379
   1524.833277471607      0.606438746454      0.490789954546      0.719168341156
```

In the strongest row the mean of xx, yy and zz is 0.865, so before any further broadening σ = 1524.6 eV × (0.865/90000) × 1001 Å³/(ħc = 1973.3 eV Å) = 0.744 Mb, as 1 Å² is 100 Mb. The table's scale differs from the bands' by a constant, and on theirs that row is at 13.08 eV.

With the PAW file's arbitrary constant, the hole changes the energy by (-1502.179) − (-1111.232) = -390.947 eV, and the lowest empty level is at 7.596 eV. So on the scale with that constant, which isn't the photon's energy, the transitions begin at -383.351 eV. This site stands for Al6.

A hole in Al8's 1s shell, on a 2×2×2 mesh. The settings with the hole are below, and then the last cycles without it and with it.

```
ENCUT = 450
LREAL = Auto
NBANDS = 281
ISMEAR = 0
SIGMA = 0.03
NELECT = 532.0
METAGGA = R2SCAN
ICORELEVEL = 2
CLNT = 2
CLN = 1
CLL = 0
CLZ = 1

       N       E                     dE             d eps       ncg     rms          rms(c)
DAV:   8    -0.111123112715E+04   -0.51558E-03   -0.33505E-04  3200   0.615E-02    0.391E-02
DAV:   9    -0.111123110634E+04    0.20817E-04   -0.66780E-05  2464   0.483E-02
   1 F= -.11112311E+04 E0= -.11112311E+04  d E =-.267690E-17
the core state eigenenergies are
  57-  1s  -1523.7690

       N       E                     dE             d eps       ncg     rms          rms(c)
DAV:  35    -0.150232199400E+04    0.20446E-02   -0.39116E-03  5408   0.167E-01    0.836E-01
DAV:  36    -0.150232204022E+04   -0.46220E-04   -0.53541E-04  3560   0.646E-02
   1 F= -.15023220E+04 E0= -.15023220E+04  d E =-.709231E-20
```

The transitions use 832 bands on a 3×3×3 mesh, and are amplified 90000 times. These are VASP's rows round the strongest, with the energy in eV on its own scale and ε₂ along xx, yy and zz, cut of the off-diagonal columns, which aren't used:

```
   1524.563319392516      0.468765694493      0.422330852569      1.373811148791
   1524.598572683935      0.448377551371      0.436246163466      1.296907368584
   1524.633825975354      0.512226370581      0.458895744960      1.226079640878
   1524.669079266773      0.680252407132      0.559243089612      1.191654410632
   1524.704332558191      0.680799947578      0.649526340954      0.924459119806
   1524.739585849610      0.592906169119      0.805609744334      0.836163965454
   1524.774839141029      0.555967500410      0.971980528664      1.061168046998
   1524.810092432448      0.465301735920      0.951210686153      1.053829943641
   1524.845345723867      0.360947398995      0.926122830763      0.926395675229
   1524.880599015286      0.384973598277      0.847692918528      0.871560607153
   1524.915852306705      0.409507346762      0.797624768865      0.741168268644
   1524.951105598124      0.380825298200      0.739185001675      0.534931909615
   1524.986358889543      0.435770770739      0.604499228668      0.411271275652
```

In the strongest row the mean of xx, yy and zz is 0.863, so before any further broadening σ = 1524.8 eV × (0.863/90000) × 1001 Å³/(ħc = 1973.3 eV Å) = 0.742 Mb, as 1 Å² is 100 Mb. The table's scale differs from the bands' by a constant, and on theirs that row is at 13.23 eV.

With the PAW file's arbitrary constant, the hole changes the energy by (-1502.322) − (-1111.231) = -391.091 eV, and the lowest empty level is at 7.668 eV. So on the scale with that constant, which isn't the photon's energy, the transitions begin at -383.423 eV. This site stands for Al2, Al3, Al8, Al12.

A hole in Al9's 1s shell, on a 2×2×2 mesh. The settings with the hole are below, and then the last cycles without it and with it.

```
ENCUT = 450
LREAL = Auto
NBANDS = 281
ISMEAR = 0
SIGMA = 0.03
NELECT = 532.0
METAGGA = R2SCAN
ICORELEVEL = 2
CLNT = 2
CLN = 1
CLL = 0
CLZ = 1

       N       E                     dE             d eps       ncg     rms          rms(c)
DAV:   8    -0.111122120403E+04   -0.29359E-03   -0.28052E-04  3128   0.508E-02    0.500E-02
DAV:   9    -0.111122125162E+04   -0.47581E-04   -0.76821E-05  2464   0.512E-02
   1 F= -.11112213E+04 E0= -.11112213E+04  d E =-.343666E-13
the core state eigenenergies are
  57-  1s  -1523.4725

       N       E                     dE             d eps       ncg     rms          rms(c)
DAV:  43    -0.150251018507E+04   -0.10771E-03   -0.82037E-04  3856   0.651E-02    0.864E-01
DAV:  44    -0.150251023691E+04   -0.51838E-04   -0.28988E-04  2776   0.447E-02
   1 F= -.15025102E+04 E0= -.15025102E+04  d E =-.468660E-47
```

The transitions use 832 bands on a 3×3×3 mesh, and are amplified 90000 times. These are VASP's rows round the strongest, with the energy in eV on its own scale and ε₂ along xx, yy and zz, cut of the off-diagonal columns, which aren't used:

```
   1523.701684815695      0.720163880333      0.236859339149      0.464560045636
   1523.736957589682      0.650365750052      0.262246083249      0.468092820765
   1523.772230363669      0.600351204656      0.203932442028      0.358486738262
   1523.807503137657      0.624047361609      0.164204726924      0.301793968678
   1523.842775911644      0.824558479147      0.190144990223      0.406519066867
   1523.878048685631      1.174277494215      0.252076242012      0.575626151729
   1523.913321459619      1.413042311874      0.239587192887      0.572789907241
   1523.948594233606      1.296592331841      0.146671122860      0.384596590558
   1523.983867007593      1.098228296192      0.112921827406      0.287758579763
   1524.019139781580      0.895935455931      0.106890994753      0.264916542135
   1524.054412555568      0.713950871734      0.075869772611      0.212222359350
   1524.089685329555      0.680514315259      0.066412931469      0.207024528178
   1524.124958103542      0.610651113060      0.067791331911      0.190122237899
```

In the strongest row the mean of xx, yy and zz is 0.742, so before any further broadening σ = 1523.9 eV × (0.742/90000) × 1001 Å³/(ħc = 1973.3 eV Å) = 0.637 Mb, as 1 Å² is 100 Mb. The table's scale differs from the bands' by a constant, and on theirs that row is at 12.37 eV.

With the PAW file's arbitrary constant, the hole changes the energy by (-1502.510) − (-1111.221) = -391.289 eV, and the lowest empty level is at 7.608 eV. So on the scale with that constant, which isn't the photon's energy, the transitions begin at -383.681 eV. This site stands for Al4, Al5, Al7, Al9, Al15, Al16.

A hole in Al11's 1s shell, on a 2×2×2 mesh. The settings with the hole are below, and then the last cycles without it and with it.

```
ENCUT = 450
LREAL = Auto
NBANDS = 281
ISMEAR = 0
SIGMA = 0.03
NELECT = 532.0
METAGGA = R2SCAN
ICORELEVEL = 2
CLNT = 2
CLN = 1
CLL = 0
CLZ = 1

       N       E                     dE             d eps       ncg     rms          rms(c)
DAV:   9    -0.111123239231E+04   -0.16303E-03   -0.11603E-04  2504   0.561E-02    0.365E-02
DAV:  10    -0.111123246683E+04   -0.74523E-04   -0.19511E-04  2672   0.527E-02
   1 F= -.11112325E+04 E0= -.11112325E+04  d E =-.496756E-11
the core state eigenenergies are
  57-  1s  -1523.7120

       N       E                     dE             d eps       ncg     rms          rms(c)
DAV:  28    -0.150236141480E+04    0.24343E-03   -0.52350E-04  3864   0.716E-02    0.125E+00
DAV:  29    -0.150236133160E+04    0.83198E-04   -0.30661E-04  3288   0.717E-02
   1 F= -.15023613E+04 E0= -.15023613E+04  d E =-.486603E-34
```

The transitions use 832 bands on a 3×3×3 mesh, and are amplified 90000 times. These are VASP's rows round the strongest, with the energy in eV on its own scale and ε₂ along xx, yy and zz, cut of the off-diagonal columns, which aren't used:

```
   1524.777790176493      0.435620812158      0.139629459077      0.724843071838
   1524.813051662748      0.578591780719      0.197051146413      0.725320809970
   1524.848313149004      0.711144762044      0.274116759886      0.620109572999
   1524.883574635259      0.674450636137      0.270797284384      0.565906120710
   1524.918836121514      0.556964963405      0.249379614947      0.569922110174
   1524.954097607769      0.577701923649      0.357412837680      0.752361074013
   1524.989359094025      0.657567488315      0.515410832366      1.071313157237
   1525.024620580280      0.569983967695      0.538126564347      0.984759475725
   1525.059882066535      0.577891331792      0.549119363687      0.795316711939
   1525.095143552790      0.698594988470      0.618513186835      0.743192854919
   1525.130405039046      0.695282854410      0.677517498874      0.701830107768
   1525.165666525301      0.639432368670      0.655531800277      0.719077359056
   1525.200928011556      0.679018320439      0.589259461449      0.708008669719
```

In the strongest row the mean of xx, yy and zz is 0.748, so before any further broadening σ = 1525.0 eV × (0.748/90000) × 1001 Å³/(ħc = 1973.3 eV Å) = 0.643 Mb, as 1 Å² is 100 Mb. The table's scale differs from the bands' by a constant, and on theirs that row is at 13.45 eV.

With the PAW file's arbitrary constant, the hole changes the energy by (-1502.361) − (-1111.232) = -391.129 eV, and the lowest empty level is at 7.314 eV. So on the scale with that constant, which isn't the photon's energy, the transitions begin at -383.815 eV. This site stands for Al11.

The K edge of Al13 gave nothing, since the electrons didn't settle.

A hole in Al14's 1s shell, on a 2×2×2 mesh. The settings with the hole are below, and then the last cycles without it and with it.

```
ENCUT = 450
LREAL = Auto
NBANDS = 281
ISMEAR = 0
SIGMA = 0.03
NELECT = 532.0
METAGGA = R2SCAN
ICORELEVEL = 2
CLNT = 2
CLN = 1
CLL = 0
CLZ = 1

       N       E                     dE             d eps       ncg     rms          rms(c)
DAV:   8    -0.111122553304E+04   -0.43118E-03   -0.36394E-04  3512   0.548E-02    0.493E-02
DAV:   9    -0.111122553272E+04    0.32176E-06   -0.63874E-05  2464   0.495E-02
   1 F= -.11112255E+04 E0= -.11112255E+04  d E =-.853495E-11
the core state eigenenergies are
  57-  1s  -1523.8986

       N       E                     dE             d eps       ncg     rms          rms(c)
DAV:  42    -0.150207884043E+04   -0.31555E-03   -0.11506E-03  3376   0.647E-02    0.168E+00
DAV:  43    -0.150207875119E+04    0.89241E-04   -0.28764E-04  2592   0.477E-02
   1 F= -.15020788E+04 E0= -.15020788E+04  d E =-.927915E-33
```

The transitions use 832 bands on a 3×3×3 mesh, and are amplified 90000 times. These are VASP's rows round the strongest, with the energy in eV on its own scale and ε₂ along xx, yy and zz, cut of the off-diagonal columns, which aren't used:

```
   1521.844661453942      0.065607321758      0.133069926765      0.125392993929
   1521.879967799929      0.061162120992      0.151449071162      0.188889755486
   1521.915274145917      0.082664921867      0.179183335180      0.270565049426
   1521.950580491904      0.105244642736      0.223428703099      0.255254552428
   1521.985886837891      0.274015179003      0.608697944753      0.397734715262
   1522.021193183878      0.713368136002      1.578743557713      0.988908038513
   1522.056499529865      0.911465160599      1.992392658381      1.309959278903
   1522.091805875853      0.517042807931      1.097020637640      0.769219816629
   1522.127112221840      0.146897822116      0.308490697555      0.240855306603
   1522.162418567827      0.051592912377      0.198055400678      0.094111803094
   1522.197724913814      0.057740077776      0.293911016933      0.080074793422
   1522.233031259801      0.083273440119      0.297630185468      0.106208948657
   1522.268337605788      0.169789624457      0.265356021527      0.287003515726
```

In the strongest row the mean of xx, yy and zz is 1.4, so before any further broadening σ = 1522.1 eV × (1.4/90000) × 1001 Å³/(ħc = 1973.3 eV Å) = 1.21 Mb, as 1 Å² is 100 Mb. The table's scale differs from the bands' by a constant, and on theirs that row is at 10.51 eV.

With the PAW file's arbitrary constant, the hole changes the energy by (-1502.079) − (-1111.226) = -390.853 eV, and the lowest empty level is at 7.636 eV. So on the scale with that constant, which isn't the photon's energy, the transitions begin at -383.218 eV. This site stands for Al14.

A hole in Sc1's 1s shell, on a 2×2×2 mesh. The settings with the hole are below, and then the last cycles without it and with it.

```
ENCUT = 450
LREAL = Auto
NBANDS = 277
ISMEAR = 0
SIGMA = 0.03
METAGGA = R2SCAN
ICORELEVEL = 2
CLNT = 3
CLN = 1
CLL = 0
CLZ = 1
NELECT = 524.0

       N       E                     dE             d eps       ncg     rms          rms(c)
DAV:   7    -0.111384166540E+04    0.21134E-03   -0.20965E-03  6003   0.151E-01    0.798E-02
DAV:   8    -0.111384160143E+04    0.63963E-04   -0.51719E-04  4080   0.738E-02
   1 F= -.11138416E+04 E0= -.11138416E+04  d E =-.965687E-34
the core state eigenenergies are
  89-  1s  -4428.6739  2s   -476.5809  2p   -390.9589

       N       E                     dE             d eps       ncg     rms          rms(c)
DAV:  14    -0.119119027835E+04    0.10684E-03   -0.38751E-04  3088   0.108E-01    0.341E-02
DAV:  15    -0.119119027109E+04    0.72622E-05   -0.21206E-04  2912   0.625E-02
   1 F= -.11911903E+04 E0= -.11911903E+04  d E =-.825695E-55
```

The transitions use 832 bands on a 3×3×3 mesh, and are amplified 800000 times. These are VASP's rows round the strongest, with the energy in eV on its own scale and ε₂ along xx, yy and zz, cut of the off-diagonal columns, which aren't used:

```
   4400.017900383260      0.000054646057      0.000000001923      0.000000617085
   4400.043442001991      0.001089282509      0.000000038415      0.000012305715
   4400.068983620722      0.012910862005      0.000000456251      0.000145922781
   4400.094525239453      0.090998761158      0.000003222144      0.001029027891
   4400.120066858184      0.381430088922      0.000013531200      0.004315726459
   4400.145608476915      0.950885977169      0.000033790579      0.010765628355
   4400.171150095646      1.409976082557      0.000050180991      0.015974251191
   4400.196691714377      1.243659468478      0.000044318223      0.014100516015
   4400.222233333108      0.652581732980      0.000023277638      0.007404933139
   4400.247774951839      0.203727524210      0.000007271458      0.002313755473
   4400.273316570570      0.037842832638      0.000001350955      0.000430192121
   4400.298858189301      0.004182868775      0.000000149282      0.000047598601
   4400.324399808032      0.000275142977      0.000000009811      0.000003134367
```

In the strongest row the mean of xx, yy and zz is 0.475, so before any further broadening σ = 4400.2 eV × (0.475/800000) × 1001 Å³/(ħc = 1973.3 eV Å) = 0.133 Mb, as 1 Å² is 100 Mb. The table's scale differs from the bands' by a constant, and on theirs that row is at 6.51 eV.

With the PAW file's arbitrary constant, the hole changes the energy by (-1191.190) − (-1113.842) = -77.349 eV, and the lowest empty level is at 5.489 eV. So on the scale with that constant, which isn't the photon's energy, the transitions begin at -71.859 eV. This site stands for Sc1.

A hole in Y1's 1s shell, on a 2×2×2 mesh. The settings with the hole are below, and then the last cycles without it and with it.

```
ENCUT = 450
LREAL = Auto
NBANDS = 277
ISMEAR = 0
SIGMA = 0.03
METAGGA = R2SCAN
ICORELEVEL = 2
CLNT = 4
CLN = 1
CLL = 0
CLZ = 1
NELECT = 524.0

       N       E                     dE             d eps       ncg     rms          rms(c)
DAV:   7    -0.111128977951E+04    0.66468E-04   -0.17796E-03  5592   0.132E-01    0.811E-02
DAV:   8    -0.111128971301E+04    0.66506E-04   -0.21448E-04  2744   0.546E-02
   1 F= -.11112897E+04 E0= -.11112897E+04  d E =-.293290E-26
the core state eigenenergies are
  91-  1s -16941.5350  2s  -2330.5499  2p  -2078.6793  3s   -371.1248  3p   -288.1309
       3d   -151.1127

       N       E                     dE             d eps       ncg     rms          rms(c)
DAV:  11    -0.871183886135E+03    0.15702E-05   -0.47092E-03  5496   0.164E-01    0.424E-01
DAV:  12    -0.871183885191E+03    0.94440E-06   -0.52495E-04  4296   0.741E-02
   1 F= -.87118389E+03 E0= -.87118389E+03  d E =-.944848E-14
```

The transitions use 832 bands on a 3×3×3 mesh, and are amplified 1e+07 times. These are VASP's rows round the strongest, with the energy in eV on its own scale and ε₂ along xx, yy and zz, cut of the off-diagonal columns, which aren't used:

```
  16880.579835971650      0.108163422742      0.141483401323      0.207806232399
  16880.604817693220      0.111237902282      0.151554773840      0.205056909185
  16880.629799414790      0.120474957788      0.150851796799      0.188441315616
  16880.654781136360      0.137521956502      0.166864751362      0.189691875893
  16880.679762857930      0.157712875001      0.216856118879      0.212230865675
  16880.704744579500      0.168025433387      0.276549844315      0.236911363737
  16880.729726301070      0.162182259618      0.304300575436      0.243957537455
  16880.754708022640      0.146511763290      0.288028815073      0.228700891333
  16880.779689744209      0.130796670818      0.256397326721      0.211658771176
  16880.804671465779      0.119930319084      0.237626289602      0.210196417871
  16880.829653187349      0.111809742608      0.227157957040      0.221013889876
  16880.854634908919      0.101093845422      0.208112506537      0.240531665193
  16880.879616630489      0.093206159657      0.189203380313      0.266269364484
```

In the strongest row the mean of xx, yy and zz is 0.237, so before any further broadening σ = 16880.7 eV × (0.237/1e+07) × 1001 Å³/(ħc = 1973.3 eV Å) = 0.0203 Mb, as 1 Å² is 100 Mb. The table's scale differs from the bands' by a constant, and on theirs that row is at 17.45 eV.

With the PAW file's arbitrary constant, the hole changes the energy by (-871.184) − (-1111.290) = 240.106 eV, and the lowest empty level is at 6.484 eV. So on the scale with that constant, which isn't the photon's energy, the transitions begin at 246.589 eV. This site stands for Y1.

### Al2O3, a competing phase

Within 0.02 Å its space group is R-3c, and its cell of 10 atoms has these vectors in Å, which fix x, y and z: a₁ = (-4.7497, 0.0000, 0.0000); a₂ = (2.3749, -4.1134, 0.0000); a₃ = (2.3749, 1.3711, 4.3212). Each atom's number in VASP's tables for this cell (a supercell has its own), its site and its fractional coordinates are:

(This output is printed above, under “NMR shieldings of YScAl16Hg2O28, polymorph F2”.)

| Site | Atoms in the cell | Neighbours (within 1.2 times either atom's nearest, as they are or scaled by covalent radii, with no atom but hydrogen between; a cation among anions lists only those) |
| --- | --- | --- |
| O1 | 6 | 4 Al at 1.85–1.96 Å |
| Al1 | 4 | 6 O at 1.85–1.96 Å |

Its holes are made in a supercell of 60 atoms, in which a hole's images lie at least 8.4 Å away. The electron leaves the cell, whose charge a uniform background cancels.

With this electronic permittivity, from r²SCAN for independent particles, the images' energy is 0.866 eV.

(This output is printed above, under “Core-level photoemission of YScAl16Hg2O28, polymorph F2”.)

A hole in O1's 1s shell, on a 2×3×2 mesh. The settings with the hole are below, and then the last cycles without it and with it.

(This output is printed above, under “Core-level photoemission of YScAl16Hg2O28, polymorph F2”.)

The transitions use 432 bands on a 3×4×4 mesh, and are amplified 10000 times. These are VASP's rows round the strongest, with the energy in eV on its own scale and ε₂ along xx, yy and zz, cut of the off-diagonal columns, which aren't used:

```
    530.327159218976      1.837256400225      4.052295334997      1.302075830747
    530.348086727863      1.981264816056      4.212847899320      1.627761813483
    530.369014236750      2.041046153063      4.016193752597      2.011210938412
    530.389941745636      2.025891772705      4.167456910351      2.517587047399
    530.410869254523      2.047098549034      4.960722742774      3.102585070750
    530.431796763409      2.140712850905      6.003086642659      3.573556676699
    530.452724272296      2.230856906602      6.648781654918      3.681892515919
    530.473651781183      2.276754734186      6.481746067393      3.330202760382
    530.494579290069      2.328057618111      5.496324244611      2.711359436145
    530.515506798956      2.436916597832      4.078082263151      2.150889330195
    530.536434307843      2.648073884965      2.780762636118      1.855150823796
    530.557361816729      3.029174470306      1.981737099290      1.878027432124
    530.578289325616      3.483709989218      1.721377560018      2.158912034274
```

In the strongest row the mean of xx, yy and zz is 4.19, so before any further broadening σ = 530.5 eV × (4.19/10000) × 507 Å³/(ħc = 1973.3 eV Å) = 5.7 Mb, as 1 Å² is 100 Mb. The table's scale differs from the bands' by a constant, and on theirs that row is at 15.75 eV.

With the PAW file's arbitrary constant, the hole changes the energy by (-711.969) − (-577.835) = -134.133 eV, and the lowest empty level is at 12.785 eV. So on the scale with that constant, which isn't the photon's energy, the transitions begin at -121.348 eV. This site stands for O1.

A hole in Al1's 1s shell, on a 2×3×2 mesh. The settings with the hole are below, and then the last cycles without it and with it.

```
ENCUT = 450
LREAL = Auto
NBANDS = 157
ISMEAR = 0
SIGMA = 0.03
NELECT = 296.0
METAGGA = R2SCAN
ICORELEVEL = 2
CLNT = 2
CLN = 1
CLL = 0
CLZ = 1

       N       E                     dE             d eps       ncg     rms          rms(c)
DAV:   7    -0.577787861719E+03    0.99951E-04   -0.59047E-05  1720   0.466E-02    0.813E-03
DAV:   8    -0.577787869494E+03   -0.77746E-05   -0.12352E-05  1552   0.211E-02
   1 F= -.57778787E+03 E0= -.57778787E+03  d E =-.327529E-85
the core state eigenenergies are
  37-  1s  -1521.5430

       N       E                     dE             d eps       ncg     rms          rms(c)
DAV:  20    -0.971195741905E+03    0.17457E-03   -0.60464E-04  2136   0.204E-01    0.760E-01
DAV:  21    -0.971195731719E+03    0.10186E-04   -0.19930E-04  2128   0.514E-02
   1 F= -.97119573E+03 E0= -.97119573E+03  d E =-.588186E-12
```

The transitions use 448 bands on a 3×4×4 mesh, and are amplified 90000 times. These are VASP's rows round the strongest, with the energy in eV on its own scale and ε₂ along xx, yy and zz, cut of the off-diagonal columns, which aren't used:

```
   1526.893049278451      2.290992586881      0.812487259009      6.051012922102
   1526.928393007601      3.184258649643      1.186345330146      4.012176687415
   1526.963736736751      2.869614232215      1.105284478666      2.355755305580
   1526.999080465900      2.249354208571      1.092632818149      1.993479278861
   1527.034424195050      3.265140752796      2.558398195011      2.403736136914
   1527.069767924200      4.806492398659      5.957346057295      3.097822646836
   1527.105111653349      5.223111521770      8.285048029865      2.913526217583
   1527.140455382499      4.073154641731      7.183955820715      1.962857742785
   1527.175799111648      2.211147819340      4.564484749923      1.531283828371
   1527.211142840798      1.352107198141      3.147760742521      1.539573162235
   1527.246486569948      1.269051590064      2.773229715504      1.635314090309
   1527.281830299097      1.529124730201      2.608406954370      1.511069905203
   1527.317174028247      2.655992027672      2.196615422218      1.379770906335
```

In the strongest row the mean of xx, yy and zz is 5.47, so before any further broadening σ = 1527.1 eV × (5.47/90000) × 507 Å³/(ħc = 1973.3 eV Å) = 2.38 Mb, as 1 Å² is 100 Mb. The table's scale differs from the bands' by a constant, and on theirs that row is at 15.56 eV.

With the PAW file's arbitrary constant, the hole changes the energy by (-971.196) − (-577.788) = -393.408 eV, and the lowest empty level is at 12.301 eV. So on the scale with that constant, which isn't the photon's energy, the transitions begin at -381.106 eV. This site stands for Al1.

### Y3Al5O12, a competing phase

Within 0.02 Å its space group is Ia-3d, and its cell of 80 atoms has these vectors in Å, which fix x, y and z: a₁ = (-5.9924, 5.9924, 5.9924); a₂ = (5.9924, -5.9924, 5.9924); a₃ = (5.9924, 5.9924, -5.9924). Each atom's number in VASP's tables for this cell (a supercell has its own), its site and its fractional coordinates are:

(This output is printed above, under “Field gradients at the nuclei of YScAl16Hg2O28, polymorph F2”.)

(This table is printed above, under “NMR shieldings of YScAl16Hg2O28, polymorph F2”.)

Its holes are made in a supercell of 80 atoms, in which a hole's images lie at least 10.4 Å away. The electron leaves the cell, whose charge a uniform background cancels.

With this electronic permittivity, from r²SCAN for independent particles, the images' energy is 0.645 eV.

(This output is printed above, under “Core-level photoemission of YScAl16Hg2O28, polymorph F2”.)

A hole in O1's 1s shell, on a 2×2×2 mesh. The settings with the hole are below, and then the last cycles without it and with it.

(This output is printed above, under “Core-level photoemission of YScAl16Hg2O28, polymorph F2”.)

The transitions use 736 bands on a 3×3×3 mesh, and are amplified 10000 times. These are VASP's rows round the strongest, with the energy in eV on its own scale and ε₂ along xx, yy and zz, cut of the off-diagonal columns, which aren't used:

```
    524.427931707899      0.082444642910      0.224938025253      0.587358356257
    524.451863802533      0.127218530081      0.339789114300      1.058106893935
    524.475795897167      0.170337784576      0.450852262827      1.559479636280
    524.499727991801      0.199571842030      0.550586255898      1.912261576410
    524.523660086435      0.211679077576      0.646665176296      2.051408233972
    524.547592181070      0.233810252866      0.801310811434      2.020482402487
    524.571524275704      0.287426303591      1.026421893837      1.853220498009
    524.595456370338      0.341722141643      1.166029608080      1.543256209919
    524.619388464972      0.345017884495      1.056698432859      1.100883691964
    524.643320559606      0.287703938911      0.758289565065      0.638551430413
    524.667252654240      0.206456296218      0.467166278589      0.303232474325
    524.691184748874      0.138774164153      0.280892859989      0.131961475829
    524.715116843509      0.090358252774      0.170331420667      0.063728041276
```

In the strongest row the mean of xx, yy and zz is 1.06, so before any further broadening σ = 524.6 eV × (1.06/10000) × 861 Å³/(ħc = 1973.3 eV Å) = 2.42 Mb, as 1 Å² is 100 Mb. The table's scale differs from the bands' by a constant, and on theirs that row is at 9.87 eV.

With the PAW file's arbitrary constant, the hole changes the energy by (-1086.449) − (-954.301) = -132.149 eV, and the lowest empty level is at 8.387 eV. So on the scale with that constant, which isn't the photon's energy, the transitions begin at -123.762 eV. This site stands for O1.

A hole in Al1's 1s shell, on a 2×2×2 mesh. The settings with the hole are below, and then the last cycles without it and with it.

```
ENCUT = 450
LREAL = Auto
NBANDS = 256
ISMEAR = 0
SIGMA = 0.03
NELECT = 488.0
METAGGA = R2SCAN
ICORELEVEL = 2
CLNT = 2
CLN = 1
CLL = 0
CLZ = 1

       N       E                     dE             d eps       ncg     rms          rms(c)
DAV:   7    -0.954222377660E+03   -0.15782E-03   -0.16376E-03  2408   0.991E-02    0.767E-02
DAV:   8    -0.954222335617E+03    0.42042E-04   -0.13432E-04  1232   0.477E-02
   1 F= -.95422234E+03 E0= -.95422234E+03  d E =-.407028E-73
the core state eigenenergies are
  49-  1s  -1523.0613

       N       E                     dE             d eps       ncg     rms          rms(c)
DAV:  34    -0.134588492022E+04    0.34861E-03   -0.22133E-03  1968   0.110E-01    0.177E+00
DAV:  35    -0.134588491912E+04    0.11033E-05   -0.69282E-04  2088   0.769E-02
   1 F= -.13458849E+04 E0= -.13458849E+04  d E =-.508233E-78
```

The transitions use 736 bands on a 3×3×3 mesh, and are amplified 90000 times. These are VASP's rows round the strongest, with the energy in eV on its own scale and ε₂ along xx, yy and zz, cut of the off-diagonal columns, which aren't used:

```
   1522.554398031220      0.351213293179      0.269882590710      0.269882590710
   1522.589544467452      0.485115803966      0.303832599533      0.303832599533
   1522.624690903685      0.321096810792      0.232084790915      0.232084790915
   1522.659837339917      0.185915789688      0.259973510098      0.259973510098
   1522.694983776150      0.474370573916      0.495316267865      0.495316267865
   1522.730130212382      0.985283808814      0.997745031431      0.997745031431
   1522.765276648615      1.087080409205      1.403576496116      1.403576496116
   1522.800423084847      0.813627247973      1.419242843238      1.419242843238
   1522.835569521080      0.625551673177      1.194395196401      1.194395196401
   1522.870715957312      0.462772231470      0.940094276677      0.940094276677
   1522.905862393545      0.240514675617      0.692100009411      0.692100009411
   1522.941008829777      0.196334438975      0.494380763006      0.494380763006
   1522.976155266010      0.277176390775      0.356539970409      0.356539970409
```

In the strongest row the mean of xx, yy and zz is 1.3, so before any further broadening σ = 1522.8 eV × (1.3/90000) × 861 Å³/(ħc = 1973.3 eV Å) = 0.958 Mb, as 1 Å² is 100 Mb. The table's scale differs from the bands' by a constant, and on theirs that row is at 11.22 eV.

With the PAW file's arbitrary constant, the hole changes the energy by (-1345.885) − (-954.222) = -391.663 eV, and the lowest empty level is at 8.504 eV. So on the scale with that constant, which isn't the photon's energy, the transitions begin at -383.158 eV. This site stands for Al1.

A hole in Al2's 1s shell, on a 2×2×2 mesh. The settings with the hole are below, and then the last cycles without it and with it.

```
ENCUT = 450
LREAL = Auto
NBANDS = 256
ISMEAR = 0
SIGMA = 0.03
NELECT = 488.0
METAGGA = R2SCAN
ICORELEVEL = 2
CLNT = 2
CLN = 1
CLL = 0
CLZ = 1

       N       E                     dE             d eps       ncg     rms          rms(c)
DAV:  12    -0.954262999743E+03   -0.10081E-03   -0.11190E-05  1120   0.125E-02    0.126E-02
DAV:  13    -0.954263062050E+03   -0.62307E-04   -0.25312E-05  1200   0.818E-03
   1 F= -.95426306E+03 E0= -.95426306E+03  d E =-.548124E-56
the core state eigenenergies are
  49-  1s  -1523.8614

       N       E                     dE             d eps       ncg     rms          rms(c)
DAV:  21    -0.134532423544E+04    0.92335E-04   -0.40312E-04  1504   0.374E-02    0.575E-01
DAV:  22    -0.134532419806E+04    0.37385E-04   -0.37511E-04  1848   0.455E-02
   1 F= -.13453242E+04 E0= -.13453242E+04  d E =-.260987E-44
```

The transitions use 736 bands on a 3×3×3 mesh, and are amplified 90000 times. These are VASP's rows round the strongest, with the energy in eV on its own scale and ε₂ along xx, yy and zz, cut of the off-diagonal columns, which aren't used:

```
   1526.700552341963      0.930588852784      0.930588852784      0.930588852784
   1526.735691114642      1.369940126396      1.369940126396      1.369940126396
   1526.770829887320      2.016089066748      2.016089066748      2.016089066748
   1526.805968659999      2.414005474080      2.414005474080      2.414005474080
   1526.841107432677      2.684541283315      2.684541283315      2.684541283315
   1526.876246205356      3.500295539118      3.500295539118      3.500295539118
   1526.911384978034      3.713285942229      3.713285942229      3.713285942229
   1526.946523750713      2.401929084573      2.401929084573      2.401929084573
   1526.981662523391      1.711174877839      1.711174877839      1.711174877839
   1527.016801296070      1.810875411165      1.810875411165      1.810875411165
   1527.051940068749      1.771201991625      1.771201991625      1.771201991625
   1527.087078841427      1.742682540400      1.742682540400      1.742682540400
   1527.122217614105      1.813348663093      1.813348663093      1.813348663093
```

In the strongest row the mean of xx, yy and zz is 3.71, so before any further broadening σ = 1526.9 eV × (3.71/90000) × 861 Å³/(ħc = 1973.3 eV Å) = 2.75 Mb, as 1 Å² is 100 Mb. The table's scale differs from the bands' by a constant, and on theirs that row is at 15.37 eV.

With the PAW file's arbitrary constant, the hole changes the energy by (-1345.324) − (-954.263) = -391.061 eV, and the lowest empty level is at 8.516 eV. So on the scale with that constant, which isn't the photon's energy, the transitions begin at -382.545 eV. This site stands for Al2.

A hole in Y1's 1s shell, on a 2×2×2 mesh. The settings with the hole are below, and then the last cycles without it and with it.

```
ENCUT = 450
LREAL = Auto
NBANDS = 252
ISMEAR = 0
SIGMA = 0.03
METAGGA = R2SCAN
ICORELEVEL = 2
CLNT = 3
CLN = 1
CLL = 0
CLZ = 1
NELECT = 480.0

       N       E                     dE             d eps       ncg     rms          rms(c)
DAV:   7    -0.954311323221E+03    0.16558E-03   -0.38704E-04  2088   0.490E-02    0.323E-02
DAV:   8    -0.954311321169E+03    0.20523E-05   -0.94975E-05  1440   0.214E-02
   1 F= -.95431132E+03 E0= -.95431132E+03  d E =-.427722E-33
the core state eigenenergies are
  69-  1s -16940.9248  2s  -2329.9701  2p  -2078.0951  3s   -370.6024  3p   -287.6093
       3d   -150.5906

       N       E                     dE             d eps       ncg     rms          rms(c)
DAV:  12    -0.714751818902E+03    0.11656E-03   -0.84284E-04  2936   0.836E-02    0.751E-02
DAV:  13    -0.714751817935E+03    0.96670E-06   -0.17928E-04  1672   0.427E-02
   1 F= -.71475182E+03 E0= -.71475182E+03  d E =-.634994E-17
```

The transitions use 736 bands on a 3×3×3 mesh, and are amplified 1e+07 times. These are VASP's rows round the strongest, with the energy in eV on its own scale and ε₂ along xx, yy and zz, cut of the off-diagonal columns, which aren't used:

```
  16885.007140464055      0.206290146920      0.533391342803      0.533391342803
  16885.032102551668      0.195700042039      0.585486413506      0.585486413506
  16885.057064639281      0.167184249667      0.640571221534      0.640571221534
  16885.082026726894      0.153599023949      0.711883477911      0.711883477911
  16885.106988814503      0.199595394998      0.823093962279      0.823093962279
  16885.131950902116      0.321197809633      0.947341521584      0.947341521584
  16885.156912989729      0.435502584330      0.969596300553      0.969596300553
  16885.181875077342      0.430522479736      0.854468724686      0.854468724686
  16885.206837164951      0.332142836654      0.746245992319      0.746245992319
  16885.231799252564      0.291859938706      0.734190788738      0.734190788738
  16885.256761340177      0.447778963737      0.729718521800      0.729718521800
  16885.281723427790      0.733949100173      0.676127754089      0.676127754089
  16885.306685515399      0.873103019250      0.579771323458      0.579771323458
```

In the strongest row the mean of xx, yy and zz is 0.792, so before any further broadening σ = 16885.2 eV × (0.792/1e+07) × 861 Å³/(ħc = 1973.3 eV Å) = 0.0583 Mb, as 1 Å² is 100 Mb. The table's scale differs from the bands' by a constant, and on theirs that row is at 21.88 eV.

With the PAW file's arbitrary constant, the hole changes the energy by (-714.752) − (-954.311) = 239.560 eV, and the lowest empty level is at 6.351 eV. So on the scale with that constant, which isn't the photon's energy, the transitions begin at 245.910 eV. This site stands for Y1.

### Sc2O3, a competing phase

Within 0.02 Å its space group is Ia-3, and its cell of 40 atoms has these vectors in Å, which fix x, y and z: a₁ = (-4.9049, 4.9049, 4.9049); a₂ = (4.9049, -4.9049, 4.9049); a₃ = (4.9049, 4.9049, -4.9049). Each atom's number in VASP's tables for this cell (a supercell has its own), its site and its fractional coordinates are:

(This output is printed above, under “Field gradients at the nuclei of YScAl16Hg2O28, polymorph F2”.)

(This table is printed above, under “NMR shieldings of YScAl16Hg2O28, polymorph F2”.)

Its holes are made in a supercell of 40 atoms, in which a hole's images lie at least 8.5 Å away. The electron leaves the cell, whose charge a uniform background cancels.

With this electronic permittivity, from r²SCAN for independent particles, the images' energy is 0.622 eV.

(This output is printed above, under “Core-level photoemission of YScAl16Hg2O28, polymorph F2”.)

A hole in O1's 1s shell, on a 3×3×3 mesh. The settings with the hole are below, and then the last cycles without it and with it.

(This output is printed above, under “Core-level photoemission of YScAl16Hg2O28, polymorph F2”.)

The transitions use 432 bands on a 4×4×4 mesh, and are amplified 10000 times. These are VASP's rows round the strongest, with the energy in eV on its own scale and ε₂ along xx, yy and zz, cut of the off-diagonal columns, which aren't used:

```
    521.666853947053      0.380930521675      0.997235773543      0.149729838435
    521.692193621042      0.685798748666      1.649149019253      0.256935427330
    521.717533295031      1.050716155401      2.221928896906      0.413343172685
    521.742872969020      1.497177731365      2.523824069793      0.621318692799
    521.768212643009      2.048585976733      2.640708892177      0.925266016331
    521.793552316998      2.567323023554      2.687704634760      1.334704883328
    521.818891990987      2.834428712883      2.611521529558      1.662946956327
    521.844231664976      2.760968935124      2.314707358447      1.629136148658
    521.869571338965      2.460366893406      1.827665276655      1.238150949922
    521.894911012954      2.091019899770      1.343291671313      0.811622879994
    521.920250686943      1.803773387601      1.047216114420      0.582387189427
    521.945590360932      1.718718635472      0.942552146869      0.511736406985
    521.970930034921      1.732789542291      0.871849860372      0.476564215534
```

In the strongest row the mean of xx, yy and zz is 2.37, so before any further broadening σ = 521.8 eV × (2.37/10000) × 472 Å³/(ħc = 1973.3 eV Å) = 2.96 Mb, as 1 Å² is 100 Mb. The table's scale differs from the bands' by a constant, and on theirs that row is at 7.11 eV.

With the PAW file's arbitrary constant, the hole changes the energy by (-611.276) − (-479.784) = -131.492 eV, and the lowest empty level is at 6.684 eV. So on the scale with that constant, which isn't the photon's energy, the transitions begin at -124.808 eV. This site stands for O1.

A hole in Sc2's 1s shell, on a 3×3×3 mesh. The settings with the hole are below, and then the last cycles without it and with it.

```
ENCUT = 450
LREAL = Auto
NBANDS = 168
ISMEAR = 0
SIGMA = 0.03
METAGGA = R2SCAN
ICORELEVEL = 2
CLNT = 2
CLN = 1
CLL = 0
CLZ = 1
NELECT = 320.0

       N       E                     dE             d eps       ncg     rms          rms(c)
DAV:   7    -0.482343766259E+03    0.60923E-04   -0.68598E-04  4256   0.110E-01    0.241E-02
DAV:   8    -0.482343767678E+03   -0.14195E-05   -0.74560E-05  2120   0.723E-02
   1 F= -.48234377E+03 E0= -.48234377E+03  d E =-.732630E-36
the core state eigenenergies are
  25-  1s  -4429.4469  2s   -477.3685  2p   -391.7451

       N       E                     dE             d eps       ncg     rms          rms(c)
DAV:  13    -0.559020122840E+03    0.46927E-04   -0.12346E-03  4608   0.169E-01    0.456E-02
DAV:  14    -0.559020142982E+03   -0.20143E-04   -0.19387E-04  2752   0.927E-02
   1 F= -.55902014E+03 E0= -.55902014E+03  d E =-.317266E-13
```

The transitions use 432 bands on a 4×4×4 mesh, and are amplified 800000 times. These are VASP's rows round the strongest, with the energy in eV on its own scale and ε₂ along xx, yy and zz, cut of the off-diagonal columns, which aren't used:

```
   4414.414989744505      1.124896436312      0.526445736872      0.431063753033
   4414.440401125619      1.006431663986      0.413963536911      0.428120798272
   4414.465812506734      1.003182324737      0.456492070842      0.427002628412
   4414.491223887848      1.130763445157      0.660095142632      0.495541233656
   4414.516635268962      1.421740667902      0.940278876820      0.671387454967
   4414.542046650076      1.815464573065      1.123628548078      0.848935295152
   4414.567458031191      2.035740172193      1.131698044470      0.903557660885
   4414.592869412305      1.864025637969      0.999738142008      0.813123815097
   4414.618280793420      1.486143728544      0.818774829941      0.654853109691
   4414.643692174534      1.192870449085      0.685932314411      0.541409520722
   4414.669103555649      1.060598467814      0.624157340761      0.519444888719
   4414.694514936763      1.108616738491      0.627266160094      0.581326486500
   4414.719926317877      1.281012149616      0.671657131532      0.716197689577
```

In the strongest row the mean of xx, yy and zz is 1.36, so before any further broadening σ = 4414.6 eV × (1.36/800000) × 472 Å³/(ħc = 1973.3 eV Å) = 0.179 Mb, as 1 Å² is 100 Mb. The table's scale differs from the bands' by a constant, and on theirs that row is at 20.91 eV.

With the PAW file's arbitrary constant, the hole changes the energy by (-559.020) − (-482.344) = -76.676 eV, and the lowest empty level is at 4.830 eV. So on the scale with that constant, which isn't the photon's energy, the transitions begin at -71.846 eV. This site stands for Sc1, Sc2.

### HgO, a competing phase

Within 0.02 Å its space group is Pnma, and its cell of 8 atoms has these vectors in Å, which fix x, y and z: a₁ = (0.0000, 0.0000, -3.5237); a₂ = (0.0000, -5.5005, 0.0000); a₃ = (-6.6407, 0.0000, 0.0000). Each atom's number in VASP's tables for this cell (a supercell has its own), its site and its fractional coordinates are:

```
  1 O1    0.41478 0.25000 0.36344
  2 O1    0.58522 0.75000 0.63656
  3 O1    0.91478 0.75000 0.13655
  4 O1    0.08522 0.25000 0.86345
  5 Hg1   0.25100 0.75000 0.38561
  6 Hg1   0.74900 0.25000 0.61439
  7 Hg1   0.24900 0.75000 0.88561
  8 Hg1   0.75100 0.25000 0.11439
```

| Site | Atoms in the cell | Neighbours (within 1.2 times either atom's nearest, as they are or scaled by covalent radii, with no atom but hydrogen between; a cation among anions lists only those) |
| --- | --- | --- |
| O1 | 4 | 2 Hg at 2.03–2.04 Å |
| Hg1 | 4 | 2 O at 2.03–2.04 Å |

Its holes are made in a supercell of 32 atoms, in which a hole's images lie at least 8.6 Å away. The electron leaves the cell, whose charge a uniform background cancels.

With this electronic permittivity, from r²SCAN for independent particles, the images' energy is 0.441 eV.

(This output is printed above, under “Core-level photoemission of YScAl16Hg2O28, polymorph F2”.)

A hole in O1's 1s shell, on a 3×3×3 mesh. The settings with the hole are below, and then the last cycles without it and with it.

(This output is printed above, under “Core-level photoemission of YScAl16Hg2O28, polymorph F2”.)

The transitions use 448 bands on a 4×4×4 mesh, and are amplified 10000 times. These are VASP's rows round the strongest, with the energy in eV on its own scale and ε₂ along xx, yy and zz, cut of the off-diagonal columns, which aren't used:

```
    518.289054038936      0.563895949891      0.068284566413      0.141921761559
    518.310204821998      1.125964529181      0.058694675777      0.303022617048
    518.331355605060      1.796011384861      0.077160450570      0.544526195414
    518.352506388122      2.444884460233      0.129078846173      0.885973769585
    518.373657171185      2.991814940612      0.214576398025      1.381408354272
    518.394807954247      3.311427376879      0.318651115020      1.990842821240
    518.415958737309      3.224881460766      0.400502578429      2.434885851276
    518.437109520371      2.735944920976      0.417076827671      2.431127550136
    518.458260303433      2.166393100908      0.371607723016      2.086684549766
    518.479411086495      1.849291480522      0.309966557568      1.748913887517
    518.500561869557      1.738955175548      0.256326355170      1.520767109803
    518.521712652619      1.564030958889      0.197051880952      1.235543229356
    518.542863435681      1.331033837953      0.127353002171      0.824475806262
```

In the strongest row the mean of xx, yy and zz is 2.02, so before any further broadening σ = 518.4 eV × (2.02/10000) × 515 Å³/(ħc = 1973.3 eV Å) = 2.73 Mb, as 1 Å² is 100 Mb. The table's scale differs from the bands' by a constant, and on theirs that row is at 3.71 eV.

With the PAW file's arbitrary constant, the hole changes the energy by (-1025.969) − (-896.803) = -129.167 eV, and the lowest empty level is at 2.335 eV. So on the scale with that constant, which isn't the photon's energy, the transitions begin at -126.831 eV. This site stands for O1.

### Hg, a competing phase

Within 0.02 Å its space group is P-1, and its cell of 1 atom has these vectors in Å, which fix x, y and z: a₁ = (2.9774, 0.0190, 0.1037); a₂ = (0.1743, 3.0063, -0.2229); a₃ = (0.6405, 1.1978, 2.7279). Each atom's number in VASP's tables for this cell (a supercell has its own), its site and its fractional coordinates are:

```
  1 Hg1   0.00000 0.00000 0.00000
```

| Site | Atoms in the cell | Neighbours (within 1.2 times either atom's nearest, as they are or scaled by covalent radii, with no atom but hydrogen between; a cation among anions lists only those) |
| --- | --- | --- |
| Hg1 | 1 | 6 Hg at 2.98–3.05 Å; 2 Hg at 3.49 Å |

Its holes are made in a supercell of 26 atoms, in which a hole's images lie at least 9.4 Å away. It has no gap, so the electron stays in the cell, at the Fermi level.

### The spectra

Each is the mean over directions and sites, broadened by a Gaussian of 0.7 eV and a Lorentzian of 0.4 eV. Energies are counted from where the reference's curve first reaches half its greatest height. Two crystals' maxima need not be the same features. So the reference's whole curve is moved, in steps of 0.01 eV up to 4 either way, and scaled, until it fits the other best by least squares, leaving out the last 4 eV. The misfit is the root mean square of what is left, as a share of the curve's own, and the shift is given only where that is under 15%. Transitions are kept up to 20 eV above the lowest empty level, or until bands run out, so an edge with weak low states ends soon after its main peak. A charged cell's images would raise a tightly bound final state by their energy and lower a free one by as much, so they aren't corrected for. The error bar is the largest of the difference between two crystals' image energies, the fit's own uncertainty, taken as half the range of shifts whose misfit is within a tenth of the best, and the spectra's step of 0.05 eV. Hg's edge in YScAl16Hg2O28 wasn't calculated. Al's curve in F2-1 rests only on Al1, Al6, Al8, Al9, Al11 and Al14 (of 16 sites). No edge came from Al3 and Al13, which may differ. In F2-1 these sites' edges stand in for their element's other sites: O1, O4, O11, O16, O17, O19, O25 and O26 (of 28 sites).

#### O

The curves' zero, the half height of Al2O3's, lies at -118.99 eV on the scale with the file's constant. The cross-sections are in Mb per atom.

| Energy (eV) | YScAl16Hg2O28 (F2) | Al2O3 | Y3Al5O12 | Sc2O3 | HgO |
| --- | --- | --- | --- | --- | --- |
| -10.85 | 0 | 0 | 0 | 0.00205 | 0.0099 |
| -10.60 | 0 | 0 | 0 | 0.00273 | 0.0116 |
| -10.35 | 0 | 0 | 0 | 0.00338 | 0.0137 |
| -10.10 | 0 | 0 | 0 | 0.00406 | 0.0161 |
| -9.85 | 0 | 0 | 0 | 0.00477 | 0.0189 |
| -9.60 | 0 | 0 | 0 | 0.00555 | 0.0226 |
| -9.35 | 0.00164 | 0 | 0 | 0.00647 | 0.0275 |
| -9.10 | 0.00219 | 0 | 0.00148 | 0.00757 | 0.0347 |
| -8.85 | 0.00316 | 0 | 0.00191 | 0.0089 | 0.0464 |
| -8.60 | 0.00513 | 0 | 0.00235 | 0.0108 | 0.0677 |
| -8.35 | 0.00951 | 0 | 0.00285 | 0.0134 | 0.111 |
| -8.10 | 0.0177 | 0 | 0.00346 | 0.0161 | 0.197 |
| -7.85 | 0.0267 | 0 | 0.00414 | 0.0193 | 0.329 |
| -7.60 | 0.0289 | 0 | 0.00513 | 0.0234 | 0.469 |
| -7.35 | 0.0234 | 0 | 0.00636 | 0.0289 | 0.568 |
| -7.10 | 0.0178 | 0 | 0.00792 | 0.0367 | 0.652 |
| -6.85 | 0.0175 | 0 | 0.00987 | 0.0485 | 0.788 |
| -6.60 | 0.0215 | 0 | 0.012 | 0.0691 | 0.976 |
| -6.35 | 0.0282 | 0 | 0.0145 | 0.112 | 1.16 |
| -6.10 | 0.0365 | 0 | 0.0178 | 0.209 | 1.29 |
| -5.85 | 0.0466 | 0 | 0.0226 | 0.406 | 1.33 |
| -5.60 | 0.0622 | 0 | 0.0304 | 0.69 | 1.26 |
| -5.35 | 0.083 | 0.00332 | 0.0457 | 0.929 | 1.12 |
| -5.10 | 0.0987 | 0.00507 | 0.076 | 0.997 | 0.978 |
| -4.85 | 0.106 | 0.00674 | 0.123 | 0.92 | 0.873 |
| -4.60 | 0.113 | 0.00845 | 0.171 | 0.799 | 0.789 |
| -4.35 | 0.125 | 0.0103 | 0.208 | 0.694 | 0.695 |
| -4.10 | 0.145 | 0.0123 | 0.261 | 0.623 | 0.595 |
| -3.85 | 0.175 | 0.0145 | 0.367 | 0.589 | 0.535 |
| -3.60 | 0.209 | 0.0172 | 0.517 | 0.6 | 0.563 |
| -3.35 | 0.241 | 0.0203 | 0.63 | 0.671 | 0.696 |
| -3.10 | 0.276 | 0.024 | 0.641 | 0.814 | 0.883 |
| -2.85 | 0.311 | 0.0288 | 0.597 | 1 | 0.992 |
| -2.60 | 0.336 | 0.0352 | 0.58 | 1.11 | 0.933 |
| -2.35 | 0.356 | 0.0444 | 0.619 | 1.05 | 0.762 |
| -2.10 | 0.386 | 0.0575 | 0.713 | 0.877 | 0.582 |
| -1.85 | 0.433 | 0.075 | 0.856 | 0.708 | 0.436 |
| -1.60 | 0.503 | 0.0973 | 1.01 | 0.576 | 0.328 |
| -1.35 | 0.598 | 0.129 | 1.13 | 0.457 | 0.265 |
| -1.10 | 0.714 | 0.186 | 1.15 | 0.354 | 0.248 |
| -0.85 | 0.845 | 0.298 | 1.07 | 0.292 | 0.267 |
| -0.60 | 0.984 | 0.479 | 0.947 | 0.284 | 0.307 |
| -0.35 | 1.13 | 0.713 | 0.858 | 0.314 | 0.358 |
| -0.10 | 1.26 | 1 | 0.816 | 0.356 | 0.403 |
| +0.15 | 1.37 | 1.39 | 0.811 | 0.391 | 0.42 |
| +0.40 | 1.43 | 1.84 | 0.817 | 0.409 | 0.412 |
| +0.65 | 1.43 | 2.14 | 0.811 | 0.418 | 0.398 |
| +0.90 | 1.39 | 2.15 | 0.797 | 0.448 | 0.376 |
| +1.15 | 1.34 | 2 | 0.812 | 0.505 | 0.338 |
| +1.40 | 1.31 | 1.83 | 0.854 | 0.551 | 0.292 |
| +1.65 | 1.28 | 1.7 | 0.864 | 0.544 | 0.263 |
| +1.90 | 1.25 | 1.62 | 0.82 | 0.498 | 0.262 |
| +2.15 | 1.22 | 1.56 | 0.78 | 0.449 | 0.276 |
| +2.40 | 1.17 | 1.51 | 0.796 | 0.414 | 0.288 |
| +2.65 | 1.11 | 1.45 | 0.853 | 0.393 | 0.288 |
| +2.90 | 1.06 | 1.41 | 0.942 | 0.389 | 0.276 |
| +3.15 | 1.03 | 1.4 | 1.08 | 0.398 | 0.263 |
| +3.40 | 1.01 | 1.39 | 1.21 | 0.403 | 0.26 |
| +3.65 | 0.998 | 1.37 | 1.23 | 0.396 | 0.263 |
| +3.90 | 0.981 | 1.33 | 1.13 | 0.373 | 0.262 |
| +4.15 | 0.951 | 1.26 | 0.974 | 0.335 | 0.254 |
| +4.40 | 0.91 | 1.2 | 0.865 | 0.312 | 0.247 |
| +4.65 | 0.864 | 1.14 | 0.812 | 0.348 | 0.249 |
| +4.90 | 0.819 | 1.07 | 0.77 | 0.454 | 0.259 |
| +5.15 | 0.774 | 0.99 | 0.709 | 0.594 | 0.278 |
| +5.40 | 0.725 | 0.909 | 0.637 | 0.732 | 0.296 |
| +5.65 | 0.676 | 0.85 | 0.574 | 0.853 | 0.307 |
| +5.90 | 0.625 | 0.83 | 0.53 | 0.947 | 0.318 |
| +6.15 | 0.571 | 0.824 | 0.5 | 0.994 | 0.331 |
| +6.40 | 0.517 | 0.782 | 0.475 | 0.996 | 0.339 |
| +6.65 | 0.471 | 0.687 | 0.452 | 0.976 | 0.337 |
| +6.90 | 0.434 | 0.573 | 0.427 | 0.94 | 0.323 |
| +7.15 | 0.406 | 0.478 | 0.398 | 0.871 | 0.305 |
| +7.40 | 0.387 | 0.416 | 0.372 | 0.782 | 0.296 |
| +7.65 | 0.371 | 0.373 | 0.357 | 0.71 | 0.301 |
| +7.90 | 0.359 | 0.331 | 0.347 | 0.666 | 0.317 |
| +8.15 | 0.352 | 0.282 | 0.337 | 0.633 | 0.335 |
| +8.40 | 0.348 | 0.24 | 0.333 | 0.604 | 0.351 |
| +8.65 | 0.344 | 0.217 | 0.348 | 0.581 | 0.368 |
| +8.90 | 0.344 | 0.209 | 0.381 | 0.554 | 0.388 |
| +9.15 | 0.346 | 0.208 | 0.415 | 0.513 | 0.416 |
| +9.40 | 0.351 | 0.211 | 0.426 | 0.461 | 0.439 |
| +9.65 | 0.357 | 0.217 | 0.414 | 0.409 | 0.444 |
| +9.90 | 0.362 | 0.223 | 0.394 | 0.368 | 0.433 |
| +10.15 | 0.367 | 0.225 | 0.375 | 0.331 | 0.418 |
| +10.40 | 0.37 | 0.222 | 0.353 | 0.296 | 0.415 |
| +10.65 | 0.37 | 0.221 | 0.316 | 0.269 | 0.425 |
| +10.90 | 0.366 | 0.225 | 0.274 | 0.252 | 0.438 |
| +11.15 | 0.36 | 0.234 | 0.25 | 0.247 |  |
| +11.40 |  | 0.249 | 0.253 | 0.249 |  |
| +11.65 |  | 0.274 | 0.271 | 0.25 |  |
| +11.90 |  | 0.305 | 0.295 | 0.243 |  |
| +12.15 |  | 0.327 | 0.33 | 0.233 |  |
| +12.40 |  | 0.331 | 0.37 | 0.225 |  |
| +12.65 |  | 0.321 | 0.391 | 0.223 |  |
| +12.90 |  | 0.31 | 0.383 | 0.222 |  |
| +13.15 |  | 0.309 | 0.369 |  |  |
| +13.40 |  | 0.318 | 0.373 |  |  |
| +13.65 |  | 0.334 | 0.393 |  |  |
| +13.90 |  | 0.354 | 0.411 |  |  |
| +14.15 |  | 0.374 |  |  |  |
| +14.40 |  | 0.387 |  |  |  |
| +14.65 |  | 0.384 |  |  |  |
| +14.90 |  | 0.37 |  |  |  |
| +15.15 |  | 0.362 |  |  |  |
| +15.40 |  | 0.372 |  |  |  |
| +15.65 |  | 0.387 |  |  |  |
| +15.90 |  | 0.391 |  |  |  |
| +16.15 |  | 0.388 |  |  |  |
| +16.40 |  | 0.391 |  |  |  |

#### Al

The curves' zero, the half height of Al2O3's, lies at -378.48 eV on the scale with the file's constant. The cross-sections are in Mb per atom.

| Energy (eV) | YScAl16Hg2O28 (F2) | Al2O3 | Y3Al5O12 |
| --- | --- | --- | --- |
| -8.40 | 0 | 0 | 0 |
| -8.15 | 0 | 0 | 0 |
| -7.90 | 0 | 0 | 0.000672 |
| -7.65 | 0.000464 | 0 | 0.000872 |
| -7.40 | 0.000598 | 0 | 0.00113 |
| -7.15 | 0.000747 | 0 | 0.00139 |
| -6.90 | 0.000934 | 0 | 0.00165 |
| -6.65 | 0.00118 | 0 | 0.00193 |
| -6.40 | 0.0015 | 0 | 0.00227 |
| -6.15 | 0.00187 | 0 | 0.00271 |
| -5.90 | 0.00236 | 0 | 0.00324 |
| -5.65 | 0.00306 | 0 | 0.00394 |
| -5.40 | 0.00403 | 0.000985 | 0.00486 |
| -5.15 | 0.0053 | 0.0017 | 0.0062 |
| -4.90 | 0.00692 | 0.00234 | 0.00837 |
| -4.65 | 0.00911 | 0.00281 | 0.0122 |
| -4.40 | 0.0123 | 0.00326 | 0.0189 |
| -4.15 | 0.0168 | 0.00374 | 0.0299 |
| -3.90 | 0.0232 | 0.00427 | 0.0464 |
| -3.65 | 0.0336 | 0.00492 | 0.0705 |
| -3.40 | 0.0499 | 0.00569 | 0.102 |
| -3.15 | 0.0692 | 0.00664 | 0.126 |
| -2.90 | 0.0834 | 0.00784 | 0.132 |
| -2.65 | 0.0905 | 0.00938 | 0.137 |
| -2.40 | 0.0998 | 0.0113 | 0.162 |
| -2.15 | 0.118 | 0.0136 | 0.203 |
| -1.90 | 0.14 | 0.0166 | 0.237 |
| -1.65 | 0.16 | 0.0211 | 0.247 |
| -1.40 | 0.18 | 0.0286 | 0.232 |
| -1.15 | 0.204 | 0.0417 | 0.205 |
| -0.90 | 0.233 | 0.065 | 0.182 |
| -0.65 | 0.26 | 0.106 | 0.176 |
| -0.40 | 0.279 | 0.18 | 0.18 |
| -0.15 | 0.299 | 0.31 | 0.187 |
| +0.10 | 0.323 | 0.504 | 0.19 |
| +0.35 | 0.346 | 0.703 | 0.189 |
| +0.60 | 0.352 | 0.799 | 0.185 |
| +0.85 | 0.337 | 0.74 | 0.185 |
| +1.10 | 0.313 | 0.581 | 0.19 |
| +1.35 | 0.298 | 0.422 | 0.2 |
| +1.60 | 0.295 | 0.317 | 0.22 |
| +1.85 | 0.297 | 0.266 | 0.255 |
| +2.10 | 0.295 | 0.246 | 0.308 |
| +2.35 | 0.289 | 0.242 | 0.383 |
| +2.60 | 0.281 | 0.24 | 0.46 |
| +2.85 | 0.274 | 0.24 | 0.486 |
| +3.10 | 0.267 | 0.243 | 0.442 |
| +3.35 | 0.261 | 0.252 | 0.362 |
| +3.60 | 0.259 | 0.267 | 0.288 |
| +3.85 | 0.259 | 0.286 | 0.241 |
| +4.10 | 0.259 | 0.302 | 0.232 |
| +4.35 | 0.257 | 0.312 | 0.245 |
| +4.60 | 0.254 | 0.31 | 0.251 |
| +4.85 | 0.25 | 0.297 | 0.236 |
| +5.10 | 0.245 | 0.278 | 0.206 |
| +5.35 | 0.238 | 0.263 | 0.174 |
| +5.60 | 0.228 | 0.257 | 0.147 |
| +5.85 | 0.216 | 0.259 | 0.129 |
| +6.10 | 0.202 | 0.261 | 0.117 |
| +6.35 | 0.189 | 0.244 | 0.112 |
| +6.60 | 0.176 | 0.202 | 0.107 |
| +6.85 | 0.164 | 0.152 | 0.102 |
| +7.10 | 0.157 | 0.118 | 0.0962 |
| +7.35 | 0.154 | 0.102 | 0.09 |
| +7.60 | 0.154 | 0.0992 | 0.0836 |
| +7.85 | 0.153 | 0.101 | 0.0788 |
| +8.10 | 0.15 | 0.106 | 0.0778 |
| +8.35 | 0.142 | 0.115 | 0.0827 |
| +8.60 | 0.133 | 0.126 | 0.0947 |
| +8.85 | 0.125 | 0.132 | 0.112 |
| +9.10 | 0.12 | 0.13 | 0.126 |
| +9.35 | 0.114 | 0.123 | 0.13 |
| +9.60 | 0.109 | 0.116 | 0.128 |
| +9.85 | 0.104 | 0.11 | 0.125 |
| +10.10 | 0.1 | 0.102 | 0.121 |
| +10.35 | 0.0978 | 0.0934 | 0.115 |
| +10.60 | 0.0967 | 0.0875 | 0.109 |
| +10.85 | 0.0966 | 0.0858 | 0.108 |
| +11.10 | 0.0965 | 0.0881 | 0.116 |
| +11.35 | 0.0963 | 0.0933 | 0.129 |
| +11.60 | 0.0956 | 0.102 | 0.145 |
| +11.85 | 0.0945 | 0.113 | 0.158 |
| +12.10 | 0.0935 | 0.124 | 0.164 |
| +12.35 | 0.0931 | 0.125 | 0.161 |
| +12.60 | 0.0934 | 0.115 | 0.148 |
| +12.85 | 0.0939 | 0.101 | 0.134 |
| +13.10 | 0.0945 | 0.0902 | 0.128 |
| +13.35 | 0.095 | 0.0847 | 0.129 |
| +13.60 |  | 0.0845 | 0.129 |
| +13.85 |  | 0.0887 | 0.126 |
| +14.10 |  | 0.0944 | 0.12 |
| +14.35 |  | 0.0974 |  |
| +14.60 |  | 0.0951 |  |
| +14.85 |  | 0.089 |  |
| +15.10 |  | 0.0833 |  |
| +15.35 |  | 0.0816 |  |
| +15.60 |  | 0.0825 |  |
| +15.85 |  | 0.0811 |  |
| +16.10 |  | 0.0762 |  |

#### Sc

The curves' zero, the half height of Sc2O3's, lies at -58.67 eV on the scale with the file's constant. The cross-sections are in Mb per atom.

| Energy (eV) | YScAl16Hg2O28 (F2) | Sc2O3 |
| --- | --- | --- |
| -16.20 | 0.000133 | 0 |
| -15.95 | 0.000155 | 0 |
| -15.70 | 0.000183 | 0 |
| -15.45 | 0.000224 | 0.000142 |
| -15.20 | 0.000278 | 0.000179 |
| -14.95 | 0.000351 | 0.000232 |
| -14.70 | 0.000462 | 0.00031 |
| -14.45 | 0.000642 | 0.000437 |
| -14.20 | 0.00097 | 0.000672 |
| -13.95 | 0.00165 | 0.0012 |
| -13.70 | 0.0032 | 0.0025 |
| -13.45 | 0.00615 | 0.00506 |
| -13.20 | 0.00968 | 0.0081 |
| -12.95 | 0.0116 | 0.00907 |
| -12.70 | 0.0116 | 0.00699 |
| -12.45 | 0.012 | 0.00422 |
| -12.20 | 0.0124 | 0.0028 |
| -11.95 | 0.0105 | 0.00259 |
| -11.70 | 0.00702 | 0.0025 |
| -11.45 | 0.00485 | 0.00206 |
| -11.20 | 0.00409 | 0.00168 |
| -10.95 | 0.00349 | 0.00181 |
| -10.70 | 0.00276 | 0.0025 |
| -10.45 | 0.00241 | 0.00346 |
| -10.20 | 0.00272 | 0.00437 |
| -9.95 | 0.00371 | 0.00521 |
| -9.70 | 0.00507 | 0.00614 |
| -9.45 | 0.00588 | 0.00721 |
| -9.20 | 0.00582 | 0.00813 |
| -8.95 | 0.006 | 0.00851 |
| -8.70 | 0.00731 | 0.00829 |
| -8.45 | 0.0093 | 0.00817 |
| -8.20 | 0.0108 | 0.00917 |
| -7.95 | 0.0113 | 0.0113 |
| -7.70 | 0.0118 | 0.0132 |
| -7.45 | 0.0125 | 0.014 |
| -7.20 | 0.0129 | 0.0135 |
| -6.95 | 0.0131 | 0.0123 |
| -6.70 | 0.0138 | 0.0107 |
| -6.45 | 0.0155 | 0.0094 |
| -6.20 | 0.0187 | 0.00933 |
| -5.95 | 0.0233 | 0.011 |
| -5.70 | 0.028 | 0.0141 |
| -5.45 | 0.0312 | 0.0179 |
| -5.20 | 0.032 | 0.0214 |
| -4.95 | 0.0318 | 0.0242 |
| -4.70 | 0.0327 | 0.0266 |
| -4.45 | 0.0348 | 0.0296 |
| -4.20 | 0.0368 | 0.0335 |
| -3.95 | 0.0381 | 0.0368 |
| -3.70 | 0.0386 | 0.0378 |
| -3.45 | 0.0388 | 0.0369 |
| -3.20 | 0.0393 | 0.0344 |
| -2.95 | 0.04 | 0.0311 |
| -2.70 | 0.04 | 0.0279 |
| -2.45 | 0.0396 | 0.026 |
| -2.20 | 0.0402 | 0.0256 |
| -1.95 | 0.0423 | 0.026 |
| -1.70 | 0.0448 | 0.0264 |
| -1.45 | 0.047 | 0.0257 |
| -1.20 | 0.0494 | 0.0247 |
| -0.95 | 0.053 | 0.0266 |
| -0.70 | 0.058 | 0.0336 |
| -0.45 | 0.0635 | 0.0438 |
| -0.20 | 0.0688 | 0.0541 |
| +0.05 | 0.0733 | 0.0634 |
| +0.30 | 0.0769 | 0.0711 |
| +0.55 | 0.0788 | 0.0779 |
| +0.80 | 0.0778 | 0.0856 |
| +1.05 | 0.0743 | 0.0954 |
| +1.30 | 0.0706 | 0.106 |
| +1.55 | 0.0694 | 0.115 |
| +1.80 | 0.0712 | 0.12 |
| +2.05 | 0.0746 | 0.122 |
| +2.30 | 0.0771 | 0.121 |
| +2.55 | 0.0777 | 0.119 |
| +2.80 | 0.0768 | 0.114 |
| +3.05 | 0.0751 | 0.107 |
| +3.30 | 0.0728 | 0.0989 |
| +3.55 | 0.0704 | 0.0912 |
| +3.80 | 0.0686 | 0.0854 |
| +4.05 | 0.0674 | 0.0808 |
| +4.30 | 0.0663 | 0.0774 |
| +4.55 | 0.0647 | 0.0744 |
| +4.80 | 0.0625 | 0.0704 |
| +5.05 | 0.0596 | 0.065 |
| +5.30 | 0.0565 | 0.0598 |
| +5.55 | 0.0532 | 0.057 |

#### Y

The curves' zero, the half height of Y3Al5O12's, lies at 260.33 eV on the scale with the file's constant. The cross-sections are in Mb per atom.

| Energy (eV) | YScAl16Hg2O28 (F2) | Y3Al5O12 |
| --- | --- | --- |
| -17.40 | 0.0000172 | 0 |
| -17.15 | 0.0000194 | 0 |
| -16.90 | 0.0000224 | 0 |
| -16.65 | 0.0000264 | 0 |
| -16.40 | 0.0000309 | 0 |
| -16.15 | 0.0000365 | 0 |
| -15.90 | 0.0000437 | 0 |
| -15.65 | 0.000053 | 0 |
| -15.40 | 0.0000656 | 0 |
| -15.15 | 0.0000836 | 0 |
| -14.90 | 0.00011 | 0 |
| -14.65 | 0.000156 | 0.0000335 |
| -14.40 | 0.000244 | 0.0000568 |
| -14.15 | 0.000441 | 0.0000966 |
| -13.90 | 0.000845 | 0.000135 |
| -13.65 | 0.00146 | 0.000143 |
| -13.40 | 0.00205 | 0.000126 |
| -13.15 | 0.00247 | 0.000124 |
| -12.90 | 0.0028 | 0.00016 |
| -12.65 | 0.00295 | 0.000222 |
| -12.40 | 0.00268 | 0.000296 |
| -12.15 | 0.00205 | 0.000371 |
| -11.90 | 0.00143 | 0.000426 |
| -11.65 | 0.00104 | 0.00045 |
| -11.40 | 0.000932 | 0.000478 |
| -11.15 | 0.00106 | 0.000545 |
| -10.90 | 0.00124 | 0.000684 |
| -10.65 | 0.00133 | 0.000931 |
| -10.40 | 0.00138 | 0.00129 |
| -10.15 | 0.00147 | 0.00175 |
| -9.90 | 0.00163 | 0.00228 |
| -9.65 | 0.00184 | 0.00279 |
| -9.40 | 0.00211 | 0.00312 |
| -9.15 | 0.00242 | 0.00319 |
| -8.90 | 0.00277 | 0.00324 |
| -8.65 | 0.00314 | 0.00345 |
| -8.40 | 0.00344 | 0.00365 |
| -8.15 | 0.0036 | 0.00362 |
| -7.90 | 0.00367 | 0.00351 |
| -7.65 | 0.00388 | 0.00363 |
| -7.40 | 0.00446 | 0.00403 |
| -7.15 | 0.00542 | 0.00462 |
| -6.90 | 0.00634 | 0.00517 |
| -6.65 | 0.00684 | 0.0054 |
| -6.40 | 0.00699 | 0.00523 |
| -6.15 | 0.00708 | 0.00488 |
| -5.90 | 0.00728 | 0.00462 |
| -5.65 | 0.00769 | 0.00465 |
| -5.40 | 0.00828 | 0.00513 |
| -5.15 | 0.00893 | 0.00591 |
| -4.90 | 0.00955 | 0.00639 |
| -4.65 | 0.0102 | 0.00634 |
| -4.40 | 0.0107 | 0.00672 |
| -4.15 | 0.0111 | 0.00856 |
| -3.90 | 0.0114 | 0.0113 |
| -3.65 | 0.012 | 0.0134 |
| -3.40 | 0.013 | 0.0138 |
| -3.15 | 0.0141 | 0.0134 |
| -2.90 | 0.0149 | 0.0132 |
| -2.65 | 0.0154 | 0.0132 |
| -2.40 | 0.0157 | 0.0128 |
| -2.15 | 0.0159 | 0.012 |
| -1.90 | 0.0162 | 0.0111 |
| -1.65 | 0.0165 | 0.0106 |
| -1.40 | 0.0167 | 0.0109 |
| -1.15 | 0.0166 | 0.0117 |
| -0.90 | 0.0162 | 0.0129 |
| -0.65 | 0.0158 | 0.0139 |
| -0.40 | 0.0153 | 0.0145 |
| -0.15 | 0.0149 | 0.0154 |
| +0.10 | 0.0146 | 0.0177 |
| +0.35 | 0.0145 | 0.0216 |
| +0.60 | 0.0143 | 0.0264 |
| +0.85 | 0.0143 | 0.0306 |
| +1.10 | 0.0142 | 0.0328 |
| +1.35 | 0.014 | 0.032 |
| +1.60 | 0.0136 | 0.0288 |
| +1.85 | 0.0135 | 0.0255 |
| +2.10 | 0.0136 | 0.0232 |
| +2.35 | 0.0139 | 0.0216 |
| +2.60 | 0.0142 | 0.0199 |
| +2.85 | 0.0142 | 0.0174 |
| +3.10 | 0.0139 | 0.0142 |
| +3.35 | 0.0131 | 0.0114 |
| +3.60 | 0.0123 | 0.00977 |
| +3.85 | 0.0117 | 0.00911 |
| +4.10 | 0.0115 | 0.00886 |
| +4.35 | 0.0114 | 0.00875 |
| +4.60 | 0.0113 |  |
| +4.85 | 0.0112 |  |
| +5.10 | 0.011 |  |

| Element | Phase | Reference | Up to five most prominent maxima, in eV (height in Mb) | Misfit to the reference (%) | Shift that aligns them (eV) |
| --- | --- | --- | --- | --- | --- |
| O | YScAl16Hg2O28 (F2) | Al2O3 | +0.5 (1.44) | 22.1 | shapes differ |
| O | Al2O3 | Al2O3 | +0.8 (2.18) | the reference |  |
| O | Y3Al5O12 | Al2O3 | -3.2 (0.648), -1.2 (1.15), +1.5 (0.867), +3.5 (1.24), +9.4 (0.426) | 40.7 | shapes differ |
| O | Sc2O3 | Al2O3 | -5.1 (0.998), -2.5 (1.12), +1.5 (0.555), +6.3 (0.999) | 67.6 | shapes differ |
| O | HgO | Al2O3 | -5.9 (1.33), -2.8 (0.994), +0.1 (0.42), +6.5 (0.34) | 76.6 | shapes differ |
| Al | YScAl16Hg2O28 (F2) | Al2O3 | +0.6 (0.352) | 40.6 | shapes differ |
| Al | Al2O3 | Al2O3 | +0.6 (0.8), +4.4 (0.313), +8.9 (0.132), +12.2 (0.126) | the reference |  |
| Al | Y3Al5O12 | Al2O3 | -1.7 (0.247), +2.8 (0.487), +4.5 (0.252), +9.3 (0.13), +12.1 (0.164) | 54.3 | shapes differ |
| Sc | YScAl16Hg2O28 (F2) | Sc2O3 | -12.2 (0.0125), +0.6 (0.0789), +2.5 (0.0777) | 24.9 | shapes differ |
| Sc | Sc2O3 | Sc2O3 | -13.0 (0.00914), -7.4 (0.014), -3.7 (0.0378), +2.1 (0.122) | the reference |  |
| Y | YScAl16Hg2O28 (F2) | Y3Al5O12 | -12.6 (0.00295), -1.3 (0.0167), +2.8 (0.0143) | 19.8 | shapes differ |
| Y | Y3Al5O12 | Y3Al5O12 | -3.4 (0.0138), +1.2 (0.0329) | the reference |  |

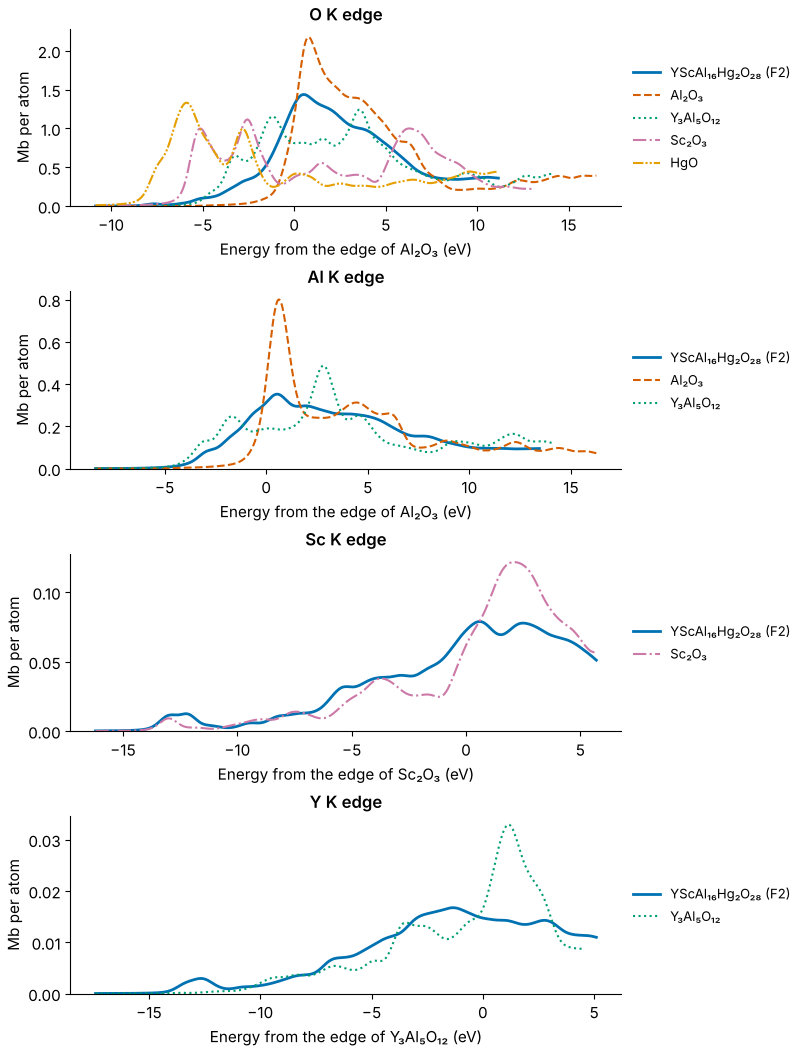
The K edges of a powder of YScAl16Hg2O28 (F2) and of its competing phases, with a whole core hole, in r²SCAN. Lines are broadened by a Gaussian of 0.7 eV and a Lorentzian of 0.4 eV. The hole's lifetime isn't included, and would blur a heavy element's edge much more.

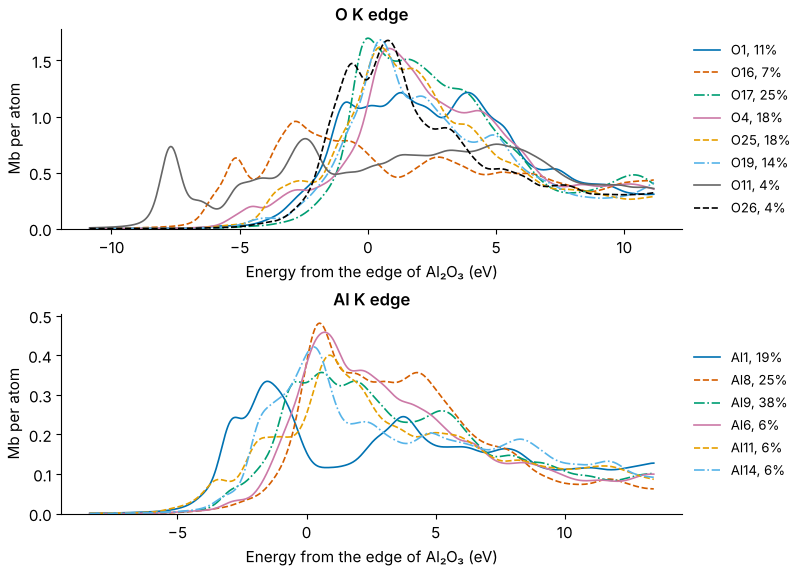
The K edges of single sites of YScAl16Hg2O28 (F2-1), each with the share of the element's atoms that it stands for.

### Wall times

Each is the whole time from the start to the converged result. Like runs can differ several times over from one machine to another.

```
VASP, r²SCAN, ground state, a hole in O1's 1s and its K edge, YScAl16Hg2O28 (F2-1), 96 atoms, 450 eV, 2×2×2 k-points, then 832 bands on 3×3×3: 23.4 min on 16 virtual CPU cores (Intel(R) Xeon(R) Processor)
VASP, r²SCAN, ground state, a hole in O4's 1s and its K edge, YScAl16Hg2O28 (F2-1), 96 atoms, 450 eV, 2×2×2 k-points, then 832 bands on 3×3×3: 32.3 min on 16 virtual CPU cores (AMD EPYC)
VASP, r²SCAN, ground state, a hole in O11's 1s and its K edge, YScAl16Hg2O28 (F2-1), 96 atoms, 450 eV, 2×2×2 k-points, then 832 bands on 3×3×3: 30.5 min on 16 virtual CPU cores (AMD EPYC)
VASP, r²SCAN, ground state, a hole in O16's 1s and its K edge, YScAl16Hg2O28 (F2-1), 96 atoms, 450 eV, 2×2×2 k-points, then 832 bands on 3×3×3: 27.8 min on 16 virtual CPU cores (AMD EPYC)
VASP, r²SCAN, ground state, a hole in O17's 1s and its K edge, YScAl16Hg2O28 (F2-1), 96 atoms, 450 eV, 2×2×2 k-points, then 832 bands on 3×3×3: 59.9 min on 16 virtual CPU cores (AMD EPYC)
VASP, r²SCAN, ground state, a hole in O19's 1s and its K edge, YScAl16Hg2O28 (F2-1), 96 atoms, 450 eV, 2×2×2 k-points, then 832 bands on 3×3×3: 22.7 min on 16 virtual CPU cores (Intel(R) Xeon(R) Processor)
VASP, r²SCAN, ground state, a hole in O25's 1s and its K edge, YScAl16Hg2O28 (F2-1), 96 atoms, 450 eV, 2×2×2 k-points, then 832 bands on 3×3×3: 33.4 min on 16 virtual CPU cores (AMD EPYC)
VASP, r²SCAN, ground state, a hole in O26's 1s and its K edge, YScAl16Hg2O28 (F2-1), 96 atoms, 450 eV, 2×2×2 k-points, then 832 bands on 3×3×3: 28.2 min on 16 virtual CPU cores (AMD EPYC)
VASP, r²SCAN, ground state, a hole in Al1's 1s and its K edge, YScAl16Hg2O28 (F2-1), 96 atoms, 450 eV, 2×2×2 k-points, then 832 bands on 3×3×3: 32.9 min on 16 virtual CPU cores (AMD EPYC)
VASP, r²SCAN, ground state, a hole in Al6's 1s and its K edge, YScAl16Hg2O28 (F2-1), 96 atoms, 450 eV, 2×2×2 k-points, then 832 bands on 3×3×3: 74.2 min on 16 virtual CPU cores (AMD EPYC)
VASP, r²SCAN, ground state, a hole in Al8's 1s and its K edge, YScAl16Hg2O28 (F2-1), 96 atoms, 450 eV, 2×2×2 k-points, then 832 bands on 3×3×3: 82.4 min on 16 virtual CPU cores (Intel(R) Xeon(R) Processor @ 2.80GHz)
VASP, r²SCAN, ground state, a hole in Al9's 1s and its K edge, YScAl16Hg2O28 (F2-1), 96 atoms, 450 eV, 2×2×2 k-points, then 832 bands on 3×3×3: 57.4 min on 16 virtual CPU cores (AMD EPYC)
VASP, r²SCAN, ground state, a hole in Al11's 1s and its K edge, YScAl16Hg2O28 (F2-1), 96 atoms, 450 eV, 2×2×2 k-points, then 832 bands on 3×3×3: 44.3 min on 16 virtual CPU cores (AMD EPYC)
VASP, r²SCAN, ground state, a hole in Al14's 1s and its K edge, YScAl16Hg2O28 (F2-1), 96 atoms, 450 eV, 2×2×2 k-points, then 832 bands on 3×3×3: 51.6 min on 16 virtual CPU cores (AMD EPYC)
VASP, r²SCAN, ground state, a hole in Sc1's 1s and its K edge, YScAl16Hg2O28 (F2-1), 96 atoms, 450 eV, 2×2×2 k-points, then 832 bands on 3×3×3: 22.8 min on 16 virtual CPU cores (AMD EPYC)
VASP, r²SCAN, ground state, a hole in Y1's 1s and its K edge, YScAl16Hg2O28 (F2-1), 96 atoms, 450 eV, 2×2×2 k-points, then 832 bands on 3×3×3: 33.1 min on 16 virtual CPU cores (AMD EPYC)
VASP, r²SCAN, ground state, a hole in O1's 1s and its K edge, Al2O3, 60 atoms, 450 eV, 2×3×2 k-points, then 432 bands on 3×4×4: 9.7 min on 16 virtual CPU cores (AMD EPYC)
VASP, r²SCAN, ground state, a hole in Al1's 1s and its K edge, Al2O3, 60 atoms, 450 eV, 2×3×2 k-points, then 448 bands on 3×4×4: 13.5 min on 16 virtual CPU cores (AMD EPYC)
VASP, r²SCAN, ground state, a hole in O1's 1s and its K edge, Y3Al5O12, 80 atoms, 450 eV, 2×2×2 k-points, then 736 bands on 3×3×3: 22.4 min on 16 virtual CPU cores (AMD EPYC)
VASP, r²SCAN, ground state, a hole in Al1's 1s and its K edge, Y3Al5O12, 80 atoms, 450 eV, 2×2×2 k-points, then 736 bands on 3×3×3: 24.7 min on 16 virtual CPU cores (AMD EPYC)
VASP, r²SCAN, ground state, a hole in Al2's 1s and its K edge, Y3Al5O12, 80 atoms, 450 eV, 2×2×2 k-points, then 736 bands on 3×3×3: 16.0 min on 16 virtual CPU cores (AMD EPYC)
VASP, r²SCAN, ground state, a hole in Y1's 1s and its K edge, Y3Al5O12, 80 atoms, 450 eV, 2×2×2 k-points, then 736 bands on 3×3×3: 9.2 min on 16 virtual CPU cores (Intel(R) Xeon(R) Processor)
VASP, r²SCAN, ground state, a hole in O1's 1s and its K edge, Sc2O3, 40 atoms, 450 eV, 3×3×3 k-points, then 432 bands on 4×4×4: 12.8 min on 16 virtual CPU cores (AMD EPYC)
VASP, r²SCAN, ground state, a hole in Sc2's 1s and its K edge, Sc2O3, 40 atoms, 450 eV, 3×3×3 k-points, then 432 bands on 4×4×4: 10.7 min on 16 virtual CPU cores (Intel(R) Xeon(R) Processor)
VASP, r²SCAN, ground state, a hole in O1's 1s and its K edge, HgO, 32 atoms, 450 eV, 3×3×3 k-points, then 448 bands on 4×4×4: 10.9 min on 16 virtual CPU cores (AMD EPYC)
```

Further known sources of error: forms, sites, paths or phases that the search missed.

## Surface energies, cleavage and equilibrium shape of YScAl₁₆Hg₂O₂₈, polymorph F2

### Set-up

The slabs are cut from F2-1, the ordering of polymorph F2 that stands for the most weight at 300 K, 99%. Miller indices refer to the conventional P1 cell with a = 7.205, b = 7.412 and c = 9.606 Å, α = 96.9°, β = 96.7° and γ = 97.3°.

A face's energy γ is what it costs to make a unit of its area, found from a slab with two faces: γ = (E_slab − N e_crystal)/2A, where the slab has N atoms and A is the area of one side. It sets which faces a crystal shows, where it cleaves, and how much small particles or thin films pay for their surface.

The many faces and cuts are ranked first in PET-MAD, an open machine-learned potential trained on r²SCAN, with the D3 dispersion correction added. The faces tried are the lattice's densest planes and those whose planes of atoms lie furthest apart. Each is cut between every two planes of atoms, through a plane whose atoms can be shared between the two sides, and along the path that breaks the weakest bonds, which needn't be flat. Every slab has the crystal's own composition. The lowest cuts are relaxed with their middle held, first in their own symmetry and then after a random shake of 0.1 Å.

### The ranking in PET-MAD

| Face | Spacing of lattice planes (Å) | Widest empty space between planes of atoms (Å) | Faces of its kind, with their opposites |
| --- | --- | --- | --- |
| (001) | 9.45 | 1.45 | 2 |
| (010) | 7.28 | 0.53 | 2 |
| (100) | 7.08 | 0.64 | 2 |
| (0 1 −1) | 6.19 | 0.48 | 2 |
| (1 0 −1) | 6.07 | 0.41 | 2 |
| (1 −1 0) | 5.49 | 1.11 | 2 |
| (011) | 5.42 | 0.49 | 2 |
| (101) | 5.33 | 0.54 | 2 |
| (−1 1 1) | 4.75 | 0.47 | 2 |
| (110) | 4.75 | 0.57 | 2 |
| (−1 3 4) | 1.61 | 0.72 | 2 |

(−1 3 4) gave no usable slab, being too large or rejected as below.

For the cuts that were relaxed the program returned the following, with energies in J/m². Each relaxation has at most 90 steps, and a shake is kept only if it gains over 0.02 J/m² and 4%. A result is rejected if an atom moves over 3 Å, atoms come too close, the slab swells by 2.4 Å or its surface energy falls below −0.03 J/m², which may also drop a real reconstruction. Broken bonds are counted for one surface cell, whose area is given. A bond's cutoff is put in the widest gap among that pair's distances in the crystal, between 1.15 and 1.4 times the shortest, which gives 2.19 Å for Al–O, 3.28 Å for Hg–Hg, 2.51 Å for Hg–O, 2.54 Å for Sc–O and 2.70 Å for Y–O.

| Face | Atoms | Area (Å²) | Like sides | Broken bonds | Largest move (Å) | As cut | Relaxed | Shaken |
| --- | --- | --- | --- | --- | --- | --- | --- | --- |
| (001) | 48 | 53.0 | no | 1 Hg–O, 1 Y–O, 3 Al–O | 1.77 | 2.415 | 1.441 | 1.441 |
| (101) | 96 | 93.9 | no | 1 Hg–O, 1 Y–O, 13 Al–O, 1 Sc–O | 1.29 | 2.750 | 1.646 | 1.646 |
| (1 0 −1) | 192 | 164.9 | no | 22 Al–O, 4 Y–O, 2 Sc–O | 1.89 | 3.203 | 1.753 | 1.753 |
| (1 0 −1) | 96 | 82.4 | no | 11 Al–O, 2 Y–O, 1 Sc–O | 1.89 | 3.203 | 1.753 | 1.753 |
| (110) | 96 | 105.4 | no | 13 Al–O, 2 Y–O, 1 Sc–O, 1 Hg–O | 1.26 | 2.619 | 1.776 | 1.776 |
| (101) | 96 | 93.9 | no | 10 Al–O, 1 Hg–Hg, 1 Y–O, 1 Sc–O | 1.62 | 2.630 | 1.794 | 1.794 |
| (0 1 −1) | 96 | 80.8 | no | 10 Al–O, 1 Sc–O, 1 Hg–Hg | 2.05 | 3.057 | 1.820 | 1.817 |
| (110) | 192 | 210.9 | no | 28 Al–O, 1 Sc–O, 4 Y–O, 2 Hg–O | 2.19 | 2.835 | 1.855 | 1.855 |
| (001) | 48 | 53.0 | no | 2 Y–O, 2 Al–O, 2 Sc–O | 2.22 | 2.670 | 1.870 | 1.870 |
| (1 −1 0) | 96 | 91.2 | no | 13 Al–O, 3 Y–O, 1 Hg–Hg | 2.21 | 3.223 | 1.875 | 1.875 |
| (110) | 192 | 210.9 | no | 28 Al–O, 4 Y–O, 2 Hg–O | 1.02 | 2.791 | 1.875 | 1.875 |
| (110) | 96 | 105.4 | no | 14 Al–O, 2 Y–O, 1 Hg–O | 1.02 | 2.791 | 1.875 | 1.838 |
| (001) | 48 | 53.0 | no | 3 Sc–O, 3 Y–O, 1 Al–O, 1 Hg–Hg | 2.95 | 2.982 | 1.879 | 1.879 |
| (011) | 192 | 184.6 | no | 23 Al–O, 2 Hg–Hg, 2 Sc–O | 2.41 | 2.973 | 1.892 | 1.892 |
| (110) | 96 | 105.4 | no | 1 Hg–Hg, 13 Al–O, 2 Y–O, 1 Sc–O | 1.96 | 2.773 | 1.893 | 1.893 |
| (100) | 192 | 141.4 | no | 22 Al–O, 2 Hg–O | 1.10 | 3.142 | 1.903 | 1.882 |
| (100) | 192 | 141.4 | no | 18 Al–O, 4 Y–O, 2 Sc–O | 0.97 | 2.754 | 1.905 | 1.905 |
| (100) | 96 | 70.7 | no | 9 Al–O, 2 Y–O, 1 Sc–O | 0.97 | 2.754 | 1.905 | 1.905 |
| (101) | 192 | 187.7 | no | 26 Al–O, 1 Sc–O, 2 Hg–O, 2 Y–O | 2.19 | 2.950 | 1.909 | 1.909 |
| (−1 1 1) | 96 | 105.4 | no | 13 Al–O, 1 Hg–Hg, 2 Y–O, 1 Sc–O | 0.80 | 2.723 | 1.915 (cut to 15 steps, as more were rejected) | rejected |
| (1 0 −1) | 96 | 82.4 | no | 12 Al–O, 2 Y–O, 1 Sc–O | 0.73 | 3.000 | 1.934 | 1.934 |
| (101) | 192 | 187.7 | no | 26 Al–O, 1 Sc–O, 2 Hg–O, 2 Y–O | 1.51 | 2.953 | 1.935 | 1.935 |
| (100) | 96 | 70.7 | no | 10 Al–O, 2 Y–O | 1.78 | 3.127 | 1.936 | 1.936 |
| (001) | 48 | 53.0 | no | 3 Al–O | 1.37 | 2.399 | 1.942 | 1.942 |
| (1 −1 0) | 96 | 91.2 | no | 13 Al–O, 2 Y–O, 1 Hg–Hg | 1.44 | 2.968 | 1.944 | 1.944 |
| (0 1 −1) | 96 | 80.8 | no | 9 Al–O, 1 Y–O, 1 Sc–O, 1 Hg–Hg | 1.15 | 2.928 | 1.962 | 1.962 |
| (1 −1 0) | 96 | 91.2 | no | 1 Y–O, 14 Al–O | 1.72 | 3.060 | 1.967 | 1.967 |
| (010) | 96 | 68.7 | no | 9 Al–O, 1 Hg–O, 1 Y–O | 0.43 | 2.708 | 1.968 | 1.968 |
| (011) | 96 | 92.3 | no | 11 Al–O, 1 Sc–O, 1 Hg–O | 0.73 | 2.859 | 1.976 | 1.976 |
| (1 0 −1) | 96 | 82.4 | no | 13 Al–O, 1 Y–O | 0.96 | 2.985 | 1.992 | 1.992 |
| (011) | 96 | 92.3 | no | 14 Al–O, 1 Sc–O, 1 Y–O, 1 Hg–O | 2.52 | 2.956 | 1.998 | 1.998 |
| (101) | 96 | 93.9 | no | 11 Al–O, 1 Hg–O | 1.63 | 2.965 | 2.008 | 2.008 |
| (011) | 96 | 92.3 | no | 13 Al–O, 1 Y–O, 2 Sc–O, 1 Hg–O | 1.58 | 2.934 | 2.010 | 2.010 |
| (010) | 96 | 68.7 | no | 11 Al–O, 1 Y–O, 1 Hg–O | 1.17 | 3.129 | 2.035 | 2.035 |
| (1 0 −1) | 96 | 82.4 | no | 10 Al–O, 2 Y–O, 1 Sc–O | 1.16 | 3.043 | 2.035 | 2.035 |
| (010) | 96 | 68.7 | no | 10 Al–O, 1 Y–O, 1 Hg–O | 1.43 | 3.260 | 2.072 | 2.072 |
| (1 −1 0) | 96 | 91.2 | no | 14 Al–O, 3 Y–O, 1 Hg–Hg | 1.79 | 3.411 | 2.075 | 2.075 |
| (0 1 −1) | 96 | 80.8 | no | 13 Al–O, 1 Hg–O, 1 Y–O, 1 Sc–O | 2.12 | 3.318 | 2.083 | 2.083 |
| (101) | 96 | 93.9 | no | 1 Hg–Hg, 1 Y–O, 13 Al–O, 2 Sc–O | 1.12 | 3.058 | 2.084 | 2.084 |
| (010) | 192 | 137.5 | no | 19 Al–O, 2 Hg–O, 2 Y–O | 1.23 | 2.989 | 2.116 | 2.116 |
| (−1 1 1) | 96 | 105.4 | no | 12 Al–O, 2 Sc–O, 1 Hg–Hg, 2 Y–O | 1.96 | 3.010 | 2.122 | 2.122 |
| (−1 1 1) | 96 | 105.4 | no | 13 Al–O, 2 Sc–O, 1 Hg–Hg, 2 Y–O | 0.94 | 3.098 | 2.142 | 2.142 |
| (001) | 96 | 105.9 | no | 1 Hg–O, 1 Hg–Hg, 6 Al–O | 1.15 | 2.647 | 2.159 | 2.159 |
| (1 −1 0) | 96 | 91.2 | no | 1 Y–O, 14 Al–O, 1 Sc–O | 1.51 | 3.202 | 2.160 | 2.160 |
| (1 −1 0) | 192 | 182.5 | no | 1 Hg–O, 3 Y–O, 28 Al–O, 2 Sc–O | 1.81 | 3.382 | 2.168 | 2.168 |
| (−1 1 1) | 192 | 210.9 | no | 27 Al–O, 3 Sc–O, 2 Hg–Hg, 4 Y–O | 1.08 | 3.068 | 2.209 | 2.209 |
| (−1 1 1) | 96 | 105.4 | no | 14 Al–O, 1 Hg–Hg, 2 Y–O, 1 Sc–O | 2.00 | 3.308 | 2.242 | 2.242 |
| (0 1 −1) | 192 | 161.7 | no | 26 Al–O, 2 Hg–O, 2 Y–O, 2 Sc–O | 0.57 | 2.893 | 2.262 | 2.262 |
| (0 1 −1) | 96 | 80.8 | no | 13 Al–O, 1 Hg–O, 1 Y–O, 1 Sc–O | 0.57 | 2.893 | 2.262 | 2.262 |
| (011) | 96 | 92.3 | no | 1 Y–O, 10 Al–O, 2 Sc–O, 1 Hg–Hg | 1.85 | 3.410 | 2.276 | 2.276 |
| (100) | 96 | 70.7 | no | 10 Al–O, 1 Y–O | 1.01 | 3.172 | 2.279 | 2.279 |
| (0 1 −1) | 96 | 80.8 | no | 9 Al–O, 2 Y–O, 3 Sc–O, 1 Hg–Hg | 2.97 | 3.611 | 2.281 | 2.281 |
| (−1 1 1) | 96 | 105.4 | no | 14 Al–O, 1 Hg–Hg, 2 Y–O, 1 Sc–O | 1.05 | 3.037 | 2.317 | 2.317 |
| (001) | 48 | 53.0 | no | 3 Y–O, 1 Al–O, 2 Sc–O, 1 Hg–Hg | 1.34 | 3.554 | 2.348 | 2.348 |
| (1 0 −1) | 96 | 82.4 | no | 12 Al–O, 2 Y–O, 1 Sc–O | 1.39 | 3.218 | 2.443 | 2.443 |
| (010) | 96 | 68.7 | no | 1 Hg–Hg, 10 Al–O, 2 Y–O | 2.20 | 3.712 | 2.497 | 2.497 |

A face's best cut is its lowest, though a tie within 5% goes to one with like sides, and then to the one with fewest atoms. The whole ranking took 25 minutes on a machine with 16 CPU cores.

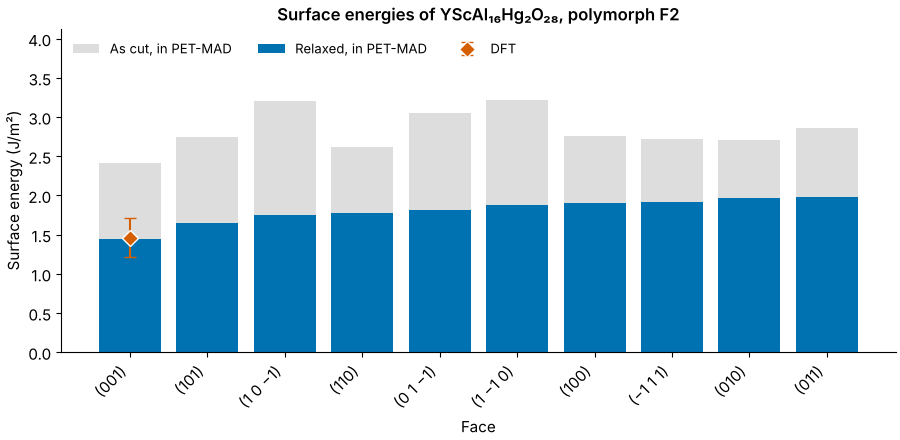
The energy of each face's best cut, before and after relaxing in PET-MAD, and in DFT for the faces that were run there, with their numerical errors where those are larger than the markers.

### The equilibrium shape

By Wulff's construction, the shape of least surface energy for its volume has each face at a distance from the centre in proportion to its γ. A face whose plane lies outside the others' doesn't appear. Where a slab's sides differ, both get their mean energy.

| Face | γ (J/m²) | Share of the area |
| --- | --- | --- |
| (001) | 1.441 | 22% |
| (101) | 1.646 | 13% |
| (1 0 −1) | 1.753 | 12% |
| (110) | 1.776 | 12% |
| (0 1 −1) | 1.820 | 12% |
| (1 −1 0) | 1.875 | 10% |
| (100) | 1.905 | 3% |
| (−1 1 1) | 1.915 | 5% |
| (010) | 1.968 | 6% |
| (011) | 1.976 | 4% |

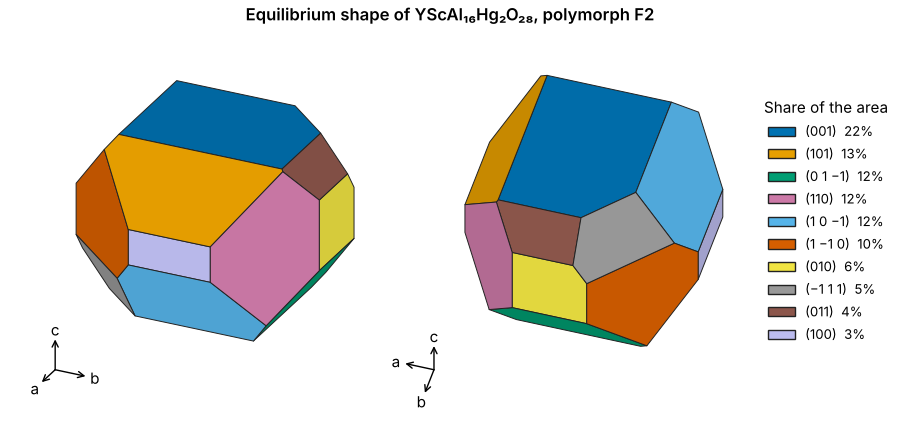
The equilibrium shape by Wulff's construction from PET-MAD's surface energies, seen from two directions. Faces that symmetry makes equal share a colour with their opposites, and the arrows are the cell's edges. It lacks (−1 3 4), which gave no usable slab.

The mean over the area is Σ share × γ = 1.730 J/m², and the faces' spread about it is 10% of that. With the distances in units of γ, the shape has an area of 47.63 and a volume of 27.46, so its shape factor A/V^(2/3) is 5.23, against (36π)^(1/3) = 4.84 for a sphere. The crystal has 10.43 Å³ an atom, so a particle whose volume is that of a cube of side L has a surface energy per atom of 107.96 meV/Å² × 5.23 × 10.43 Å³/L, which is 118 meV for 5 nm, 29 meV for 20 nm and 6 meV for 100 nm.

### Slabs in DFT

The face (001) is calculated in r²SCAN+rVV10, in VASP with a 600 eV cutoff. Each run starts from PET-MAD's slab. After each DFT point, the next geometry is the least of PET-MAD's energy with its slope corrected to DFT's forces, within 0.2 Å.

#### The (001) face

The slab has 48 atoms in 1 repeat of the crystal, and as cut is 9.7 Å thick between its outermost atoms, with 15.3 Å of vacuum. Its surface cell is 7.205 by 7.412 Å at 97.3°, with an area of 52.97 Å², and its k-mesh is 3×3×1. The cut breaks 1 Hg–O bond, 1 Y–O bond and 3 Al–O bonds in each surface cell. For speed the projectors are applied in real space, here and in the crystal's run. Its two sides differ, so a dipole correction is applied, and the energy is the mean of the two. The 21 atoms nearest the middle are held.

The crystal itself is calculated first, in a cell with the same surface vectors and a 3×3×2 mesh, so that errors of the mesh cancel. VASP printed:

```
  FREE ENERGIE OF THE ION-ELECTRON SYSTEM (eV)
  ---------------------------------------------------
  free  energy   TOTEN  =      -550.65310239 eV

  energy  without entropy=     -550.65310239  energy(sigma->0) =     -550.65310239

 POSITION                                       TOTAL-FORCE (eV/Angst)
 -----------------------------------------------------------------------------------
      2.11391      1.12026      1.80546        -0.000477      0.000235     -0.005912
     -1.75129      4.70627      8.51525        -0.005080     -0.001527      0.006694
     -0.16985      4.45990      3.88682         0.000578     -0.001391     -0.000325
      5.33128      4.70276      5.75822        -0.001196     -0.000846      0.002562
      0.69376      5.76916      1.69424        -0.001001      0.000946     -0.005774
      4.84401      2.08045      5.69498         0.001479      0.001408      0.002514
      4.28982      3.57233      3.59767         0.001186     -0.000655     -0.002683
      3.18896      6.59041      1.67894        -0.000165      0.002470     -0.004271
      2.68690      3.85292      1.74482        -0.001202      0.000057     -0.007810
      1.70472      2.65018      3.99996         0.000908      0.000964     -0.003416
      1.00751     -0.22237      8.12342         0.002911     -0.007341      0.009232
      2.25705      5.34960      3.75914        -0.000940      0.001442     -0.003868
      0.04238      2.88933      5.90402         0.001041     -0.000178      0.002675
      6.41350      1.63902      3.76377         0.001164     -0.000080     -0.001584
      5.27494      4.81531      1.21756         0.000281      0.000478     -0.003384
      5.29532      1.61584      8.51817         0.003122      0.001226      0.002594
      3.69836      0.96304      3.75203        -0.002306     -0.000003     -0.001454
      2.17184      1.11093      6.09843        -0.000710     -0.000586      0.002652
      4.63304      2.08500      1.21738         0.000308     -0.001339     -0.002178
     -0.47791      0.10565      5.76229         0.000481     -0.000125      0.003015
      1.05036     -0.03210      3.75990         0.000102      0.000185     -0.002211
      0.13145      2.95458      1.68247         0.000377      0.000394     -0.005947
      3.57598     -1.04183      8.43092         0.011459      0.018873      0.000845
      4.72034      6.17149      3.82845        -0.000086      0.001574     -0.001644
      4.26545     -0.64239      6.00705         0.000026     -0.001774      0.001474
      6.69720      0.31991      1.07396        -0.001056     -0.000765     -0.001680
      2.79187      3.86855      5.92897         0.000565     -0.000351      0.000023
      0.66101      5.66457      5.99184         0.003713      0.002359     -0.001657
     -0.74047      6.06437      0.79758        -0.002213     -0.000115      0.005486
      2.63443     -0.37313      2.77676         0.000489      0.000362      0.005713
      5.82272      3.22606      4.51455         0.000890     -0.001997     -0.001002
      3.15911      2.24772      5.15096         0.004003     -0.002465     -0.002792
      1.10161      4.23221      2.51471        -0.004808     -0.000331     -0.002601
      3.89035      5.08707      2.44090        -0.001137      0.001303      0.002735
      0.67608      1.32897      5.07105        -0.002350     -0.002882     -0.006176
      5.19031      0.45705      4.71380        -0.000819     -0.002708      0.004042
      3.30555      2.32099      2.45872         0.002679     -0.003400     -0.001255
      5.89142      3.21384      0.73065         0.000406      0.002539      0.005146
      2.50486     -0.45886      6.94782        -0.001577     -0.001723     -0.004328
     -0.77683      5.99471      4.78316         0.000159     -0.001538     -0.001247
      4.91038      0.44229      0.72255        -0.001167      0.002489      0.000593
      0.41429      1.29527      2.37749         0.001897      0.003874      0.004738
      3.68249      5.18216      5.08415        -0.001724     -0.005067      0.002956
      1.18530      4.16565      5.18803        -0.002734      0.000332     -0.002335
      5.70967      3.17901      7.26195        -0.000209      0.000489     -0.003435
      5.98027     -0.57385      7.73363        -0.000983      0.001029      0.001786
      1.45425      4.29971      8.62680        -0.009473     -0.006591      0.002206
      1.10664      1.75634      8.72755         0.003188      0.000749      0.011291
 -----------------------------------------------------------------------------------
    total drift:                               -0.010695     -0.022902     -0.003275
```

Its 48 atoms have −550.6531 eV, or −11.47194 eV each, and its largest force is 0.022 eV/Å. Those leftover forces are taken off the slab's, and the work that they do is added back to its energy, so that only the face moves the atoms.

The slab's point 1:

```
       N       E                     dE             d eps       ncg     rms          rms(c)
DAV:   1    -0.540921176228E+03   -0.54092E+03   -0.36267E-04  2520   0.780E-02    0.198E-01
DAV:   2    -0.540921112161E+03    0.64067E-04   -0.73003E-04  3064   0.175E-01    0.172E-01
DAV:   3    -0.540920991858E+03    0.12030E-03   -0.63359E-04  2616   0.870E-02    0.140E-01
DAV:   4    -0.540920979511E+03    0.12347E-04   -0.38909E-04  2856   0.129E-01    0.736E-02
DAV:   5    -0.540920970878E+03    0.86329E-05   -0.83759E-05  2000   0.475E-02
   1 F= -.54092097E+03 E0= -.54091997E+03  d E =-.199866E-02

  FREE ENERGIE OF THE ION-ELECTRON SYSTEM (eV)
  ---------------------------------------------------
  free  energy   TOTEN  =      -540.92097088 eV

  energy  without entropy=     -540.91897222  energy(sigma->0) =     -540.91997155

 dipolmoment           0.000000      0.000000     -0.720582 electrons x Angstroem

 POSITION                                       TOTAL-FORCE (eV/Angst)
 -----------------------------------------------------------------------------------
      5.17834      6.68515      8.14081        -0.027798     -0.035237      0.003228
      6.62524      0.17962     10.29606        -0.027553     -0.002045      0.239066
      4.62179      1.88304      9.73687        -0.010952      0.061363      0.070252
      5.28032      4.76352      9.98372        -0.014996      0.038826      0.079807
      3.13531      6.55704     10.35477         0.085978     -0.021525      0.121047
      0.13401      2.92394     10.30776        -0.006873      0.013951      0.103686
      0.60107      5.73130     10.28188        -0.025728      0.001319      0.089972
      2.70005      3.84323     10.44742         0.023734     -0.041898      0.027685
      2.10803      1.12448     10.50450        -0.034735     -0.015951      0.088696
      4.28982      3.57233     12.26685         0.633666     -0.545008      0.190681
      3.69836      0.96304     12.42120         0.167840      0.118283      0.896032
      2.25705      5.34960     12.42831        -0.513455      0.044182      0.979671
      0.10307      7.31960     12.42908         0.637525     -0.293950      1.398274
      6.41350      1.63902     12.43294        -0.226790      0.936704      1.130851
      4.72034      6.17149     12.49763        -0.481220      0.012259      0.906490
     -0.16985      4.45990     12.55599         0.126407     -0.293586      0.278109
      1.70472      2.65018     12.66914        -0.055576     -0.006083      0.606477
      4.84401      2.08045     14.36415        -0.079304     -0.422777      0.588620
      5.34717      4.74329     14.44237        -0.002336      0.002890      0.113684
      6.75876      0.09099     14.44220        -0.012437      0.015558      0.081895
      0.08422      2.87593     14.60199        -0.029536     -0.012878      0.178446
      2.77858      3.87821     14.60612        -0.062395      0.018493      0.096245
      0.59493      5.67247     14.68779         0.056966      0.046958      0.149970
      3.30108      6.67500     14.71845         0.041928      0.023216      0.162256
      2.15317      1.13804     14.80274        -0.002412     -0.068306      0.101382
      0.95912      6.78922     16.99302         0.124482     -0.014876      0.156553
      6.01316      4.31740     17.20913         0.229527      0.017331      0.013068
      6.40513      1.03060     17.07134         0.112169      0.006437     -0.038276
      5.13475      0.15762      9.35402        -0.045262      0.055136     -0.146130
      5.73846      3.15683      9.82729        -0.007604     -0.094263     -0.048992
      6.30506      6.15586      9.43243         0.008631     -0.057130     -0.158509
      0.41429      1.29527     11.04667         1.445188     -0.015788      0.917800
      3.89035      5.08707     11.11008        -1.155518      0.694829     -0.598793
      3.30555      2.32099     11.12789        -0.825840     -0.945851     -1.457310
      1.10161      4.23221     11.18388         0.335878      0.585598     -1.747501
      1.68714      6.97858     11.44593        -0.311093     -0.111756     -1.554873
      5.82272      3.22606     13.18372         0.023243      0.298138      1.152429
      5.19031      0.45705     13.38298         0.603995     -0.161758     -0.441948
      6.42804      5.99471     13.45233        -0.818706      0.083975     -2.010056
      0.67608      1.32897     13.74022        -0.254359      0.084508     -1.078063
      3.68249      5.18216     13.75333         0.839288     -0.287986     -0.049815
      3.15911      2.24772     13.82013        -0.001206      0.585771     -0.497082
      1.18530      4.16565     13.85720        -0.118850     -0.376095     -0.451799
      1.68567      6.89497     15.35946         0.011468     -0.030265     -0.163612
      5.90331      2.67840     16.10402        -0.126300      0.123171     -0.176021
      5.92649      6.31376     16.35233        -0.204449     -0.142376     -0.105358
      1.15077      4.23297     17.60230        -0.072862      0.025548     -0.078808
      1.47346      1.59314     17.53646         0.048229      0.102944     -0.119424
 -----------------------------------------------------------------------------------
    total drift:                               -0.006597     -0.016929     -0.020484
```

The slab's point 2, which is its lowest:

```
       N       E                     dE             d eps       ncg     rms          rms(c)
DAV:   1    -0.443964159796E+03   -0.44396E+03   -0.17044E+03  2224   0.291E+02    0.162E+02
DAV:   2    -0.538689955380E+03   -0.94726E+02   -0.99798E+02  2888   0.122E+02    0.270E+01
DAV:   3    -0.541765471649E+03   -0.30755E+01   -0.61699E+01  2992   0.270E+01    0.292E+01
DAV:   4    -0.541582523906E+03    0.18295E+00   -0.26789E+00  2984   0.886E+00    0.253E+01
DAV:   5    -0.541319248483E+03    0.26328E+00   -0.46938E-01  3288   0.351E+00    0.218E+01
DAV:   6    -0.541037652493E+03    0.28160E+00   -0.48694E-01  3416   0.476E+00    0.141E+01
DAV:   7    -0.541289458880E+03   -0.25181E+00   -0.36215E+00  3304   0.454E+00    0.935E+00
DAV:   8    -0.541333719886E+03   -0.44261E-01   -0.26410E-01  2592   0.198E+00    0.936E+00
DAV:   9    -0.541249418583E+03    0.84301E-01   -0.15351E-02  3584   0.743E-01    0.932E+00
DAV:  10    -0.541271492124E+03   -0.22074E-01   -0.16610E-03  2888   0.217E-01    0.936E+00
DAV:  11    -0.541370042224E+03   -0.98550E-01   -0.40205E-03  3584   0.535E-01    0.945E+00
DAV:  12    -0.541050235375E+03    0.31981E+00   -0.47245E+00  3152   0.409E+00    0.464E+00
DAV:  13    -0.540991901319E+03    0.58334E-01   -0.18223E-01  2928   0.156E+00    0.348E+00
DAV:  14    -0.541084232019E+03   -0.92331E-01   -0.10592E+00  3024   0.595E+00    0.784E+00
DAV:  15    -0.541034585726E+03    0.49646E-01   -0.33086E+00  3120   0.357E+00    0.123E+00
DAV:  16    -0.540977810777E+03    0.56775E-01   -0.47246E-02  2400   0.727E-01    0.862E-01
DAV:  17    -0.540979915609E+03   -0.21048E-02   -0.37487E-03  3408   0.426E-01    0.908E-01
DAV:  18    -0.540978023153E+03    0.18925E-02   -0.19952E-03  3128   0.307E-01    0.851E-01
DAV:  19    -0.540977591024E+03    0.43213E-03   -0.15802E-03  3288   0.404E-01    0.672E-01
DAV:  20    -0.540977324034E+03    0.26699E-03   -0.70284E-04  2568   0.129E-01    0.632E-01
DAV:  21    -0.540977031133E+03    0.29290E-03   -0.30823E-04  2832   0.973E-02    0.531E-01
DAV:  22    -0.540976766706E+03    0.26443E-03   -0.19720E-04  2816   0.809E-02    0.453E-01
DAV:  23    -0.540976460792E+03    0.30591E-03   -0.10518E-04  2216   0.154E-01    0.390E-01
DAV:  24    -0.540976186021E+03    0.27477E-03   -0.40148E-04  2784   0.105E-01    0.282E-01
DAV:  25    -0.540976221005E+03   -0.34983E-04   -0.20630E-04  2840   0.997E-02    0.194E-01
DAV:  26    -0.540976006030E+03    0.21497E-03   -0.67892E-05  1792   0.134E-01    0.150E-01
DAV:  27    -0.540975718609E+03    0.28742E-03   -0.66061E-04  2864   0.158E-01    0.439E-02
DAV:  28    -0.540975815891E+03   -0.97282E-04   -0.19611E-04  2664   0.861E-02    0.668E-02
DAV:  29    -0.540975798767E+03    0.17125E-04   -0.10276E-05  1728   0.254E-02    0.663E-02
DAV:  30    -0.540975799955E+03   -0.11880E-05   -0.41803E-06  1512   0.181E-02
   1 F= -.54097580E+03 E0= -.54097580E+03  d E =-.458473E-11

  FREE ENERGIE OF THE ION-ELECTRON SYSTEM (eV)
  ---------------------------------------------------
  free  energy   TOTEN  =      -540.97579995 eV

  energy  without entropy=     -540.97579995  energy(sigma->0) =     -540.97579995

 dipolmoment           0.000000      0.000000     -0.643795 electrons x Angstroem

 POSITION                                       TOTAL-FORCE (eV/Angst)
 -----------------------------------------------------------------------------------
      5.17594      6.68999      8.14468        -0.006984     -0.001193      0.026318
      6.61564      0.16950     10.31912         0.007953      0.012011      0.054428
      4.61952      1.88567      9.74407        -0.015397      0.006260      0.007113
      5.28139      4.76299      9.98859        -0.007879     -0.011409      0.016912
      3.14049      6.55946     10.36448        -0.014325     -0.003212      0.013342
      0.13084      2.92434     10.31755         0.009692      0.004216      0.003667
      0.59655      5.73304     10.28947         0.011762     -0.006290      0.007914
      2.69994      3.84170     10.44846        -0.004885      0.002044     -0.000425
      2.10607      1.12413     10.50888         0.005053      0.007243     -0.002828
      4.28982      3.57233     12.26685         0.616725     -0.518238      0.220183
      3.69836      0.96304     12.42120         0.146123      0.101533      0.935040
      2.25705      5.34960     12.42831        -0.496317      0.033306      1.038007
      0.10307      7.31960     12.42908         0.683419     -0.283097      1.443346
      6.41350      1.63902     12.43294        -0.221077      0.977595      1.181969
      4.72034      6.17149     12.49763        -0.480367     -0.079751      1.011723
     -0.16985      4.45990     12.55599         0.099630     -0.270912      0.341472
      1.70472      2.65018     12.66914        -0.021574     -0.011227      0.662328
      4.84401      2.08045     14.36415        -0.103370     -0.387464      0.571353
      5.34730      4.73720     14.45600        -0.004028      0.005796     -0.017617
      6.76044      0.08981     14.43924         0.001502     -0.002342     -0.010406
      0.08846      2.87998     14.60578         0.007431     -0.007375     -0.006684
      2.77451      3.87972     14.61239         0.012886      0.007527      0.003698
      0.60021      5.67862     14.69052         0.002303     -0.002295      0.001743
      3.32110      6.67410     14.73215        -0.000167      0.006593      0.008525
      2.15539      1.13365     14.80760        -0.006943      0.004305      0.026616
      1.03734      6.77553     17.00903         0.032843      0.051608     -0.028649
      6.10197      4.36168     17.20581         0.024617      0.011329     -0.048094
      6.51916      1.09998     17.03042         0.002447      0.014267     -0.019246
      5.13294      0.16200      9.35575         0.066234     -0.023470     -0.044236
      5.73811      3.15548      9.82873         0.001200     -0.004602     -0.006778
      6.30121      6.15619      9.43247        -0.040052      0.056605     -0.047961
      0.41429      1.29527     11.04667         1.340958     -0.134236      0.951448
      3.89035      5.08707     11.11008        -1.126532      0.691989     -0.557641
      3.30555      2.32099     11.12789        -0.827004     -0.957249     -1.406324
      1.10161      4.23221     11.18388         0.327008      0.611234     -1.705148
      1.68714      6.97858     11.44593        -0.340251     -0.124856     -1.514800
      5.82272      3.22606     13.18372         0.026614      0.232515      1.134090
      5.19031      0.45705     13.38298         0.681506     -0.117303     -0.408207
      6.42804      5.99471     13.45233        -0.801124      0.088931     -1.956863
      0.67608      1.32897     13.74022        -0.333232      0.089420     -1.042250
      3.68249      5.18216     13.75333         0.909345     -0.303376      0.013587
      3.15911      2.24772     13.82013         0.056999      0.606659     -0.489871
      1.18530      4.16565     13.85720        -0.171400     -0.320358     -0.455349
      1.70298      6.89185     15.35514         0.007883     -0.015227      0.015291
      5.90294      2.74430     16.09803         0.062857      0.036748      0.000293
      5.94070      6.34835     16.35609        -0.024550     -0.014329      0.057283
      1.27851      4.43042     17.48958         0.012090     -0.028637     -0.008512
      1.54789      1.77993     17.40432        -0.109620     -0.031284      0.030198
 -----------------------------------------------------------------------------------
    total drift:                                0.009276     -0.020449     -0.054943
```

The whole job in r²SCAN+rVV10, with the crystal's run, took 83 minutes on a machine with 16 CPU cores. For each point the relaxation's driver returned the following. Its force is the largest on a free atom, after the crystal's are taken off.

| Point | Energy (eV) | Work added back (eV) | Largest force (eV/Å) | Surface energy (J/m²) | Expected further fall (J/m²) | Electronic cycles |
| --- | --- | --- | --- | --- | --- | --- |
| 1 | −540.9200 | 0.0057 | 0.271 | 1.4729 | 0.0083 | 5 |
| 2 | −540.9758 | 0.0028 | 0.117 | 1.4640 | 0.0007 | 30 |

At the lowest point, γ = (E_slab + W − N e_crystal)/2A = (−540.9758 + (0.0028) − 48 × (−11.47194))/(2 × 52.97) = 0.09138 eV/Å², or 1.464 J/m². PET-MAD gave 1.441. The largest force on a held atom is 2.12 eV/Å. The relaxation ends here, since a further step is expected to gain under 0.004 J/m².

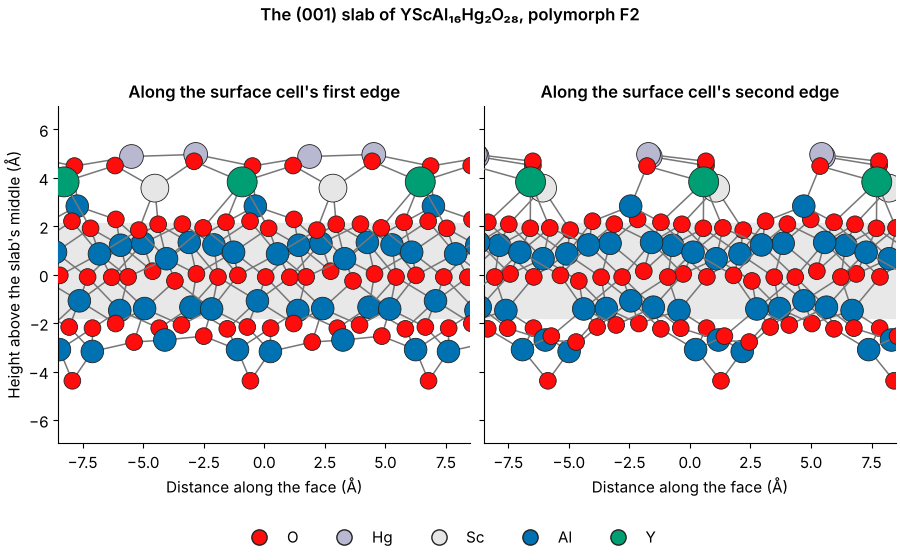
The (001) slab at its lowest point in DFT, seen edge on from two directions, with vacuum above and below. The grey band spans the atoms that were held where the crystal has them.

To test the thickness, the same cut is relaxed in PET-MAD with more repeats and a deeper skin of free atoms, in the cut's own symmetry. It returned:

| Atoms | Thickness (Å) | Energy (eV) | Crystal's energy per atom (eV) | γ (J/m²) |
| --- | --- | --- | --- | --- |
| 48 | 9.75 | −378.4873 | −8.083662 | 1.4411 |
| 96 | 19.20 | −767.7432 | −8.083662 | 1.2535 |
| 144 | 28.65 | −1155.9684 | −8.083662 | 1.2219 |

In the search for molecules' sites, one side of this face fell by 0.366 eV in 53.0 Å² of PET-MAD's slab, or 0.111 J/m². That is added to its error bar.

To test the mesh, the first point is run again on 4×4×1, with the crystal on 4×4×3. The crystal's energy and then the slab's:

```
  FREE ENERGIE OF THE ION-ELECTRON SYSTEM (eV)
  ---------------------------------------------------
  free  energy   TOTEN  =      -550.65310492 eV

  energy  without entropy=     -550.65310492  energy(sigma->0) =     -550.65310492

  FREE ENERGIE OF THE ION-ELECTRON SYSTEM (eV)
  ---------------------------------------------------
  free  energy   TOTEN  =      -540.92949984 eV

  energy  without entropy=     -540.92646294  energy(sigma->0) =     -540.92798139
```

With 0.0057 eV of work added back, they give 1.4717 J/m² against 1.4729, a change of −0.0012.

Once relaxed it has Hg and O outermost on top and O below. The atom that moved most is O 1, by 1.77 Å. The atoms are numbered in the order of VASP's output. In the table x and y lie in the face and z is the height above the slab's middle, all in Å. The move is from the atom's place in the crystal, and a positive outward move is away from the middle. Neighbours are counted out to the bonds' cutoffs.

| Atom | x | y | z | Move | Outward | Neighbours in the crystal, as cut and relaxed |
| --- | --- | --- | --- | --- | --- | --- |
| O 1 | 6.123 | −0.662 | −4.379 | 1.766 | −0.495 | 4, 1, 2 |
| O 2 | 6.616 | 0.170 | −2.204 | 0.601 | −0.576 | 3, 3, 3 |
| O 3 | 4.620 | 1.886 | −2.779 | 0.245 | +0.142 | 3, 3, 3 |
| O 4 | 5.281 | 4.763 | −2.535 | 0.115 | −0.102 | 3, 3, 3 |
| O 5 | 3.140 | 6.559 | −2.159 | 0.060 | −0.016 | 3, 3, 3 |
| O 6 | 0.131 | 2.924 | −2.206 | 0.046 | +0.034 | 3, 3, 3 |
| O 7 | 0.597 | 5.733 | −2.234 | 0.127 | +0.074 | 3, 3, 3 |
| O 8 | 2.700 | 3.842 | −2.075 | 0.039 | −0.034 | 3, 3, 3 |
| O 9 | 2.106 | 1.124 | −2.014 | 0.035 | −0.034 | 3, 3, 3 |
| O 10 | 4.290 | 3.572 | −0.257 | held |  | 3, 3, 3 |
| O 11 | 3.698 | 0.963 | −0.102 | held |  | 4, 4, 4 |
| O 12 | 2.257 | 5.350 | −0.095 | held |  | 5, 5, 5 |
| O 13 | 0.103 | 7.320 | −0.094 | held |  | 4, 4, 4 |
| O 14 | 6.413 | 1.639 | −0.090 | held |  | 4, 4, 4 |
| O 15 | 4.720 | 6.171 | −0.026 | held |  | 4, 4, 4 |
| O 16 | −0.170 | 4.460 | 0.033 | held |  | 4, 4, 4 |
| O 17 | 1.705 | 2.650 | 0.146 | held |  | 3, 3, 3 |
| O 18 | 4.844 | 2.080 | 1.841 | held |  | 4, 4, 4 |
| O 19 | 5.347 | 4.737 | 1.933 | 0.048 | +0.029 | 4, 4, 4 |
| O 20 | 6.760 | 0.090 | 1.916 | 0.038 | +0.008 | 4, 4, 4 |
| O 21 | 0.088 | 2.880 | 2.082 | 0.057 | +0.033 | 4, 4, 4 |
| O 22 | 2.775 | 3.880 | 2.089 | 0.025 | +0.014 | 3, 3, 3 |
| O 23 | 0.600 | 5.679 | 2.167 | 0.069 | +0.030 | 3, 3, 4 |
| O 24 | 3.321 | 6.674 | 2.209 | 0.066 | +0.056 | 4, 4, 3 |
| O 25 | 2.155 | 1.134 | 2.284 | 0.049 | +0.040 | 3, 3, 3 |
| O 26 | 1.037 | 6.776 | 4.486 | 1.061 | +0.216 | 3, 3, 4 |
| O 27 | 6.102 | 4.362 | 4.682 | 0.735 | +0.021 | 3, 2, 3 |
| O 28 | 6.519 | 1.100 | 4.507 | 1.337 | −0.157 | 3, 2, 3 |
| Al 29 | 5.133 | 0.162 | −3.168 | 0.360 | +0.036 | 4, 4, 4 |
| Al 30 | 5.738 | 3.155 | −2.695 | 0.459 | −0.429 | 4, 3, 3 |
| Al 31 | −0.904 | 6.156 | −3.091 | 0.190 | +0.034 | 4, 3, 4 |
| Al 32 | 0.414 | 1.295 | −1.477 | held |  | 5, 5, 5 |
| Al 33 | 3.890 | 5.087 | −1.413 | held |  | 6, 6, 6 |
| Al 34 | 3.306 | 2.321 | −1.395 | held |  | 5, 5, 5 |
| Al 35 | 1.102 | 4.232 | −1.339 | held |  | 5, 5, 5 |
| Al 36 | 1.687 | 6.979 | −1.077 | held |  | 6, 6, 6 |
| Al 37 | 5.823 | 3.226 | 0.660 | held |  | 6, 6, 6 |
| Al 38 | 5.190 | 0.457 | 0.860 | held |  | 6, 6, 6 |
| Al 39 | 6.428 | 5.995 | 0.929 | held |  | 6, 6, 6 |
| Al 40 | 0.676 | 1.329 | 1.217 | held |  | 6, 6, 6 |
| Al 41 | 3.682 | 5.182 | 1.230 | held |  | 5, 5, 5 |
| Al 42 | 3.159 | 2.248 | 1.297 | held |  | 5, 5, 5 |
| Al 43 | 1.185 | 4.166 | 1.334 | held |  | 6, 6, 6 |
| Al 44 | 1.703 | 6.892 | 2.832 | 0.300 | −0.262 | 5, 4, 4 |
| Sc 45 | 5.903 | 2.744 | 3.575 | 0.504 | +0.167 | 5, 5, 4 |
| Y 46 | 5.941 | 6.348 | 3.833 | 1.005 | −0.047 | 6, 5, 6 |
| Hg 47 | 1.279 | 4.430 | 4.966 | 0.292 | +0.194 | 2, 1, 3 |
| Hg 48 | 1.548 | 1.780 | 4.881 | 0.442 | +0.008 | 2, 2, 3 |

These are the cut slab's bonds that have an atom within 2 Å of the outermost ones, with the same pairs of atoms after relaxing.

| Bond | Count | Mean and range as cut (Å) | Relaxed (Å) |
| --- | --- | --- | --- |
| Al–O | 13 | 1.787 (1.72 to 1.92) | 1.775 (1.68 to 1.96) |
| Hg–Hg | 1 | 2.569 (2.57) | 2.666 (2.67) |
| Hg–O | 1 | 2.071 (2.07) | 2.429 (2.43) |
| Sc–O | 5 | 2.077 (1.99 to 2.17) | 2.156 (1.97 to 2.64) |
| Y–O | 5 | 2.324 (2.21 to 2.43) | 2.429 (2.17 to 3.10) |

No surface stress is taken from this slab, since a held atom is under more than 0.5 eV/Å or has lost a neighbour.

By Tersoff and Hamann's rule, an STM's current follows the density of the states between the Fermi level and the bias, at the tip. The tip is set to follow the density that those states have on average 2.5 Å above the outermost atom, or 8 times their largest near 5 Å if that is more. From VASP's partial densities the program returned:

| States | Window on the slab's zero (eV) | Levels in it | Density followed (e/Å³) | Lowest and highest tip (Å) | Corrugation (Å) |
| --- | --- | --- | --- | --- | --- |
| empty | −0.70 to −0.19 | 3 | 2.52e−04 | −0.44 and 3.11 | at least 3.55 |

The tip is kept between −2.0 and 5 Å. An image that rests on few levels depends on the k-mesh. A crystal with a gap would have to be doped, or be a thin film on a conductor, to be imaged.

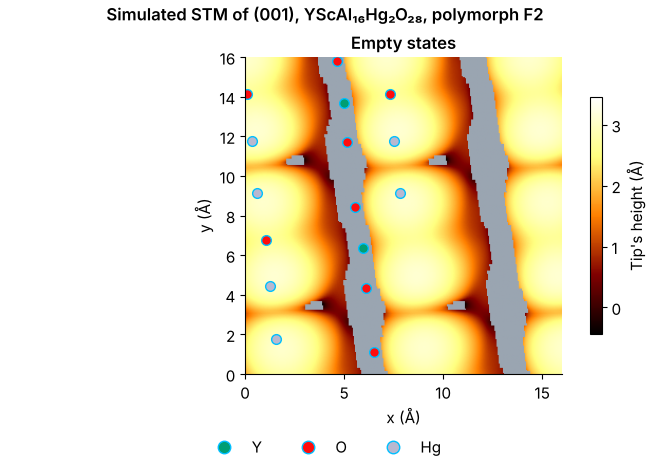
The (001) slab's upper side in a simulated constant-current STM, from its empty states within 0.5 eV of the gap. Heights are from the outermost atom, and the atoms within 1.2 Å of that are marked in the left half. In the grey areas the tip came within 1.5 Å of an atom, or within 0.15 Å of its lowest allowed height, before it reached that current, and gaps of under about 1 Å between such areas are grey too.

### What the slabs give

| Face | DFT (J/m²) | PET-MAD (J/m²) | Ratio | 2γ in DFT (meV/Å²) |
| --- | --- | --- | --- | --- |
| (001) | 1.464 | 1.441 | 1.02 | 182.8 |

The errors of (001) in J/m² are 0.001 for further relaxation, 0.219 for the thickness, 0.111 for a rearrangement that molecules set off and 0.001 for the mesh, which combine as √(0.001² + 0.219² + 0.111² + 0.001²) = 0.246. The error bars cover further relaxation, the thickness, a rearrangement that molecules set off and the mesh. They don't cover the functional's own error.

The least work that parts the crystal along (001) is that of making two faces, 2γ = 2.928 J/m². A real crack takes more.

### Result

The one face calculated in r²SCAN+rVV10, (001), has 1.46 ± 0.25 J/m², with Hg and O outermost on top and O below. Its cut breaks 1 Hg–O bond, 1 Y–O bond and 3 Al–O bonds in each surface cell. Making two such faces takes 2γ = 2.93 J/m², or 183 meV/Å². PET-MAD gives 1.44 for it. The error bars cover further relaxation, the thickness, a rearrangement that molecules set off and the mesh. They don't cover the functional's own error. In PET-MAD the 10 faces run from 1.44 to 1.98 J/m².

By PET-MAD's energies the equilibrium crystal has the most area on (001) (22% of its area), (101) (13%) and (0 1 −1) (12%), with a mean of 1.73 J/m².

### Limits

The faces are clean, in vacuum and at 0 K, and have the crystal's own composition. A rearrangement that one shake missed, a reconstruction in a larger cell, another termination or adsorbed molecules could lower them. The two sides of (001) differ, so its energy is their mean. The shape lacks (−1 3 4), which gave no usable slab and might take a share of it. In PET-MAD an atom moves over 2 Å on (0 1 −1) and (1 −1 0), which may be a reaction. DFT didn't check that, and the ranking depends on it. Spin–orbit coupling is left out, though it is strong in Hg.

Further known sources of error: forms, sites, paths or phases that the search missed.

## Adsorption of small molecules on YScAl₁₆Hg₂O₂₈, polymorph F2

### Set-up

The slabs are cut from F2-1, the ordering of polymorph F2 that stands for the most weight at 300 K, 99%. Its indices are those of the surface energies.

The adsorption energy is E = E_both − E_slab − E_molecule, which is negative where the molecule binds. It bears on how the crystal takes to air, and on its use as a sensor or a catalyst.

The face is (001), on its best cut. It is the upper side of the (001) slab, whose other side differs and isn't searched. It is in a slab of 48 atoms whose surface cell is 7.20 by 7.41 Å at 97.3°, with one molecule in it. The sites are searched in PET-MAD, an open machine-learned potential trained on r²SCAN, with the D3 dispersion correction added. In each try the molecule is turned at random, lowered at a random place until it touches, and relaxed together with 20 of the slab's atoms. Those over 4 Å under the top are held. Water is also started split, as OH and H. A molecule counts as split if its own bonds have changed. After each try the molecule is taken away and the face relaxed again. If that lies over 0.05 eV under the clean face, the molecule has also set off a change of the face, and E_slab is the changed face's energy. A try doesn't count if it gains over 6 eV, if it only swaps an H with the slab, or if the molecule or a piece of it ends over 4.5 Å from the slab.

### The search

PET-MAD returned −378.5609 eV for the clean slab, and the following for the molecules alone.

| Molecule | Energy (eV) | Bonds (Å) |
| --- | --- | --- |
| H₂O | −15.3019 | O–H 0.96, O–H 0.96 |
| CO₂ | −24.7570 | C–O 1.16, C–O 1.16 |
| CO | −16.0395 | O–C 1.13 |
| NH₃ | −20.7768 | N–H 1.01, N–H 1.01, N–H 1.01 |

#### H₂O

The contacts are the shortest distance from each of the molecule's elements to the slab, and name the molecule's atom first. The height is its mean above the face's outermost atom.

| Started | Ended | Energy (eV) | E_slab (eV) | Adsorption energy (eV) | Its bonds (Å) | Closest contacts (Å) | Height (Å) | Face's largest move (Å) | Counts |
| --- | --- | --- | --- | --- | --- | --- | --- | --- | --- |
| split | split | −395.6711 | −378.5609 | −1.808 | O–H 0.96 | H–O 0.96, O–Al 1.90 | 0.23 | 0.90 | yes |
| whole | split | −395.8821 | −378.9273 | −1.653 | O–H 0.97 | H–O 0.96, O–Hg 2.14 | 0.34 | 1.55 | yes |
| whole | split | −395.4060 | −378.5609 | −1.543 | O–H 0.96 | H–O 0.97, O–Sc 2.06 | −0.47 | 0.89 | yes |
| split | split | −395.4057 | −378.5609 | −1.543 | O–H 0.96 | H–O 0.97, O–Sc 2.06 | −0.46 | 0.86 | yes |
| split | split | −395.3306 | −378.5609 | −1.468 | O–H 0.96 | H–O 0.96, O–Sc 2.03 | −0.92 | 1.09 | yes |
| split | split | −395.6601 | −378.9244 | −1.434 | O–H 0.96 | H–O 0.98, O–Y 2.25 | 0.42 | 2.27 | yes |
| whole | split | −395.4916 | −378.9270 | −1.263 | O–H 0.97 | H–O 0.96, O–Hg 2.13 | 0.68 | 1.95 | yes, though still falling |
| whole | whole | −395.0796 | −378.5609 | −1.217 | O–H 0.97, O–H 1.03 | H–O 1.51, O–Y 2.34 | 0.48 | 0.71 | yes |
| whole | whole | −395.0572 | −378.5609 | −1.194 | O–H 0.96, O–H 1.04 | H–O 1.51, O–Y 2.31 | 0.41 | 0.67 | yes |
| split | split | −395.0490 | −378.5609 | −1.186 | O–H 0.96 | H–O 1.04, O–Y 2.22 | 0.48 | 0.78 | yes |
| split | split | −394.9820 | −378.5609 | −1.119 | O–H 0.97 | H–O 0.97, O–Hg 2.14 | −0.18 | 1.05 | yes |
| whole | split | −394.9264 | −378.5609 | −1.064 | O–H 0.96 | H–O 0.98, O–Y 2.15 | 0.81 | 0.50 | yes |
| whole | whole | −394.8487 | −378.5609 | −0.986 | O–H 0.97, O–H 1.03 | H–O 1.57, O–Sc 2.35 | 0.38 | 0.09 | yes |
| whole | whole | −394.8248 | −378.5609 | −0.962 | O–H 0.96, O–H 1.02 | H–O 1.59, O–Y 2.41 | 0.84 | 0.19 | yes |
| split | split | −394.5414 | −378.5609 | −0.678 | O–H 0.96 | H–O 0.96, O–Hg 2.00 | 0.92 | 1.79 | yes |
| split | split | −394.8949 | −378.9272 | −0.666 | O–H 0.96 | H–O 0.98, O–Hg 2.03 | 0.70 | 2.41 | yes |
| whole | whole | −394.5178 | −378.5609 | −0.655 | O–H 0.96, O–H 1.03 | H–O 1.50, O–Hg 2.35 | 0.74 | 0.87 | yes |
| whole | whole | −394.4554 | −378.5609 | −0.593 | O–H 0.96, O–H 1.01 | H–O 1.61, O–O 2.57 | 1.93 | 0.46 | yes |
| whole | whole | −394.3687 | −378.5609 | −0.506 | O–H 0.96, O–H 1.01 | H–O 1.59, O–Hg 2.42 | 1.36 | 0.70 | yes |
| whole | whole | −394.3671 | −378.5609 | −0.504 | O–H 0.96, O–H 0.99 | H–O 1.71, O–O 2.68 | 1.80 | 0.24 | yes |
| whole | whole | −394.3493 | −378.5609 | −0.486 | O–H 0.97, O–H 0.97 | H–O 1.95, O–O 2.87 | 1.40 | 0.07 | yes |
| split | split | −394.5146 | −378.9269 | −0.286 | O–H 0.96 | H–O 0.96, O–Hg 1.98 | 1.24 | 1.59 | yes |
| whole | whole | −394.0862 | −378.5609 | −0.223 | O–H 0.96, O–H 0.96 | O–Hg 2.70, H–Hg 2.98 | 2.79 | 0.16 | yes |
| split | split | −393.7697 | −378.5609 | 0.093 | O–H 0.96 | H–Hg 1.61, O–Al 1.88 | 0.11 | 0.98 | yes |
| split | split | −393.6131 | −378.5609 | 0.250 | O–H 0.96 | H–O 0.97, O–Hg 2.16 | −0.61 | 1.33 | yes |
| split | split | −393.3084 | −378.5609 | 0.554 | O–H 0.96 | H–O 0.97, O–Hg 2.14 | −0.80 | 1.43 | yes |
| split | split | −393.2032 | −378.5609 | 0.660 | O–H 0.96 | H–Hg 1.61, O–Hg 1.98 | 0.80 | 1.64 | yes |
| split | split | −391.8044 | −378.5609 | 2.058 | O–H 0.97 | O–O 1.48, H–Hg 1.62 | −1.31 | 2.16 | yes |

#### CO₂

| Started | Ended | Energy (eV) | E_slab (eV) | Adsorption energy (eV) | Its bonds (Å) | Closest contacts (Å) | Height (Å) | Face's largest move (Å) | Counts |
| --- | --- | --- | --- | --- | --- | --- | --- | --- | --- |
| whole | whole | −404.0498 | −378.5609 | −0.732 | C–O 1.15, C–O 1.17 | O–Y 2.63, C–O 2.70 | 1.01 | 0.18 | yes |
| whole | whole | −404.0475 | −378.5609 | −0.730 | C–O 1.15, C–O 1.17 | O–Y 2.63, C–O 2.78 | 1.04 | 0.15 | yes |
| whole | whole | −403.9553 | −378.5609 | −0.637 | C–O 1.15, C–O 1.17 | O–Y 2.60, C–O 2.74 | 1.43 | 0.15 | yes |
| whole | whole | −403.9526 | −378.5609 | −0.635 | C–O 1.15, C–O 1.17 | O–Y 2.59, C–O 2.79 | 1.41 | 0.14 | yes |
| whole | whole | −403.8448 | −378.5609 | −0.527 | C–O 1.16, C–O 1.17 | C–O 2.56, O–Sc 2.56 | 1.29 | 0.25 | yes |
| whole | whole | −403.8343 | −378.5609 | −0.516 | C–O 1.16, C–O 1.16 | C–O 2.90, O–O 2.99 | 1.77 | 0.09 | yes |
| whole | whole | −403.8243 | −378.5609 | −0.506 | C–O 1.16, C–O 1.16 | C–O 2.88, O–O 3.06 | 1.91 | 0.07 | yes |
| whole | whole | −403.7794 | −378.5609 | −0.461 | C–O 1.16, C–O 1.16 | C–O 2.72, O–O 2.97 | 2.19 | 0.10 | yes |
| whole | whole | −403.7174 | −378.5609 | −0.399 | C–O 1.16, C–O 1.16 | O–Hg 3.03, C–O 3.26 | 2.67 | 0.14 | yes |
| whole | whole | −403.7140 | −378.5609 | −0.396 | C–O 1.16, C–O 1.16 | O–Hg 3.12, C–O 3.14 | 2.53 | 0.09 | yes |
| whole | whole | −403.6760 | −378.5609 | −0.358 | C–O 1.16, C–O 1.16 | O–Hg 3.36, C–Hg 3.45 | 3.27 | 0.08 | yes |
| whole | whole | −403.6751 | −378.5609 | −0.357 | C–O 1.16, C–O 1.17 | O–Hg 3.11, C–O 3.81 | 3.24 | 0.10 | yes |
| whole | whole | −403.6726 | −378.5609 | −0.355 | C–O 1.16, C–O 1.16 | O–Hg 3.15, C–Hg 3.42 | 2.85 | 0.08 | yes |
| whole | whole | −403.6690 | −378.5609 | −0.351 | C–O 1.16, C–O 1.17 | O–Hg 3.06, C–Hg 3.52 | 3.38 | 0.12 | yes |

#### CO

| Started | Ended | Energy (eV) | E_slab (eV) | Adsorption energy (eV) | Its bonds (Å) | Closest contacts (Å) | Height (Å) | Face's largest move (Å) | Counts |
| --- | --- | --- | --- | --- | --- | --- | --- | --- | --- |
| whole | whole | −395.0555 | −378.5609 | −0.455 | O–C 1.13 | C–Sc 2.56, O–O 3.21 | 1.16 | 0.18 | yes |
| whole | whole | −395.0201 | −378.5609 | −0.420 | O–C 1.13 | C–Y 2.77, O–Hg 3.43 | 1.50 | 0.25 | yes |
| whole | whole | −394.9582 | −378.5609 | −0.358 | O–C 1.14 | C–Hg 2.64, O–Y 2.71 | 0.78 | 0.11 | yes |
| whole | whole | −394.8450 | −378.5609 | −0.245 | O–C 1.13 | C–O 2.85, O–Y 2.93 | 1.08 | 0.15 | yes |
| whole | whole | −394.8449 | −378.5609 | −0.245 | O–C 1.13 | C–Hg 2.50, O–O 3.19 | 1.99 | 0.62 | yes |
| whole | whole | −394.8208 | −378.5609 | −0.220 | O–C 1.13 | C–Hg 3.19, O–O 3.33 | 2.15 | 0.09 | yes |
| whole | whole | −394.8117 | −378.5609 | −0.211 | O–C 1.13 | C–O 3.11, O–O 3.37 | 2.32 | 0.05 | yes |
| whole | whole | −394.8097 | −378.5609 | −0.209 | O–C 1.13 | C–O 2.97, O–O 3.23 | 2.03 | 0.06 | yes |
| whole | whole | −394.8018 | −378.5609 | −0.201 | O–C 1.13 | O–O 3.33, C–O 3.45 | 2.30 | 0.22 | yes |
| whole | whole | −394.8013 | −378.5609 | −0.201 | O–C 1.13 | C–O 3.11, O–O 3.36 | 2.77 | 0.14 | yes |
| whole | whole | −394.7960 | −378.5609 | −0.196 | O–C 1.13 | C–Hg 2.83, O–Hg 3.66 | 3.03 | 0.14 | yes |
| whole | whole | −394.7861 | −378.5609 | −0.186 | O–C 1.13 | C–Hg 2.86, O–O 3.58 | 2.79 | 0.15 | yes |
| whole | whole | −394.7830 | −378.5609 | −0.183 | O–C 1.13 | C–Hg 2.90, O–Hg 3.74 | 2.82 | 0.08 | yes |
| whole | whole | −394.7459 | −378.5609 | −0.146 | O–C 1.13 | C–Hg 3.49, O–Hg 3.59 | 3.25 | 0.25 | yes |

#### NH₃

| Started | Ended | Energy (eV) | E_slab (eV) | Adsorption energy (eV) | Its bonds (Å) | Closest contacts (Å) | Height (Å) | Face's largest move (Å) | Counts |
| --- | --- | --- | --- | --- | --- | --- | --- | --- | --- |
| whole | whole | −400.4652 | −378.5609 | −1.128 | N–H 1.01, N–H 1.01, N–H 1.02 | H–O 2.10, N–Y 2.49 | 0.78 | 0.20 | yes |
| whole | whole | −400.4646 | −378.5609 | −1.127 | N–H 1.01, N–H 1.01, N–H 1.02 | H–O 2.15, N–Y 2.50 | 0.81 | 0.17 | yes |
| whole | whole | −400.4531 | −378.5609 | −1.115 | N–H 1.01, N–H 1.01, N–H 1.03 | H–O 1.89, N–Y 2.47 | 0.96 | 0.60 | yes |
| whole | whole | −400.1277 | −378.5609 | −0.790 | N–H 1.01, N–H 1.01, N–H 1.01 | H–O 2.50, N–Y 2.53 | 1.69 | 0.30 | yes |
| whole | whole | −400.0992 | −378.5609 | −0.761 | N–H 1.01, N–H 1.01, N–H 1.04 | H–O 1.75, N–Hg 2.30 | 1.25 | 0.80 | yes |
| whole | whole | −400.0977 | −378.5609 | −0.760 | N–H 1.01, N–H 1.01, N–H 1.04 | H–O 1.73, N–Hg 2.29 | 1.23 | 0.83 | yes |
| whole | whole | −400.0134 | −378.5609 | −0.676 | N–H 1.01, N–H 1.01, N–H 1.04 | H–O 1.85, N–Hg 2.50 | 1.37 | 0.19 | yes |
| whole | whole | −400.0018 | −378.5609 | −0.664 | N–H 1.01, N–H 1.02, N–H 1.04 | H–O 1.89, N–Hg 2.53 | 1.37 | 0.20 | yes |
| whole | whole | −399.9976 | −378.5609 | −0.660 | N–H 1.01, N–H 1.02, N–H 1.04 | H–O 1.88, N–Hg 2.54 | 1.35 | 0.22 | yes |
| whole | whole | −399.9919 | −378.5609 | −0.654 | N–H 1.01, N–H 1.02, N–H 1.03 | H–O 1.92, N–Hg 2.55 | 1.28 | 0.16 | yes |
| whole | whole | −399.9462 | −378.5609 | −0.609 | N–H 1.01, N–H 1.01, N–H 1.03 | H–O 1.85, N–Hg 2.35 | 1.66 | 0.74 | yes |
| whole | whole | −399.8858 | −378.5609 | −0.548 | N–H 1.01, N–H 1.01, N–H 1.01 | N–Hg 2.41, H–O 2.52 | 1.89 | 0.65 | yes |
| whole | whole | −399.8254 | −378.5609 | −0.488 | N–H 1.01, N–H 1.01, N–H 1.02 | H–O 2.05, N–Hg 2.56 | 2.27 | 0.19 | yes |
| whole | whole | −399.8231 | −378.5609 | −0.485 | N–H 1.01, N–H 1.01, N–H 1.03 | H–O 1.99, N–Hg 2.58 | 2.24 | 0.20 | yes |

For the most strongly bound try, H₂O, split, E = −395.6711 − (−378.5609) − (−15.3019) = −1.808 eV. The whole search took 5 minutes on a machine with 60 CPU cores.

### The check in DFT

These lowest tries are run as they are in r²SCAN+rVV10, with a dipole correction, a 600 eV cutoff and a 2×2×1 mesh. Forces remain, since DFT relaxes nothing here and the held atoms never moved. For the clean slab VASP printed:

```
       N       E                     dE             d eps       ncg     rms          rms(c)
DAV:   1    -0.544845327707E+03   -0.54485E+03   -0.36424E+01  2688   0.176E+01    0.170E+01
DAV:   2    -0.545698464727E+03   -0.85314E+00   -0.16965E+02  2672   0.398E+01    0.119E+01
DAV:   3    -0.542613711697E+03    0.30848E+01   -0.50219E+00  2544   0.137E+01    0.769E+00
DAV:   4    -0.541560703606E+03    0.10530E+01   -0.39362E+00  2688   0.121E+01    0.396E+00
DAV:   5    -0.541580269705E+03   -0.19566E-01   -0.69921E-01  2136   0.363E+00    0.335E+00
DAV:   6    -0.541389640737E+03    0.19063E+00   -0.77596E-02  2744   0.295E+00    0.275E+00
DAV:   7    -0.541169021983E+03    0.22062E+00   -0.18790E-01  2776   0.454E+00    0.176E+00
DAV:   8    -0.541137721489E+03    0.31300E-01   -0.16842E-01  2368   0.191E+00    0.136E+00
DAV:   9    -0.541134885222E+03    0.28363E-02   -0.32078E-02  2216   0.834E-01    0.131E+00
DAV:  10    -0.541136816773E+03   -0.19316E-02   -0.15196E-03  2528   0.230E-01    0.132E+00
DAV:  11    -0.541124512876E+03    0.12304E-01   -0.82930E-04  1872   0.485E-01    0.125E+00
DAV:  12    -0.541068570733E+03    0.55942E-01   -0.33732E-02  2640   0.279E+00    0.995E-01
DAV:  13    -0.541072916344E+03   -0.43456E-02   -0.28463E-02  1888   0.449E-01    0.107E+00
DAV:  14    -0.541061055723E+03    0.11861E-01   -0.10527E-02  2648   0.128E+00    0.117E+00
DAV:  15    -0.541062172581E+03   -0.11169E-02   -0.63969E-03  2056   0.265E-01    0.125E+00
DAV:  16    -0.541061966520E+03    0.20606E-03   -0.24634E-04  1816   0.102E-01    0.125E+00
DAV:  17    -0.541062491375E+03   -0.52485E-03   -0.73714E-05  1128   0.173E-01    0.122E+00
DAV:  18    -0.541061300788E+03    0.11906E-02   -0.22038E-02  2384   0.195E+00    0.170E+00
DAV:  19    -0.541049702912E+03    0.11598E-01   -0.11523E-02  2128   0.104E+00    0.119E+00
DAV:  20    -0.541045014024E+03    0.46889E-02   -0.51737E-02  2576   0.149E+00    0.610E-01
DAV:  21    -0.541045616952E+03   -0.60293E-03   -0.99966E-03  1936   0.372E-01    0.581E-01
DAV:  22    -0.541042736556E+03    0.28804E-02   -0.47664E-04  1880   0.234E-01    0.559E-01
DAV:  23    -0.541036031444E+03    0.67051E-02   -0.16493E-02  2592   0.139E+00    0.599E-01
DAV:  24    -0.541076392973E+03   -0.40362E-01   -0.28745E-01  2672   0.195E+00    0.398E+00
DAV:  25    -0.541085909624E+03   -0.95167E-02   -0.30650E-02  1600   0.609E-01    0.408E+00
DAV:  26    -0.541090734483E+03   -0.48249E-02   -0.21569E-03  2656   0.245E-01    0.412E+00
DAV:  27    -0.541096855024E+03   -0.61205E-02   -0.20740E-04  1248   0.900E-02    0.416E+00
DAV:  28    -0.541099218007E+03   -0.23630E-02   -0.11728E-04  1304   0.537E-02    0.417E+00
DAV:  29    -0.541156494925E+03   -0.57277E-01   -0.51991E-02  2344   0.553E-01    0.674E+00
DAV:  30    -0.541215904938E+03   -0.59410E-01   -0.20371E-02  1832   0.334E-01    0.776E+00
DAV:  31    -0.541232500855E+03   -0.16596E-01   -0.20855E-03  2152   0.166E-01    0.780E+00
DAV:  32    -0.541231921721E+03    0.57913E-03   -0.11117E-04  1304   0.502E-02    0.779E+00
DAV:  33    -0.541236016508E+03   -0.40948E-02   -0.87916E-05  1232   0.411E-02    0.783E+00
DAV:  34    -0.541246325292E+03   -0.10309E-01   -0.21829E-04  1120   0.688E-02    0.790E+00
DAV:  35    -0.541214623139E+03    0.31702E-01   -0.37753E-03  1232   0.203E-01    0.736E+00
DAV:  36    -0.541173579134E+03    0.41044E-01   -0.29007E-02  2200   0.265E-01    0.552E+00
DAV:  37    -0.541153930821E+03    0.19648E-01   -0.39417E-03  1496   0.186E-01    0.580E+00
DAV:  38    -0.541151191817E+03    0.27390E-02   -0.14525E-03  2224   0.144E-01    0.542E+00
DAV:  39    -0.541144860297E+03    0.63315E-02   -0.43453E-04  1584   0.893E-02    0.533E+00
DAV:  40    -0.541055141750E+03    0.89719E-01   -0.14197E-01  2608   0.127E+00    0.186E+00
DAV:  41    -0.541036692959E+03    0.18449E-01   -0.16543E-02  1512   0.388E-01    0.161E+00
DAV:  42    -0.541043235396E+03   -0.65424E-02   -0.31267E-03  2448   0.266E-01    0.218E+00
DAV:  43    -0.541041568354E+03    0.16670E-02   -0.69644E-04  1472   0.977E-02    0.206E+00
DAV:  44    -0.541040926251E+03    0.64210E-03   -0.11574E-03  1776   0.899E-02    0.175E+00
DAV:  45    -0.541045932653E+03   -0.50064E-02   -0.17991E-03  2128   0.228E-01    0.198E+00
DAV:  46    -0.541050661692E+03   -0.47290E-02   -0.38550E-03  2440   0.280E-01    0.192E+00
DAV:  47    -0.541063302301E+03   -0.12641E-01   -0.15882E-02  2280   0.307E-01    0.321E+00
DAV:  48    -0.541057273061E+03    0.60292E-02   -0.18643E-02  1640   0.262E-01    0.199E+00
DAV:  49    -0.541063797844E+03   -0.65248E-02   -0.41049E-03  1952   0.373E-01    0.226E+00
DAV:  50    -0.541064227809E+03   -0.42997E-03   -0.59410E-04  1896   0.979E-02    0.230E+00
DAV:  51    -0.541067513887E+03   -0.32861E-02   -0.48065E-04  1368   0.101E-01    0.252E+00
DAV:  52    -0.541055671293E+03    0.11843E-01   -0.52487E-03  2120   0.464E-01    0.185E+00
DAV:  53    -0.541074075629E+03   -0.18404E-01   -0.34909E-02  1960   0.447E-01    0.358E+00
DAV:  54    -0.541075862270E+03   -0.17866E-02   -0.42217E-03  1488   0.204E-01    0.355E+00
DAV:  55    -0.541075393499E+03    0.46877E-03   -0.45358E-04  1872   0.931E-02    0.349E+00
DAV:  56    -0.541070209928E+03    0.51836E-02   -0.87464E-04  1160   0.123E-01    0.319E+00
DAV:  57    -0.541058018609E+03    0.12191E-01   -0.18768E-01  2104   0.203E+00    0.368E+00
DAV:  58    -0.541073787866E+03   -0.15769E-01   -0.14379E-02  2080   0.525E-01    0.373E+00
DAV:  59    -0.541094445003E+03   -0.20657E-01   -0.33228E-03  2344   0.313E-01    0.392E+00
DAV:  60    -0.541111384507E+03   -0.16940E-01   -0.58739E-03  2456   0.289E-01    0.467E+00
DAV:  61    -0.541107049968E+03    0.43345E-02   -0.36084E-03  1824   0.160E-01    0.410E+00
DAV:  62    -0.541037784023E+03    0.69266E-01   -0.82376E-02  2312   0.716E-01    0.134E+00
DAV:  63    -0.541027834329E+03    0.99497E-02   -0.23839E-02  1920   0.473E-01    0.482E-01
DAV:  64    -0.541031436254E+03   -0.36019E-02   -0.50052E-03  2128   0.261E-01    0.361E-01
DAV:  65    -0.541031573009E+03   -0.13675E-03   -0.59920E-04  2016   0.995E-02    0.332E-01
DAV:  66    -0.541031576630E+03   -0.36218E-05   -0.29083E-04  1728   0.119E-01
   1 F= -.54103158E+03 E0= -.54103151E+03  d E =-.137885E-03

  FREE ENERGIE OF THE ION-ELECTRON SYSTEM (eV)
  ---------------------------------------------------
  free  energy   TOTEN  =      -541.03157663 eV

  energy  without entropy=     -541.03143874  energy(sigma->0) =     -541.03150769

 dipolmoment           0.000000      0.000000     -0.634312 electrons x Angstroem
```

With H₂O, split:

```
       N       E                     dE             d eps       ncg     rms          rms(c)
DAV:   1    -0.558879394123E+03   -0.55888E+03   -0.19377E+01  2320   0.197E+01    0.959E+00
DAV:   2    -0.559146032785E+03   -0.26664E+00   -0.37072E+01  2480   0.237E+01    0.759E+00
DAV:   3    -0.558381944302E+03    0.76409E+00   -0.17152E+00  2480   0.937E+00    0.571E+00
DAV:   4    -0.558096463175E+03    0.28548E+00   -0.13320E+00  2712   0.683E+00    0.342E+00
DAV:   5    -0.558057090571E+03    0.39373E-01   -0.29174E-01  2592   0.432E+00    0.214E+00
DAV:   6    -0.558009172085E+03    0.47918E-01   -0.45432E-01  2672   0.522E+00    0.413E+00
DAV:   7    -0.558014003395E+03   -0.48313E-02   -0.10805E+00  2288   0.417E+00    0.968E-01
DAV:   8    -0.558011088062E+03    0.29153E-02   -0.56554E-02  2144   0.104E+00    0.718E-01
DAV:   9    -0.558012392480E+03   -0.13044E-02   -0.77918E-03  2744   0.672E-01    0.550E-01
DAV:  10    -0.558007353021E+03    0.50395E-02   -0.17238E-02  2328   0.729E-01    0.436E-01
DAV:  11    -0.558007196602E+03    0.15642E-03   -0.26675E-03  2384   0.254E-01    0.402E-01
DAV:  12    -0.558006713886E+03    0.48272E-03   -0.15735E-04  1576   0.655E-02    0.395E-01
DAV:  13    -0.558005946596E+03    0.76729E-03   -0.34767E-05  1288   0.814E-02    0.383E-01
DAV:  14    -0.557998675491E+03    0.72711E-02   -0.41313E-03  2272   0.844E-01    0.295E-01
DAV:  15    -0.557997351221E+03    0.13243E-02   -0.41003E-03  2488   0.247E-01    0.248E-01
DAV:  16    -0.557997420416E+03   -0.69196E-04   -0.63439E-04  2120   0.108E-01    0.245E-01
DAV:  17    -0.557997400557E+03    0.19859E-04   -0.14604E-05  1312   0.287E-02
   1 F= -.55799740E+03 E0= -.55799740E+03  d E =-.739653E-11

  FREE ENERGIE OF THE ION-ELECTRON SYSTEM (eV)
  ---------------------------------------------------
  free  energy   TOTEN  =      -557.99740056 eV

  energy  without entropy=     -557.99740056  energy(sigma->0) =     -557.99740056

 dipolmoment           0.000000      0.000000     -0.862768 electrons x Angstroem

 POSITION                                       TOTAL-FORCE (eV/Angst)
 -----------------------------------------------------------------------------------
      2.40001      6.74903     17.76654        -0.027821      0.053117      0.112761
      5.58013      1.63124     17.98796        -0.029592      0.026682      0.078484
      5.17833      6.68516      8.05266        -0.018122     -0.014771      0.060813
      6.62524      0.17962     10.20791        -0.035271      0.012848      0.250635
      4.62179      1.88304      9.64872         0.002307      0.068734      0.062136
      5.28032      4.76352      9.89557        -0.014732      0.029837      0.062243
      3.13531      6.55704     10.26662         0.109248     -0.031475      0.079441
      0.13401      2.92394     10.21961        -0.007826      0.015597      0.110692
      0.60107      5.73130     10.19373        -0.038531     -0.009762      0.087338
      2.70005      3.84323     10.35927         0.044946     -0.077693      0.041948
      2.10803      1.12448     10.41635        -0.076399     -0.007078      0.054641
      4.28982      3.57233     12.17870         0.680364     -0.450015      0.184533
      3.69836      0.96304     12.33305         0.167757      0.301784      0.530901
      2.25705      5.34960     12.34016        -0.492854     -0.128188      0.585458
      0.10307      7.31960     12.34093         0.443940     -0.295265      1.310729
      6.41350      1.63902     12.34479        -0.203971      1.004095      1.096012
      4.72034      6.17149     12.40948        -0.046798     -0.280894      0.692942
     -0.16985      4.45990     12.46784        -0.110044     -0.232384      0.387901
      1.70472      2.65018     12.58099        -0.299928      0.083188      0.497055
      4.83091      2.07874     14.28451         0.020459     -0.015771      0.059195
      5.32232      4.72413     14.36011         0.072511     -0.068578      0.018815
      6.74155      0.10329     14.36477         0.028927      0.010571      0.029810
      0.05298      2.90343     14.52705        -0.059996     -0.029154      0.013296
      2.80240      3.86842     14.50751         0.028502      0.013315      0.011230
      0.66847      5.65930     14.60914        -0.072886      0.033230      0.084630
      3.31903      6.69300     14.55979        -0.026172      0.058260      0.030621
      2.16549      1.13762     14.70305        -0.038863     -0.092046      0.102645
      0.24180      7.12430     16.81083         0.070534     -0.067643      0.037928
      5.63195      4.64597     17.12847         0.127494      0.096933     -0.033806
      5.73887      1.45400     17.05765         0.067966     -0.077804     -0.105034
      2.79845      6.51889     16.92463        -0.146114     -0.091580     -0.053956
      5.13475      0.15762      9.26587        -0.007343      0.021656     -0.160871
      5.73846      3.15683      9.73914        -0.007862     -0.107052     -0.068750
      6.30506      6.15586      9.34428        -0.033371     -0.011165     -0.187342
      0.41429      1.29527     10.95852         1.447698     -0.082346      0.800315
      3.89035      5.08707     11.02193        -1.187052      0.740247     -0.755044
      3.30555      2.32099     11.03974        -0.795235     -1.060857     -1.516309
      1.10161      4.23221     11.09573         0.384139      0.638914     -1.764591
      1.68714      6.97858     11.35778        -0.248432     -0.095795     -1.369576
      5.82272      3.22606     13.09557         0.152227     -0.210784      0.377653
      5.19031      0.45705     13.29483         0.150708     -0.153964     -0.445118
      6.42804      5.99471     13.36418        -0.005619      0.439564     -0.718563
      0.67151      1.32415     13.62746        -0.006437      0.002846     -0.086450
      3.67650      5.18256     13.62733        -0.017449      0.005452     -0.051740
      3.15409      2.24644     13.70923         0.063208      0.045900     -0.094126
      1.19602      4.16925     13.76305         0.071850     -0.058555     -0.038132
      1.63985      6.90671     15.47364         0.087031     -0.041715     -0.141135
      5.66637      3.19016     15.84879        -0.004028      0.000068     -0.058328
      5.11141      6.57950     16.27420        -0.072156     -0.031333     -0.003480
      0.85639      4.46699     17.32785        -0.102901      0.154859     -0.105809
      1.28463      1.86025     17.17492         0.011990     -0.034031     -0.094643
 -----------------------------------------------------------------------------------
    total drift:                                0.034875      0.109549     -0.121987
```

For H₂O alone:

```
  FREE ENERGIE OF THE ION-ELECTRON SYSTEM (eV)
  ---------------------------------------------------
  free  energy   TOTEN  =       -15.06444121 eV

  energy  without entropy=      -15.06444121  energy(sigma->0) =      -15.06444121
```

So E = −557.9974 − (−541.0315) − (−15.0644) = −1.901 eV, against PET-MAD's −1.808. The largest force on the molecule's atoms is 0.18 eV/Å.

With H₂O:

```
       N       E                     dE             d eps       ncg     rms          rms(c)
DAV:   1    -0.557554236975E+03   -0.55755E+03   -0.12546E+01  2240   0.181E+01    0.887E+00
DAV:   2    -0.558517368693E+03   -0.96313E+00   -0.36985E+01  2680   0.230E+01    0.725E+00
DAV:   3    -0.557787752534E+03    0.72962E+00   -0.16198E+00  2464   0.901E+00    0.539E+00
DAV:   4    -0.557456051350E+03    0.33170E+00   -0.14621E+00  2704   0.807E+00    0.292E+00
DAV:   5    -0.557389787361E+03    0.66264E-01   -0.34781E-01  2640   0.454E+00    0.158E+00
DAV:   6    -0.557345838934E+03    0.43948E-01   -0.24537E-01  2688   0.463E+00    0.123E+00
DAV:   7    -0.557372804114E+03   -0.26965E-01   -0.31912E-01  2296   0.371E+00    0.804E-01
DAV:   8    -0.557374418832E+03   -0.16147E-02   -0.31818E-02  2392   0.761E-01    0.789E-01
DAV:   9    -0.557372488631E+03    0.19302E-02   -0.12744E-03  2592   0.367E-01    0.772E-01
DAV:  10    -0.557376358732E+03   -0.38701E-02   -0.30923E-03  2368   0.785E-01    0.868E-01
DAV:  11    -0.557371790322E+03    0.45684E-02   -0.60468E-02  2496   0.341E+00    0.140E+00
DAV:  12    -0.557501927799E+03   -0.13014E+00   -0.10173E+00  2760   0.290E+00    0.610E+00
DAV:  13    -0.557624075849E+03   -0.12215E+00   -0.15760E-01  1936   0.967E-01    0.767E+00
DAV:  14    -0.557521159214E+03    0.10292E+00   -0.22499E-01  2656   0.998E-01    0.464E+00
DAV:  15    -0.557478031810E+03    0.43127E-01   -0.11549E-02  1608   0.315E-01    0.464E+00
DAV:  16    -0.557479138288E+03   -0.11065E-02   -0.78034E-04  2152   0.130E-01    0.464E+00
DAV:  17    -0.557501881604E+03   -0.22743E-01   -0.55041E-03  2336   0.463E-01    0.491E+00
DAV:  18    -0.557416239814E+03    0.85642E-01   -0.10293E-01  2352   0.949E-01    0.287E+00
DAV:  19    -0.557394939018E+03    0.21301E-01   -0.30986E-02  1992   0.615E-01    0.307E+00
DAV:  20    -0.557364562785E+03    0.30376E-01   -0.95094E-02  2528   0.152E+00    0.171E+00
DAV:  21    -0.557365331893E+03   -0.76911E-03   -0.15974E-02  1824   0.456E-01    0.165E+00
DAV:  22    -0.557365571327E+03   -0.23943E-03   -0.12945E-03  2648   0.211E-01    0.165E+00
DAV:  23    -0.557359816478E+03    0.57548E-02   -0.12962E-02  2440   0.927E-01    0.127E+00
DAV:  24    -0.557373386139E+03   -0.13570E-01   -0.30314E-02  2328   0.131E+00    0.199E+00
DAV:  25    -0.557379717153E+03   -0.63310E-02   -0.13942E-02  2464   0.403E-01    0.223E+00
DAV:  26    -0.557377489976E+03    0.22272E-02   -0.84604E-04  2464   0.211E-01    0.214E+00
DAV:  27    -0.557370424198E+03    0.70658E-02   -0.10887E-02  2552   0.116E+00    0.173E+00
DAV:  28    -0.557368729746E+03    0.16945E-02   -0.14638E-02  2760   0.736E-01    0.155E+00
DAV:  29    -0.557367785272E+03    0.94447E-03   -0.62554E-03  2504   0.402E-01    0.130E+00
DAV:  30    -0.557368114624E+03   -0.32935E-03   -0.66761E-04  2352   0.133E-01    0.125E+00
DAV:  31    -0.557368008294E+03    0.10633E-03   -0.78503E-04  2296   0.234E-01    0.111E+00
DAV:  32    -0.557369817205E+03   -0.18089E-02   -0.46910E-03  2368   0.751E-01    0.681E-01
DAV:  33    -0.557372095027E+03   -0.22778E-02   -0.61020E-03  2784   0.380E-01    0.533E-01
DAV:  34    -0.557372622542E+03   -0.52752E-03   -0.71497E-04  2104   0.119E-01    0.524E-01
DAV:  35    -0.557373083774E+03   -0.46123E-03   -0.33959E-05  1304   0.974E-02    0.495E-01
DAV:  36    -0.557373818297E+03   -0.73452E-03   -0.47788E-04  2136   0.164E-01    0.446E-01
DAV:  37    -0.557373718000E+03    0.10030E-03   -0.24324E-04  1728   0.602E-02    0.429E-01
DAV:  38    -0.557373742521E+03   -0.24521E-04   -0.17941E-05  1184   0.366E-02
   1 F= -.55737374E+03 E0= -.55737374E+03  d E =-.155497E-15

  FREE ENERGIE OF THE ION-ELECTRON SYSTEM (eV)
  ---------------------------------------------------
  free  energy   TOTEN  =      -557.37374252 eV

  energy  without entropy=     -557.37374252  energy(sigma->0) =     -557.37374252

 dipolmoment           0.000000      0.000000     -0.435819 electrons x Angstroem

 POSITION                                       TOTAL-FORCE (eV/Angst)
 -----------------------------------------------------------------------------------
      2.65112      6.83678     17.62972         0.082354      0.033432      0.079421
      4.91673      0.30497     18.07796        -0.031571      0.030097      0.034805
      5.17833      6.68516      8.05266        -0.001530      0.025372      0.112602
      6.62524      0.17962     10.20791        -0.058174     -0.010467      0.196190
      4.62179      1.88304      9.64872         0.006145      0.057214      0.058591
      5.28032      4.76352      9.89557        -0.023766      0.047610      0.048791
      3.13531      6.55704     10.26662         0.132590     -0.003908      0.028456
      0.13401      2.92394     10.21961        -0.032092     -0.013042      0.058748
      0.60107      5.73130     10.19373        -0.060064      0.012210      0.022812
      2.70005      3.84323     10.35927         0.076641     -0.068104      0.013866
      2.10803      1.12448     10.41635        -0.038513     -0.007695      0.027509
      4.28982      3.57233     12.17870         0.594883     -0.544656      0.223042
      3.69836      0.96304     12.33305         0.229798      0.057668      0.776346
      2.25705      5.34960     12.34016        -0.280365      0.020151      0.735435
      0.10307      7.31960     12.34093         0.534315     -0.250944      1.014311
      6.41350      1.63902     12.34479        -0.358876      0.927639      0.888560
      4.72034      6.17149     12.40948        -0.461196     -0.132772      0.807734
     -0.16985      4.45990     12.46784        -0.072056     -0.339366     -0.101116
      1.70472      2.65018     12.58099        -0.091416      0.068400      0.147744
      4.82646      2.04834     14.30555         0.008085     -0.067539     -0.009083
      5.33554      4.70733     14.34991         0.042857     -0.032955     -0.077294
      6.74784      0.08353     14.34988        -0.001848      0.016984     -0.060412
      0.07661      2.87868     14.48648        -0.040887     -0.037414     -0.086130
      2.77925      3.87188     14.51402         0.017153     -0.002033     -0.123595
      0.62885      5.66723     14.56067        -0.035379      0.017225      0.009753
      3.34820      6.62597     14.68472        -0.028622      0.054860     -0.034493
      2.14246      1.12641     14.67437        -0.001958     -0.054275      0.021039
      1.28537      6.84916     16.98097        -0.094926      0.015909     -0.033795
      5.98382      4.50783     17.06189         0.149047      0.089169     -0.059953
      6.38480      1.21002     16.94736         0.095565     -0.055390     -0.077699
      3.64236      6.75784     17.89992         0.029467     -0.038785     -0.063333
      5.13475      0.15762      9.26587        -0.017887      0.017161     -0.126354
      5.73846      3.15683      9.73914         0.026780     -0.099096     -0.038387
      6.30506      6.15586      9.34428        -0.006027     -0.023764     -0.140660
      0.41429      1.29527     10.95852         1.475381     -0.072573      0.800519
      3.89035      5.08707     11.02193        -1.270032      0.781867     -0.690475
      3.30555      2.32099     11.03974        -0.903290     -1.012145     -1.463806
      1.10161      4.23221     11.09573         0.319333      0.638607     -1.668488
      1.68714      6.97858     11.35778        -0.323476     -0.152916     -1.425173
      5.82272      3.22606     13.09557         0.162069      0.065452      1.329060
      5.19031      0.45705     13.29483         0.571003     -0.088036     -0.270237
      6.42804      5.99471     13.36418        -0.315795      0.064065     -1.023035
      0.65585      1.32464     13.60728        -0.003831     -0.004084     -0.010509
      3.71397      5.13852     13.63886        -0.029017     -0.025371      0.015778
      3.15349      2.26258     13.72119         0.059502      0.069831     -0.004313
      1.18179      4.15446     13.75099         0.051634      0.026394      0.030425
      1.66903      6.88831     15.25409        -0.031607     -0.061002      0.003947
      5.88789      2.86144     15.97807        -0.077034      0.105694      0.081646
      5.27441      6.40899     16.26369         0.089148     -0.091978      0.101237
      1.11972      4.43454     17.38780        -0.048506     -0.004669     -0.077522
      1.48780      1.75879     17.28444        -0.014006      0.051970     -0.002505
 -----------------------------------------------------------------------------------
    total drift:                                0.135699      0.089417     -0.207625
```

So E = −557.3737 − (−541.0315) − (−15.0644) = −1.278 eV, against PET-MAD's −1.217. The largest force on the molecule's atoms is 0.12 eV/Å.

With NH₃:

```
       N       E                     dE             d eps       ncg     rms          rms(c)
DAV:   1    -0.587496399704E+03   -0.58750E+03   -0.72791E+01  2792   0.655E+01    0.344E+01
DAV:   2    -0.826771608766E+03   -0.23928E+03   -0.14158E+03  2792   0.116E+02    0.123E+02
DAV:   3    -0.583903719556E+03    0.24287E+03   -0.51944E+02  2688   0.106E+02    0.309E+01
DAV:   4    -0.572072963635E+03    0.11831E+02   -0.10891E+02  2400   0.352E+01    0.195E+01
DAV:   5    -0.566856971340E+03    0.52160E+01   -0.19722E+01  2752   0.248E+01    0.100E+01
DAV:   6    -0.565685305202E+03    0.11717E+01   -0.37981E+00  2592   0.846E+00    0.698E+00
DAV:   7    -0.564693776658E+03    0.99153E+00   -0.81190E-01  2944   0.502E+00    0.487E+00
DAV:   8    -0.563756831979E+03    0.93694E+00   -0.54360E-01  2768   0.592E+00    0.301E+00
DAV:   9    -0.563308205170E+03    0.44863E+00   -0.60267E-01  2752   0.492E+00    0.175E+00
DAV:  10    -0.562974086308E+03    0.33412E+00   -0.14296E-01  2776   0.418E+00    0.131E+00
DAV:  11    -0.562677822698E+03    0.29626E+00   -0.15989E-01  2752   0.465E+00    0.977E-01
DAV:  12    -0.562486739151E+03    0.19108E+00   -0.24960E-01  2648   0.450E+00    0.568E-01
DAV:  13    -0.562420296188E+03    0.66443E-01   -0.23335E-01  2608   0.306E+00    0.351E-01
DAV:  14    -0.562422943665E+03   -0.26475E-02   -0.11606E-01  2344   0.145E+00    0.623E-01
DAV:  15    -0.562420260823E+03    0.26828E-02   -0.75710E-03  2648   0.412E-01    0.668E-01
DAV:  16    -0.562421941240E+03   -0.16804E-02   -0.26412E-03  2320   0.281E-01    0.681E-01
DAV:  17    -0.562426986096E+03   -0.50449E-02   -0.17313E-03  1712   0.319E-01    0.725E-01
DAV:  18    -0.562429041524E+03   -0.20554E-02   -0.47113E-03  2312   0.314E-01    0.103E+00
DAV:  19    -0.562467060679E+03   -0.38019E-01   -0.32702E-02  2520   0.158E+00    0.190E+00
DAV:  20    -0.562458245385E+03    0.88153E-02   -0.95076E-03  2432   0.593E-01    0.166E+00
DAV:  21    -0.562453689399E+03    0.45560E-02   -0.58874E-04  2080   0.160E-01    0.159E+00
DAV:  22    -0.562436768492E+03    0.16921E-01   -0.44960E-03  2456   0.628E-01    0.147E+00
DAV:  23    -0.562433929373E+03    0.28391E-02   -0.21180E-01  2496   0.173E+00    0.380E+00
DAV:  24    -0.562438921435E+03   -0.49921E-02   -0.27661E-02  2016   0.697E-01    0.381E+00
DAV:  25    -0.562442282610E+03   -0.33612E-02   -0.15522E-03  2576   0.225E-01    0.384E+00
DAV:  26    -0.562443014584E+03   -0.73197E-03   -0.81709E-05  1336   0.550E-02    0.385E+00
DAV:  27    -0.562444057138E+03   -0.10426E-02   -0.34841E-05  1344   0.452E-02    0.386E+00
DAV:  28    -0.562442616264E+03    0.14409E-02   -0.32980E-05  1160   0.365E-02    0.384E+00
DAV:  29    -0.562442526065E+03    0.90200E-04   -0.74613E-05  1192   0.842E-02    0.385E+00
DAV:  30    -0.562439661072E+03    0.28650E-02   -0.13827E-04  1288   0.433E-02    0.380E+00
DAV:  31    -0.562423683870E+03    0.15977E-01   -0.92749E-03  2008   0.220E-01    0.300E+00
DAV:  32    -0.562405741220E+03    0.17943E-01   -0.53629E-02  2336   0.617E-01    0.929E-01
DAV:  33    -0.562404799492E+03    0.94173E-03   -0.90837E-03  1896   0.416E-01    0.746E-01
DAV:  34    -0.562406621823E+03   -0.18223E-02   -0.15088E-03  2432   0.187E-01    0.846E-01
DAV:  35    -0.562414370003E+03   -0.77482E-02   -0.84210E-03  2176   0.321E-01    0.174E+00
DAV:  36    -0.562413296623E+03    0.10734E-02   -0.96682E-03  2440   0.472E-01    0.244E+00
DAV:  37    -0.562403047456E+03    0.10249E-01   -0.98022E-02  2360   0.103E+00    0.339E-01
DAV:  38    -0.562410310411E+03   -0.72630E-02   -0.13496E-02  2136   0.397E-01    0.505E-01
DAV:  39    -0.562411307384E+03   -0.99697E-03   -0.14326E-03  2368   0.241E-01    0.482E-01
DAV:  40    -0.562411056576E+03    0.25081E-03   -0.19277E-04  1536   0.144E-01    0.463E-01
DAV:  41    -0.562410881991E+03    0.17458E-03   -0.19598E-03  2488   0.240E-01    0.353E-01
DAV:  42    -0.562411033242E+03   -0.15125E-03   -0.24924E-04  1680   0.808E-02    0.373E-01
DAV:  43    -0.562411048820E+03   -0.15578E-04   -0.47076E-05  1248   0.497E-02
   1 F= -.56241105E+03 E0= -.56241105E+03  d E =-.481505E-07

  FREE ENERGIE OF THE ION-ELECTRON SYSTEM (eV)
  ---------------------------------------------------
  free  energy   TOTEN  =      -562.41104882 eV

  energy  without entropy=     -562.41104877  energy(sigma->0) =     -562.41104880

 dipolmoment           0.000000      0.000000     -0.835156 electrons x Angstroem

 POSITION                                       TOTAL-FORCE (eV/Angst)
 -----------------------------------------------------------------------------------
      4.22973      7.10159     18.63509         0.022650      0.056950      0.054978
      2.99576      6.59492     17.69684        -0.067833      0.017951      0.005128
      3.92103      5.48727     18.48677         0.029461     -0.072845      0.020873
      3.95005      6.37030     17.98957         0.010060      0.018721     -0.082708
      5.17833      6.68516      8.05266        -0.006566      0.009907      0.095588
      6.62524      0.17962     10.20791        -0.038614      0.003547      0.239094
      4.62179      1.88304      9.64872         0.007328      0.061786      0.068614
      5.28032      4.76352      9.89557        -0.024956      0.037339      0.069912
      3.13531      6.55704     10.26662         0.128780     -0.005092      0.048528
      0.13401      2.92394     10.21961        -0.020875     -0.014855      0.098728
      0.60107      5.73130     10.19373        -0.064403      0.011428      0.040322
      2.70005      3.84323     10.35927         0.074107     -0.085111      0.027556
      2.10803      1.12448     10.41635        -0.063297     -0.005768      0.055960
      4.28982      3.57233     12.17870         0.657797     -0.650282      0.356078
      3.69836      0.96304     12.33305         0.245782      0.225533      0.763460
      2.25705      5.34960     12.34016        -0.436064     -0.013664      0.850031
      0.10307      7.31960     12.34093         0.611964     -0.268448      1.074224
      6.41350      1.63902     12.34479        -0.317947      0.970141      0.929721
      4.72034      6.17149     12.40948        -0.312936     -0.138069      0.908210
     -0.16985      4.45990     12.46784        -0.038555     -0.277318     -0.025946
      1.70472      2.65018     12.58099        -0.027840      0.149304      0.130000
      4.83787      2.06058     14.30750         0.016582     -0.055632      0.065277
      5.36049      4.72549     14.36725         0.053336     -0.086091      0.014158
      6.76375      0.09546     14.34468        -0.025908      0.030187      0.033796
      0.09195      2.88621     14.48165        -0.061850     -0.041374      0.074029
      2.78316      3.88736     14.51210         0.015926      0.009558     -0.007040
      0.61579      5.67423     14.57791        -0.014625      0.045178      0.065852
      3.33103      6.67013     14.63603        -0.015833      0.046783      0.081477
      2.15389      1.15321     14.67162        -0.046159     -0.086523      0.100920
      1.07238      6.85800     16.90377         0.022987     -0.023695      0.081799
      6.12397      4.41399     17.11845         0.239372      0.077380      0.035613
      6.52912      1.21395     16.96750         0.149886     -0.021721      0.011293
      5.13475      0.15762      9.26587        -0.024121      0.014580     -0.159710
      5.73846      3.15683      9.73914         0.008285     -0.099728     -0.079667
      6.30506      6.15586      9.34428        -0.012244     -0.023615     -0.180488
      0.41429      1.29527     10.95852         1.445379     -0.084316      0.657460
      3.89035      5.08707     11.02193        -1.304818      0.782008     -0.539042
      3.30555      2.32099     11.03974        -0.868620     -1.035106     -1.565051
      1.10161      4.23221     11.09573         0.362087      0.675057     -1.794866
      1.68714      6.97858     11.35778        -0.263032     -0.188180     -1.481574
      5.82272      3.22606     13.09557         0.191199      0.161549      1.299955
      5.19031      0.45705     13.29483         0.468618     -0.149101     -0.166436
      6.42804      5.99471     13.36418        -0.508255      0.111231     -1.478449
      0.66708      1.33636     13.59688         0.009790      0.001101     -0.130495
      3.73499      5.17090     13.68263        -0.039723     -0.061059     -0.099569
      3.16927      2.28345     13.71097         0.043068      0.071948     -0.101566
      1.19201      4.16848     13.73832         0.100377      0.005399     -0.070318
      1.68842      6.91016     15.22317         0.004472     -0.083189     -0.092573
      5.93436      2.80325     15.98647        -0.143608      0.121706     -0.097408
      5.80126      6.43713     16.31943        -0.059061     -0.164314     -0.061929
      1.22005      4.35973     17.42399        -0.108920      0.010711     -0.120767
      1.63004      1.73730     17.29482        -0.002628      0.008114     -0.023031
 -----------------------------------------------------------------------------------
    total drift:                                0.107626      0.111254      0.272568
```

For NH₃ alone:

```
  FREE ENERGIE OF THE ION-ELECTRON SYSTEM (eV)
  ---------------------------------------------------
  free  energy   TOTEN  =       -20.19720939 eV

  energy  without entropy=      -20.19720939  energy(sigma->0) =      -20.19720939
```

So E = −562.4110 − (−541.0315) − (−20.1972) = −1.182 eV, against PET-MAD's −1.128. The largest force on the molecule's atoms is 0.09 eV/Å.

With CO₂:

```
       N       E                     dE             d eps       ncg     rms          rms(c)
DAV:   1    -0.629158965512E+03   -0.62916E+03   -0.74247E+01  3036   0.820E+01    0.534E+01
DAV:   2    -0.161601446795E+04   -0.98686E+03   -0.64645E+03  2816   0.156E+02    0.158E+02
DAV:   3    -0.530109030696E+03    0.10859E+04   -0.35864E+03  2920   0.198E+02    0.490E+01
DAV:   4    -0.590129226479E+03   -0.60020E+02   -0.10361E+03  2384   0.820E+01    0.294E+01
DAV:   5    -0.583657022107E+03    0.64722E+01   -0.86805E+01  2720   0.515E+01    0.190E+01
DAV:   6    -0.577314371845E+03    0.63427E+01   -0.17502E+01  2584   0.181E+01    0.112E+01
DAV:   7    -0.574616248717E+03    0.26981E+01   -0.31929E+00  2888   0.830E+00    0.774E+00
DAV:   8    -0.572160158251E+03    0.24561E+01   -0.10127E+00  2824   0.755E+00    0.591E+00
DAV:   9    -0.570715896993E+03    0.14443E+01   -0.11180E+00  2664   0.472E+00    0.400E+00
DAV:  10    -0.570025931481E+03    0.68997E+00   -0.22477E-01  2680   0.288E+00    0.341E+00
DAV:  11    -0.568782018991E+03    0.12439E+01   -0.28328E-01  2832   0.500E+00    0.261E+00
DAV:  12    -0.568271316360E+03    0.51070E+00   -0.32622E-01  2680   0.293E+00    0.206E+00
DAV:  13    -0.567855664089E+03    0.41565E+00   -0.87987E-02  2792   0.246E+00    0.175E+00
DAV:  14    -0.567362076401E+03    0.49359E+00   -0.14281E-01  2776   0.322E+00    0.150E+00
DAV:  15    -0.567555805723E+03   -0.19373E+00   -0.17327E-01  2400   0.262E+00    0.167E+00
DAV:  16    -0.567375888401E+03    0.17992E+00   -0.21173E-02  2632   0.134E+00    0.145E+00
DAV:  17    -0.567241617442E+03    0.13427E+00   -0.24817E-02  2640   0.709E-01    0.131E+00
DAV:  18    -0.567138045893E+03    0.10357E+00   -0.14583E-02  2640   0.506E-01    0.120E+00
DAV:  19    -0.567004806821E+03    0.13324E+00   -0.24056E-02  2604   0.631E-01    0.951E-01
DAV:  20    -0.566974592654E+03    0.30214E-01   -0.10460E-02  2456   0.438E-01    0.869E-01
DAV:  21    -0.566940436636E+03    0.34156E-01   -0.37194E-03  2716   0.423E-01    0.788E-01
DAV:  22    -0.566879597623E+03    0.60839E-01   -0.20505E-02  2288   0.551E-01    0.602E-01
DAV:  23    -0.566842690799E+03    0.36907E-01   -0.47563E-02  2480   0.960E-01    0.362E-01
DAV:  24    -0.566843787991E+03   -0.10972E-02   -0.17669E-02  2552   0.517E-01    0.295E-01
DAV:  25    -0.566843705095E+03    0.82897E-04   -0.20773E-03  2728   0.242E-01    0.270E-01
DAV:  26    -0.566843489726E+03    0.21537E-03   -0.65260E-04  2456   0.130E-01    0.260E-01
DAV:  27    -0.566842688229E+03    0.80150E-03   -0.15402E-04  1296   0.141E-01    0.238E-01
DAV:  28    -0.566843477934E+03   -0.78971E-03   -0.11868E-02  2144   0.631E-01    0.608E-01
DAV:  29    -0.566842356814E+03    0.11211E-02   -0.25583E-03  2172   0.187E-01    0.434E-01
DAV:  30    -0.566843709423E+03   -0.13526E-02   -0.18961E-03  2160   0.117E-01    0.907E-01
DAV:  31    -0.566841751482E+03    0.19579E-02   -0.43835E-04  1532   0.826E-02    0.791E-01
DAV:  32    -0.566840948054E+03    0.80343E-03   -0.40657E-04  1328   0.723E-02    0.529E-01
DAV:  33    -0.566845374169E+03   -0.44261E-02   -0.42488E-03  1780   0.149E-01    0.142E+00
DAV:  34    -0.566839870874E+03    0.55033E-02   -0.24604E-03  1808   0.154E-01    0.850E-01
DAV:  35    -0.566839708379E+03    0.16249E-03   -0.31117E-03  1924   0.180E-01    0.221E-01
DAV:  36    -0.566842098275E+03   -0.23899E-02   -0.11378E-03  1776   0.111E-01    0.125E-01
DAV:  37    -0.566842392762E+03   -0.29449E-03   -0.29387E-04  1536   0.711E-02    0.561E-02
DAV:  38    -0.566842542627E+03   -0.14986E-03   -0.63392E-05  1200   0.541E-02    0.437E-02
DAV:  39    -0.566842679247E+03   -0.13662E-03   -0.54357E-05  1312   0.481E-02    0.423E-02
DAV:  40    -0.566842704546E+03   -0.25300E-04   -0.25200E-04  1240   0.849E-02
   1 F= -.56684270E+03 E0= -.56684220E+03  d E =-.100515E-02

  FREE ENERGIE OF THE ION-ELECTRON SYSTEM (eV)
  ---------------------------------------------------
  free  energy   TOTEN  =      -566.84270455 eV

  energy  without entropy=     -566.84169940  energy(sigma->0) =     -566.84220197

 dipolmoment           0.000000      0.000000     -0.741546 electrons x Angstroem

 POSITION                                       TOTAL-FORCE (eV/Angst)
 -----------------------------------------------------------------------------------
      3.57371      7.35151     18.44286         0.003521      0.115641     -0.133381
      5.17833      6.68516      8.05266        -0.020897     -0.024152      0.024873
      6.62524      0.17962     10.20791        -0.027782      0.017684      0.274846
      4.62179      1.88304      9.64872        -0.006266      0.079900      0.086046
      5.28032      4.76352      9.89557        -0.028043      0.014983      0.095473
      3.13531      6.55704     10.26662         0.110371     -0.008405      0.072542
      0.13401      2.92394     10.21961        -0.009037     -0.006220      0.117913
      0.60107      5.73130     10.19373        -0.052574      0.004216      0.067815
      2.70005      3.84323     10.35927         0.072030     -0.091173      0.043584
      2.10803      1.12448     10.41635        -0.063385      0.001009      0.077134
      4.28982      3.57233     12.17870         0.671196     -0.645031      0.393033
      3.69836      0.96304     12.33305         0.236612      0.252090      0.769502
      2.25705      5.34960     12.34016        -0.480828     -0.023795      0.872876
      0.10307      7.31960     12.34093         0.633579     -0.291887      1.093037
      6.41350      1.63902     12.34479        -0.315019      0.959110      0.981785
      4.72034      6.17149     12.40948        -0.291142     -0.120782      0.889735
     -0.16985      4.45990     12.46784         0.006316     -0.295995      0.032466
      1.70472      2.65018     12.58099        -0.027364      0.126113      0.186286
      4.83714      2.05836     14.30873         0.043850     -0.039063      0.096836
      5.36696      4.72991     14.36313         0.051648     -0.077660      0.061944
      6.76956      0.09036     14.35018        -0.036887      0.032431      0.044955
      0.09335      2.87770     14.48603        -0.057866     -0.027086      0.090598
      2.78217      3.88983     14.51073         0.023286     -0.008120      0.038414
      0.60840      5.67470     14.58357        -0.005276      0.030599      0.108649
      3.32712      6.66975     14.62391        -0.007935      0.055056      0.108954
      2.15702      1.14883     14.67601        -0.055219     -0.094498      0.110281
      1.04136      6.82277     16.88634         0.053449     -0.002964      0.146868
      6.14789      4.34389     17.09756         0.174388      0.076648      0.055744
      6.50411      1.10344     16.97909         0.054041     -0.069907      0.059730
      4.08918      0.96929     18.89689        -0.021869      0.080680      0.139804
      3.96284      6.33677     18.01567         0.122472     -0.228130     -0.059302
      5.13475      0.15762      9.26587        -0.058898      0.030277     -0.156492
      5.73846      3.15683      9.73914         0.002307     -0.097609     -0.103555
      6.30506      6.15586      9.34428         0.013335     -0.041639     -0.182274
      0.41429      1.29527     10.95852         1.442227     -0.077732      0.614913
      3.89035      5.08707     11.02193        -1.298639      0.799128     -0.555909
      3.30555      2.32099     11.03974        -0.852260     -1.041748     -1.575739
      1.10161      4.23221     11.09573         0.376056      0.694185     -1.822463
      1.68714      6.97858     11.35778        -0.238154     -0.197540     -1.507769
      5.82272      3.22606     13.09557         0.177412      0.155261      1.353435
      5.19031      0.45705     13.29483         0.489169     -0.213915     -0.153718
      6.42804      5.99471     13.36418        -0.597913      0.148349     -1.780620
      0.66975      1.33312     13.59598         0.000091     -0.033702     -0.128020
      3.73842      5.17154     13.68372        -0.039478     -0.062196     -0.138608
      3.16805      2.28256     13.71466         0.063455      0.062254     -0.137298
      1.19078      4.16365     13.73993         0.086109      0.006257     -0.113708
      1.70065      6.90635     15.22490         0.025782     -0.038820     -0.103097
      5.95149      2.73071     16.00453        -0.141626      0.125264     -0.152201
      5.95729      6.34531     16.29378        -0.126741     -0.115018     -0.103152
      1.31085      4.34818     17.44254        -0.072410      0.045204     -0.130981
      1.57116      1.71372     17.32987         0.000806      0.062447     -0.071786
 -----------------------------------------------------------------------------------
    total drift:                                0.051787      0.042498      0.218673
```

For CO₂ alone:

```
  FREE ENERGIE OF THE ION-ELECTRON SYSTEM (eV)
  ---------------------------------------------------
  free  energy   TOTEN  =       -25.19075556 eV

  energy  without entropy=      -25.19075556  energy(sigma->0) =      -25.19075556
```

So E = −566.8422 − (−541.0315) − (−25.1908) = −0.620 eV, against PET-MAD's −0.732. The largest force on the molecule's atoms is 0.27 eV/Å.

### Result

| Molecule | PET-MAD (eV) | DFT at that geometry, where checked (eV) | Closest contacts (Å) |
| --- | --- | --- | --- |
| H₂O, split | −1.81 | −1.90 | H–O 0.96, O–Al 1.90 |
| H₂O | −1.22 | −1.28 | H–O 1.51, O–Y 2.34 |
| NH₃ | −1.13 | −1.18 | H–O 2.10, N–Y 2.49 |
| CO₂ | −0.73 | −0.62 | O–Y 2.63, C–O 2.70 |
| CO | −0.46 |  | C–Sc 2.56, O–O 3.21 |

DFT differs from PET-MAD by −0.09, −0.06, −0.05 and +0.11 eV. The largest in size, 0.11 eV, is taken as PET-MAD's error bar for the molecules that were checked.

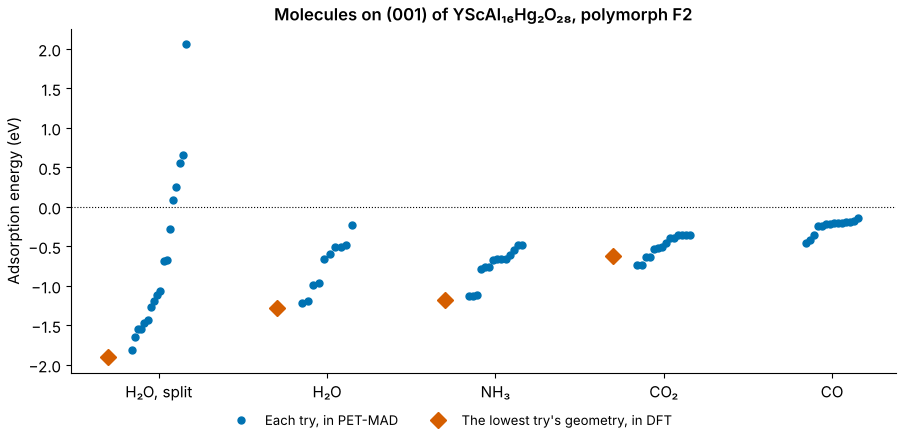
The adsorption energy at the end of each try that counts. Below zero the molecule is bound.

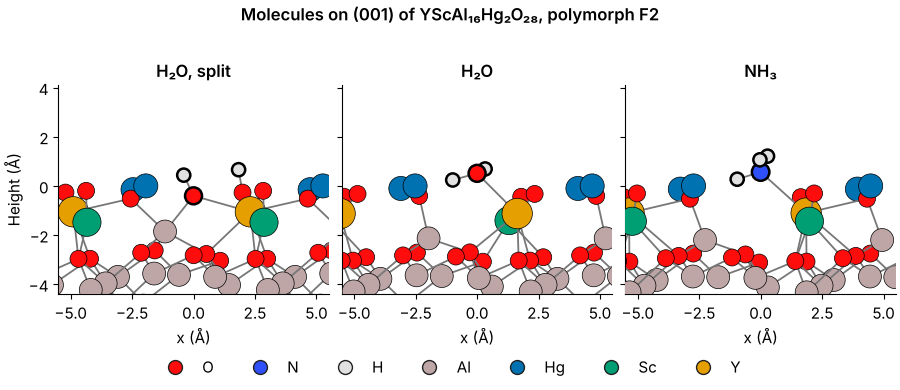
The geometries of the most strongly bound molecules in PET-MAD, seen along y, with a slice of the slab 7.2 Å deep. The molecule's atoms have heavy outlines and are drawn in front, and heights are from the face's outermost atom, which can lie outside the slice.

### Limits

These are static energies at 0 K for one molecule in each cell, with no zero-point energy or entropy. No barrier to splitting was calculated, and a search from random starts can miss the lowest site. Molecules with a spin, such as O₂, were left out, as PET-MAD has none. CO₂ was only started straight, and its lowest try stayed nearly so. Bent and bonded to the face, it might bind far more strongly. Spin–orbit coupling is left out, though it is strong in Hg.
